# Simulated properties of In2Ni3Si3, polymorph S10 (part 1 of 2)

The nominal charges in In2Ni3Si3 are In +3, Ni +2 and Si -4. A structure search gave the polymorphs and their orderings their names. “The learned potential” is the interatomic potential of that search. PET-MAD and PET-OMat are open learned potentials, and are named wherever they're used. Our DFT code, like VASP, is a plane-wave DFT code. These logs supplement a report on the compound, whose other calculations supply the inputs that aren't derived here.

S10, an ordered state, as partly relaxed in r²SCAN+rVV10 with no U, in fractional coordinates:
P1; a 6.031, b 6.057, c 27.267, α 91.9, β 94.6, γ 103.0
In 0.261 0.986 0.486
In 0.250 0.518 0.516
In 0.240 0.516 0.008
In 0.153 0.971 0.981
In 0.222 0.795 0.873
In 0.788 0.685 0.086
In 0.273 0.744 0.124
In 0.711 0.799 0.903
In 0.761 0.486 0.486
In 0.751 0.019 0.516
In 0.661 0.976 0.008
In 0.725 0.456 0.981
In 0.716 0.267 0.872
In 0.267 0.199 0.088
In 0.793 0.205 0.122
In 0.227 0.325 0.903
Si 0.587 0.778 0.666
Si 0.921 0.730 0.335
Si 0.423 0.759 0.383
Si 0.087 0.746 0.619
Si 0.179 0.129 0.577
Si 0.332 0.377 0.425
Si 0.137 0.480 0.280
Si 0.364 0.035 0.720
Si 0.381 0.553 0.770
Si 0.130 0.953 0.231
Si 0.212 0.336 0.188
Si 0.289 0.170 0.810
Si 0.093 0.274 0.669
Si 0.420 0.229 0.335
Si 0.924 0.259 0.384
Si 0.588 0.247 0.619
Si 0.678 0.630 0.577
Si 0.831 0.876 0.425
Si 0.635 0.978 0.280
Si 0.879 0.521 0.721
Si 0.879 0.051 0.770
Si 0.633 0.453 0.235
Si 0.721 0.842 0.188
Si 0.777 0.678 0.810
Ni 0.336 0.491 0.611
Ni 0.172 0.015 0.391
Ni 0.237 0.654 0.695
Ni 0.976 0.894 0.693
Ni 0.090 0.618 0.422
Ni 0.422 0.888 0.580
Ni 0.379 0.701 0.224
Ni 0.134 0.809 0.776
Ni 0.278 0.855 0.308
Ni 0.528 0.606 0.307
Ni 0.546 0.485 0.154
Ni 0.961 0.594 0.196
Ni 0.840 0.995 0.611
Ni 0.671 0.514 0.391
Ni 0.729 0.146 0.695
Ni 0.488 0.405 0.693
Ni 0.590 0.117 0.422
Ni 0.919 0.390 0.580
Ni 0.882 0.198 0.225
Ni 0.627 0.299 0.775
Ni 0.779 0.354 0.309
Ni 0.029 0.105 0.308
Ni 0.042 0.413 0.806
Ni 0.467 0.099 0.195
In has 0 to 3 Si at 2.70–3.41 Å (uncounted ones from 3.38); Ni has 3 to 6 Si at 2.26–2.68 Å (uncounted ones from 2.74); Si–Si contacts of 2.48–2.58 Å; Ni–Ni contacts of 2.36 Å.
By those neighbours, the In polyhedra share corners and edges with one another and form isolated groups and chains; the Ni polyhedra share corners, edges and faces with one another and form sheets. All the bonds between cations and anions together form isolated groups and sheets.

A calculation below may use another cell or other axes, or relax the structure again.

## Magnetism of In2Ni3Si3, polymorph S10

These runs look for the magnetic ground state. They fix a Hubbard U, try several fillings of the open shells, and go on to compare spin orders where there are any to compare.

Starting structure, polymorph S10, from a relaxation in r²SCAN+rVV10 that didn't meet its tolerances
atoms  volume (Å³ an atom)
64     15.099

Our DFT code, linear response in r²SCAN+U, polymorph S10, in a first state, with U in = Ni 4.0 eV, cell repeated 1×1×1
Crystal: 64 atoms, lattice volume = 966.352 Å³
Ni (atom 24 and its equivalents): n₀ = 9.0075, χ₀ = -0.3128 eV⁻¹, χ = -0.0727 eV⁻¹, U = 10.556 eV
Ni (atom 25 and its equivalents): n₀ = 9.0078, χ₀ = -0.3112 eV⁻¹, χ = -0.0728 eV⁻¹, U = 10.518 eV
Ni (atom 26 and its equivalents): n₀ = 9.0070, χ₀ = -0.3061 eV⁻¹, χ = -0.0729 eV⁻¹, U = 10.447 eV
Ni (atom 27 and its equivalents): n₀ = 9.0116, χ₀ = -0.3376 eV⁻¹, χ = -0.0762 eV⁻¹, U = 10.180 eV
Ni (atom 28 and its equivalents): n₀ = 9.0480, χ₀ = -0.3113 eV⁻¹, χ = -0.0738 eV⁻¹, U = 10.328 eV
Ni (atom 29 and its equivalents): n₀ = 9.0477, χ₀ = -0.3112 eV⁻¹, χ = -0.0736 eV⁻¹, U = 10.368 eV
Ni (atom 30 and its equivalents): n₀ = 9.0121, χ₀ = -0.3304 eV⁻¹, χ = -0.0744 eV⁻¹, U = 10.419 eV
Ni (atom 31 and its equivalents): n₀ = 9.0085, χ₀ = -0.3325 eV⁻¹, χ = -0.0752 eV⁻¹, U = 10.286 eV
(the other sites' lines are left out, though they count in each element's mean)

Our DFT code, linear response in r²SCAN+U, polymorph S10, in the lowest state of the search below, with U in = Ni 10.31 eV, cell repeated 1×1×1
Crystal: 64 atoms, lattice volume = 966.352 Å³
Ni (atom 24 and its equivalents): n₀ = 9.1804, χ₀ = -0.2210 eV⁻¹, χ = -0.0604 eV⁻¹, U = 12.025 eV
Ni (atom 25 and its equivalents): n₀ = 9.1924, χ₀ = -0.2081 eV⁻¹, χ = -0.0585 eV⁻¹, U = 12.276 eV
Ni (atom 26 and its equivalents): n₀ = 9.1696, χ₀ = -0.1981 eV⁻¹, χ = -0.0597 eV⁻¹, U = 11.699 eV
Ni (atom 27 and its equivalents): n₀ = 9.1851, χ₀ = -0.2091 eV⁻¹, χ = -0.0613 eV⁻¹, U = 11.528 eV
Ni (atom 28 and its equivalents): n₀ = 8.7358, χ₀ = -0.0705 eV⁻¹, χ = -0.0357 eV⁻¹, U = 13.850 eV
Ni (atom 29 and its equivalents): n₀ = 8.7370, χ₀ = -0.0730 eV⁻¹, χ = -0.0362 eV⁻¹, U = 13.933 eV
Ni (atom 30 and its equivalents): n₀ = 9.1957, χ₀ = -0.2100 eV⁻¹, χ = -0.0587 eV⁻¹, U = 12.285 eV
Ni (atom 31 and its equivalents): n₀ = 8.7339, χ₀ = -0.0869 eV⁻¹, χ = -0.0426 eV⁻¹, U = 11.971 eV
(the other sites' lines are left out, though they count in each element's mean)



Occupation-matrix control in r²SCAN+U, polymorph S10, Ni with 8 electrons on many of the cell's many Ni ions, over which the whole cell's energy is shared, while the others start as they last ended: 12 of 12 starts converged (the shell has 10 high-spin fillings), and the lowest 10 are listed
start                               above lowest (eV an ion)  gap (eV)  moments (μB)
↑ z2 xz yz x2-y2 xy, ↓ yz x2-y2 xy  0.0000                    0.00      Ni |m| 0.00 to 0.97
↑ z2 xz yz x2-y2 xy, ↓ z2 x2-y2 xy  0.0032                    0.00      Si |m| 0.00 to 0.14 Ni |m| 0.77 to 0.96
↑ z2 xz yz x2-y2 xy, ↓ z2 xz x2-y2  0.0040                    0.00      Si |m| 0.00 to 0.14 Ni |m| 0.77 to 0.96
↑ z2 xz yz x2-y2 xy, ↓ xz yz x2-y2  0.0041                    0.00      Si |m| 0.00 to 0.12 Ni |m| 0.02 to 0.96
↑ z2 xz yz x2-y2, ↓ z2 xz yz x2-y2  0.0080                    0.00      Ni |m| 0.01 to 0.97
↑ z2 xz yz x2-y2 xy, ↓ xz x2-y2 xy  0.0090                    0.00      Si |m| 0.00 to 0.14 Ni |m| 0.77 to 0.96
↑ z2 xz yz x2-y2 xy, ↓ z2 yz x2-y2  0.0095                    0.00      Si |m| 0.00 to 0.15 Ni |m| 0.77 to 0.97
↑ z2 xz yz x2-y2 xy, ↓ xz yz xy     0.0115                    0.00      Si |m| 0.00 to 0.10 Ni |m| 0.01 to 0.97
↑ z2 xz yz x2-y2 xy, ↓ z2 yz xy     0.0129                    0.00      Si |m| 0.00 to 0.15 Ni |m| 0.76 to 0.97
↑ z2 xz yz x2-y2 xy, ↓ z2 xz yz     0.0169                    0.00      Si |m| 0.00 to 0.11 Ni |m| 0.77 to 0.97

Occupation-matrix control in r²SCAN+U, polymorph S10, Ni with 9 electrons on seven of the cell's many Ni ions, over which the whole cell's energy is shared, while the others start as they last ended: 5 of 5 starts converged (the shell has 5 high-spin fillings), and the lowest 5 are listed
start                                  above lowest (eV an ion)  gap (eV)  moments (μB)
↑ z2 xz yz x2-y2 xy, ↓ xz yz x2-y2 xy  0.0000                    0.00      Ni |m| 0.00 to 0.98
↑ z2 xz yz x2-y2 xy, ↓ z2 xz yz x2-y2  0.0002                    0.00      Ni |m| 0.00 to 0.98
↑ z2 xz yz x2-y2 xy, ↓ z2 yz x2-y2 xy  0.0186                    0.00      Ni |m| 0.00 to 0.96
↑ z2 xz yz x2-y2 xy, ↓ z2 xz yz xy     0.0186                    0.00      Ni |m| 0.00 to 0.96
↑ z2 xz yz x2-y2 xy, ↓ z2 xz x2-y2 xy  0.0188                    0.00      Ni |m| 0.00 to 0.96

Our DFT code, U-ramping in r²SCAN+U, polymorph S10 (some columns)
ramp step   1: up U = 0.0000 eV  F+E_penalty+E_count = -245431.30388313 eV  (n_scf = 38, accepted)
ramp step   2: up U = 0.2500 eV  F+E_penalty+E_count = -245428.42252268 eV  (n_scf = 23, accepted)
ramp step   3: up U = 0.5000 eV  F+E_penalty+E_count = -245425.55861866 eV  (n_scf = 23, accepted)
ramp step   4: up U = 1.0000 eV  F+E_penalty+E_count = -245419.88305715 eV  (n_scf = 26, accepted)
ramp step   5: up U = 1.5000 eV  F+E_penalty+E_count = -245414.27687581 eV  (n_scf = 24, accepted)
ramp step   6: up U = 2.2500 eV  F+E_penalty+E_count = -245405.99701425 eV  (n_scf = 28, accepted)
ramp step   7: up U = 3.0000 eV  F+E_penalty+E_count = -245397.87175670 eV  (n_scf = 23, accepted)
ramp step   8: up U = 3.7500 eV  F+E_penalty+E_count = -245389.90041111 eV  (n_scf = 22, accepted)
ramp step   9: up U = 4.5000 eV  F+E_penalty+E_count = -245382.08215778 eV  (n_scf = 21, accepted)
ramp step  10: up U = 5.2500 eV  F+E_penalty+E_count = -245374.41549406 eV  (n_scf = 21, accepted)
ramp step  11: up U = 6.0000 eV  F+E_penalty+E_count = -245366.89836626 eV  (n_scf = 20, accepted)
ramp step  12: up U = 6.7500 eV  F+E_penalty+E_count = -245359.52888582 eV  (n_scf = 20, accepted)
ramp step  13: up U = 7.5000 eV  F+E_penalty+E_count = -245352.30548228 eV  (n_scf = 20, accepted)
ramp step  14: up U = 8.2500 eV  F+E_penalty+E_count = -245345.22671737 eV  (n_scf = 21, accepted)
(the later steps, up to the full U, are left out; the next table has where the ramp ended)

The routes to the ground state at that U, polymorph S10. Each is named for its start, which the run is free to leave. The fillings tried have the nominal charge's count of electrons, or one within an electron of it. Where none of them beat the state that the search began with, an element's lowest filling is that state's
route                          E (eV)         gap (eV)  moments (μB)
lowest of all                  -245330.30849  0.0       Ni |m| 0.00 to 0.97
each element's lowest filling  -245330.29227  0.0       Ni |m| 0.00 to 0.97
Our code's search              -245326.5071   0.0       Ni |m| 0.00 to 0.11
U-ramping                      -245326.5071   0.0       Ni |m| 0.00 to 0.11

Unlike fillings after relaxation of the cell and atoms in r²SCAN+U+D4, polymorph S10. The spin orders are calculated on filling 2
state      atoms  volume (Å³ an atom)  space group  E (eV)         gap (eV)  moments (μB)
filling 1  64     16.341               P1           -245345.53532  0.0       Ni |m| 0.00 to 0.99
filling 2  64     18.03                P1           -245353.24236  0.0       Ni |m| 0.95 to 0.99
filling 3  64     16.339               P1           -245345.53482  0.0       Ni |m| 0.00 to 0.99

The same in HSE06+D4, polymorph S10
state      E (eV)         gap (eV)  moments (μB)
filling 2  -245025.46196  0.0       Ni |m| 0.04 to 1.00
filling 1  -245040.21036  0.0       Ni |m| 0.00 to 0.89

The primitive cell to which the supercells and wavevectors below refer, and its spins, polymorph S10
a =   6.1423   0.0921   0.0958  (Å; length 6.144)
b =  -1.2890   6.1868   0.2626  (Å; length 6.325)
c =  -1.7577  -0.2132  30.2342  (Å; length 30.286)
element  fractional position   moment (μB)
Ni       0.4307 0.6927 0.6305  +0.94
Ni       0.1182 0.9245 0.3780  +0.98
Ni       0.4774 0.8719 0.7172  +0.97
Ni       0.1447 0.0525 0.7006  +0.96
Ni       0.9915 0.5621 0.4169  +0.97
Ni       0.5707 0.0503 0.5843  +0.97
Ni       0.2719 0.6148 0.2215  +0.99
Ni       0.1852 0.8668 0.7780  +0.96
Ni       0.1635 0.7945 0.2890  +0.96
Ni       0.4186 0.5398 0.3080  +0.96
Ni       0.5223 0.3454 0.1259  +0.98
Ni       0.8832 0.4614 0.1788  +0.97
Ni       0.9741 0.2313 0.6316  +0.96
Ni       0.6095 0.4187 0.3785  +0.98
Ni       0.8143 0.2165 0.7135  +0.97
Ni       0.6375 0.5455 0.6968  +0.95
Ni       0.4946 0.0625 0.4202  +0.97
Ni       0.0708 0.5589 0.5814  +0.97
Ni       0.7693 0.0995 0.2222  +0.98
Ni       0.8214 0.4858 0.7761  +0.95
Ni       0.6648 0.2938 0.2885  +0.96
Ni       0.9185 0.0410 0.3088  +0.96
Ni       0.1521 0.5464 0.8344  +0.98
Ni       0.3863 0.9691 0.1755  +0.98

Collinear spin orders in r²SCAN+U, polymorph S10: the lowest 14 of 29, each against parallel spins in its own supercell (rows of the matrix on the primitive cell)
supercell    spins                     above parallel (meV a primitive cell)  gap (eV)
100/010/001  dudduuuduuuududdududuudu  13.481                                 0.00
100/010/001  duddududuuuududdududuudu  15.696                                 0.00
100/010/001  duddududuudududdududuudu  19.972                                 0.00
100/010/001  duddududuuuududduuuduudu  25.074                                 0.00
100/010/001  uduudddddddduuuuuuuuuudu  34.429                                 0.00
100/010/001  duddudududdududduuuduudu  34.438                                 0.00
100/010/001  dddddudududddduddudddudu  50.458                                 0.00
100/010/001  uduuduuuududuuuudduududu  53.493                                 0.00
100/010/001  dduuududuuuduudddudddddu  73.544                                 0.00
100/010/001  ddduddduuduududduduudddu  74.656                                 0.00
100/010/001  uudududddddduduuuudddudd  78.327                                 0.00
100/010/001  uuuddddddudddudududududd  81.484                                 0.00
100/010/001  uuuuuduudduuuduuuddddddd  81.738                                 0.00
100/010/001  uudddduddudduududuuduuuu  81.900                                 0.00

The order that is called the lowest from here on, polymorph S10
uuuuuuuuuuuuuuuuuuuuuuuu in 100/010/001

Orders of polymorph S10 that are left out of that ranking and of the fit
supercell    spins                     above parallel (meV a primitive cell)  why
100/010/001  uuddddddudddduddduduudud  49.714                                 A shell's filling changed, in it or in its cell's parallel start.
100/010/001  duduuduuudduuudududududd  30.663                                 A shell's filling changed, in it or in its cell's parallel start.
100/010/001  ddududududdduduududuuudu  9.852                                  A shell's filling changed, in it or in its cell's parallel start.
100/010/001  udddduduuuududddduuududu  45.048                                 A shell's filling changed, in it or in its cell's parallel start.
100/010/001  uuduuududududuudduuuduuu  39.227                                 A shell's filling changed, in it or in its cell's parallel start.
100/010/001  udduuddduuddddudduuudddu  40.137                                 A shell's filling changed, in it or in its cell's parallel start.
100/010/001  uuudduddududdddduduudduu  57.826                                 A shell's filling changed, in it or in its cell's parallel start.
100/010/001  uudddddudduddudduuuudddd  38.901                                 A shell's filling changed, in it or in its cell's parallel start.

Heisenberg fit, E = −Σ J s·s′ over pairs of unit spins within 9.75 Å, polymorph S10: 29 orders, rms energy 83.400 meV, rms miss of an order that is left out 17.950 meV
pair   distance (Å)  pairs a cell  J (meV)         error (meV)
Ni–Ni  2.47–2.65     29            1.409           0.452
Ni–Ni  2.69–2.88     9             0.330           0.788
Ni–Ni  2.89–2.96     4             0.699           1.067
Ni–Ni  3.65–3.83     6             1.407           0.887
Ni–Ni  3.85–4.05     23            -0.058          0.379
Ni–Ni  4.05–4.24     9             0.171           0.649
Ni–Ni  4.29–4.48     22            1.216           0.407
Ni–Ni  4.49–4.68     33            -0.092          0.398
Ni–Ni  4.69–4.88     41            -0.375          0.337
Ni–Ni  4.91–5.10     24            -0.090          0.341
Ni–Ni  5.12–5.32     18            not determined
Ni–Ni  5.32–5.51     12            not determined
Ni–Ni  5.59–5.76     10            not determined
Ni–Ni  5.79–5.98     11            not determined
Ni–Ni  6.01–6.20     39            not determined
Ni–Ni  6.21–6.40     73            not determined
Ni–Ni  6.41–6.61     34            not determined
Ni–Ni  6.63–6.83     30            not determined
Ni–Ni  6.84–7.03     30            not determined
Ni–Ni  7.06–7.26     24            not determined
Ni–Ni  7.26–7.45     28            not determined
Ni–Ni  7.47–7.66     33            not determined
Ni–Ni  7.67–7.86     25            not determined
Ni–Ni  7.88–8.07     52            not determined
Ni–Ni  8.08–8.28     43            not determined
Ni–Ni  8.29–8.49     52            not determined
Ni–Ni  8.49–8.69     45            not determined
Ni–Ni  8.69–8.88     68            not determined
Ni–Ni  8.89–9.08     63            not determined
Ni–Ni  9.09–9.29     74            not determined
Ni–Ni  9.30–9.49     38            not determined
Ni–Ni  9.50–9.70     58            not determined
Ni–Ni  9.70–9.74     9             not determined

Classical Monte Carlo on the fitted couplings, without anisotropy, polymorph S10. Those that aren't determined keep the damped fit's own values. The order parameter m is the root of the spins' share in their strongest wavevector, and the other columns are the largest cell's. χ is from the net moment's mean square with nothing subtracted, so in a cell with a net moment it grows with the cell
T (K)  m, 768 spins  m, 1728 spins  m, 3840 spins  C (k_B a spin)  χ (μB/T a spin)  net moment / saturation  wavevector
2.79   0.879         0.832          0.752          1.07            93               0.566                    0 0 0.5
3.71   0.837         0.705          0.892          1.13            173              0.891                    0 0 0
4.92   0.851         0.870          0.777          1.01            98.3             0.774                    0 0 0
6.08   0.765         0.697          0.681          0.87            44.6             0.576                    0 0 0.5
8.07   0.715         0.736          0.668          1.09            26.7             0.505                    0 0 0.5
10     0.713         0.763          0.651          0.97            30.9             0.612                    0 0 0
13.2   0.645         0.610          0.601          1.28            16.9             0.511                    0 0 0
17.6   0.505         0.466          0.464          1.32            7.31             0.386                    0 0 0
21.7   0.382         0.322          0.275          1.47            1.13             0.165                    0 0 0.5
28.9   0.281         0.200          0.144          0.53            0.0585           0.042                    0.1 0 0.5
38.3   0.276         0.191          0.131          0.24            0.0162           0.026                    0.1 0.875 0

Peaks in that Monte Carlo, polymorph S10
spins  peak of m's variance (K)  maximum of smoothed C (K)  its height (k_B a spin)
768    7.21                      18.9                       1.67
1728   2.25                      20.2                       1.51
3840   9.19                      20                         1.48
peak of m's variance for 8 sets of couplings drawn from the fit's errors, each cooled through half as many temperatures, 768 spins (K): 3.55, 3.96, 1.57, 4.56, 3.09, 3.36, 4.98, 4.97
their standard deviation (K): 1.14
m at the lowest temperature (1.28 K), from the smallest cell to the largest: 0.936, 0.759, 0.895
the largest cell's strongest wavevector at the 30 temperatures below the peak: 0 0 0 at 24; 0 0 0.5 at 6
its highest m there: 0.960
m stays large well above the peak of its variance, so that peak may lie below the temperature at which the order is lost
changes of that wavevector where m > 0.7: 2.6–2.79 K, [0.0, 0.0, 0.0] to [0.0, 0.0, 0.5]; 2.79–3.0 K, [0.0, 0.0, 0.5] to [0.0, 0.0, 0.0]; 4.92–5.0 K, [0.0, 0.0, 0.0] to [0.0, 0.0, 0.5]; 5.28–5.67 K, [0.0, 0.0, 0.5] to [0.0, 0.0, 0.0]

The lowest order after its own relaxation in r²SCAN+U+D4, polymorph S10
state         atoms  volume (Å³ an atom)  space group  E (eV)         gap (eV)  moments (μB)
lowest order  64     18.03                P1           -245353.24236  0.0       Ni |m| 0.95 to 0.99

On the structure relaxed in HSE06+D4, polymorph S10 (64 atoms, P1, 14.787 Å³ an atom). The gaps are between the points of a coarse k-mesh, and so are upper limits
method and order        E (eV)         gap (eV)  net moment (μB)  moments (μB)
HSE06+D4, lowest order  -245050.15716  0.0       0.5              Ni |m| 0.00 to 0.08
runs in which some moments turned over or changed size, to under a third, and which so ended in another state than they started in: that relaxation

Our DFT code, HSE06+D4, polymorph S10: the lowest order once more, with slower mixing, since none of the final hybrid runs ended in it. It is on the structure that r²SCAN+U+D4 relaxed, at 500 eV and on a 2×2×1 k-mesh
Crystal: 64 atoms, lattice volume = 1153.894 Å³
Magnetization: 15.0000 μB (375.5000 up, 360.5000 down)
Absolute magnetization: 18.8294 μB (∫|ρ↑−ρ↓|, with the PAW one-centre terms)
E sigma→0 (E₀):  -245025.453971 eV
gap on that mesh (eV): 0.000
element  moment in r²SCAN+U (μB)  in HSE06 (μB)
Ni       +0.94                    +0.43
Ni       +0.98                    +0.37
Ni       +0.97                    +1.00
Ni       +0.96                    +0.06
Ni       +0.97                    +0.93
Ni       +0.97                    +0.95
Ni       +0.99                    +0.78
Ni       +0.96                    +0.83
Ni       +0.96                    +0.80
Ni       +0.96                    +0.22
Ni       +0.98                    +0.90
Ni       +0.97                    +0.31
Ni       +0.96                    +0.40
Ni       +0.98                    +0.44
Ni       +0.97                    +0.99
Ni       +0.95                    +0.05
Ni       +0.97                    +0.94
Ni       +0.97                    +0.94
Ni       +0.98                    +0.78
Ni       +0.95                    +0.81
Ni       +0.96                    +0.79
Ni       +0.96                    +0.17
Ni       +0.98                    +0.77
Ni       +0.98                    +0.39
runs in which some moments turned over or changed size, to under a third, and which so ended in another state than they started in: this one

### Limits

An order is the lowest only among the collinear ones that were tried, and on the one state of the open shells that they started from. Any temperature is for classical spins with fitted couplings. For an open f shell that isn't half filled, those leave out the shell's large anisotropy, and the temperature is no prediction.

## Vibrations at the zone centre, in DFT: polymorph S10 of In2Ni3Si3

### The relaxed cell

Frequencies are curvatures of the energy at its minimum, and a low one moves a lot with a small error in the structure. So the cell and the atoms were relaxed again with the settings that give the forces: r²SCAN+rVV10 in our DFT code, with projector-augmented waves up to 500 eV and a mesh of 6×6×2 k-points through Γ. All the runs here are without spin polarisation or spin–orbit coupling, so what follows holds for the unpolarised crystal only. Our DFT code's steps follow, between which the energy can also shift slightly as the basis follows the cell. The aim was forces under 0.004 eV/Å and stresses under 0.01 GPa.

| Step | Energy above the lowest (meV/atom) | Largest force component (eV/Å) | Pressure (GPa) |
| --- | --- | --- | --- |
| 1 | 0.281 | 0.0856 | 0.214 |
| 2 | 0.108 | 0.0530 | -0.053 |
| 3 | 0.038 | 0.0216 | 0.013 |
| 4 | 0.006 | 0.0113 | 0.030 |
| 5 | 0.000 | 0.0021 | -0.001 |

The volume went from 15.099 to 15.123 Å³ per atom. The total energy at rest is -3833.8708 eV per atom, which compares only with runs of the same build and settings. The space group is P1 and the point group 1. The primitive cell that it returned, averaged over that symmetry, has these vectors, as rows in Å. They fix the Cartesian axes x, y and z of every tensor below:

```
 6.0365  -0.0023   0.0248
-1.3610   5.8982  -0.0053
-2.0581  -1.4092  27.1784
```

| Atom | Fractional coordinates in the primitive cell |
| --- | --- |
| Si1 | 0.58240 0.77672 0.66579 |
| Si2 | 0.92701 0.73019 0.33484 |
| Si3 | 0.42668 0.75859 0.38304 |
| Si4 | 0.08340 0.74617 0.61859 |
| Si5 | 0.17566 0.12978 0.57693 |
| Si6 | 0.33498 0.37618 0.42490 |
| Si7 | 0.14409 0.47983 0.27937 |
| Si8 | 0.35635 0.03579 0.72024 |
| Si9 | 0.37177 0.55358 0.77045 |
| Si10 | 0.14073 0.95239 0.23062 |
| Si11 | 0.22383 0.33363 0.18777 |
| Si12 | 0.27880 0.16996 0.80972 |
| Si13 | 0.08695 0.27386 0.66820 |
| Si14 | 0.42646 0.22823 0.33500 |
| Si15 | 0.92762 0.25805 0.38356 |
| Si16 | 0.58433 0.24717 0.61851 |
| Si17 | 0.67512 0.63049 0.57678 |
| Si18 | 0.83428 0.87556 0.42488 |
| Si19 | 0.64329 0.97736 0.27948 |
| Si20 | 0.87162 0.52149 0.72162 |
| Si21 | 0.86948 0.05075 0.77037 |
| Si22 | 0.64251 0.45171 0.23499 |
| Si23 | 0.73312 0.84086 0.18784 |
| Si24 | 0.76517 0.67948 0.81017 |
| Ni1 | 0.33188 0.49099 0.61084 |
| Ni2 | 0.17569 0.01382 0.39089 |
| Ni3 | 0.23114 0.65473 0.69483 |
| Ni4 | 0.97097 0.89453 0.69306 |
| Ni5 | 0.09294 0.61644 0.42197 |
| Ni6 | 0.41781 0.88881 0.57958 |
| Ni7 | 0.38948 0.70005 0.22404 |
| Ni8 | 0.12353 0.80880 0.77587 |
| Ni9 | 0.28492 0.85471 0.30759 |
| Ni10 | 0.53411 0.60389 0.30738 |
| Ni11 | 0.55840 0.48479 0.15348 |
| Ni12 | 0.97274 0.59209 0.19605 |
| Ni13 | 0.83540 0.99451 0.61087 |
| Ni14 | 0.67562 0.51408 0.39069 |
| Ni15 | 0.72205 0.14552 0.69458 |
| Ni16 | 0.48106 0.40492 0.69293 |
| Ni17 | 0.59277 0.11638 0.42194 |
| Ni18 | 0.91593 0.39038 0.57902 |
| Ni19 | 0.89355 0.19627 0.22563 |
| Ni20 | 0.61747 0.30058 0.77527 |
| Ni21 | 0.78654 0.35365 0.30868 |
| Ni22 | 0.03583 0.10437 0.30775 |
| Ni23 | 0.03145 0.41288 0.80599 |
| Ni24 | 0.47950 0.09872 0.19565 |
| In1 | 0.26086 0.98740 0.48610 |
| In2 | 0.24933 0.51820 0.51554 |
| In3 | 0.23726 0.52157 0.00812 |
| In4 | 0.13399 0.97061 0.97934 |
| In5 | 0.21142 0.79380 0.87210 |
| In6 | 0.80195 0.68997 0.08592 |
| In7 | 0.28516 0.74693 0.12474 |
| In8 | 0.69681 0.79613 0.90398 |
| In9 | 0.76098 0.48735 0.48594 |
| In10 | 0.74945 0.01842 0.51555 |
| In11 | 0.64256 0.97654 0.01050 |
| In12 | 0.72273 0.45383 0.98069 |
| In13 | 0.70553 0.26162 0.87101 |
| In14 | 0.28027 0.20224 0.08690 |
| In15 | 0.80661 0.20638 0.12292 |
| In16 | 0.21850 0.32599 0.90304 |

On the 6×6×2 k-mesh, r²SCAN+rVV10 gives this structure no gap. The levels are filled as a metal's, with a Gaussian smearing of 0.1 eV, and the frequencies can depend on both that width and the mesh. The response to an electric field wasn't calculated, as that is done here only for gaps above 0.3 eV.

### Displaced cells and force constants

Each atom that symmetry doesn't relate to an earlier one was moved by 0.015 Å, in as many directions as its site's symmetry needs, and in both senses unless symmetry turns one into the other. That takes 384 cells, where there would be 384 without symmetry. Our DFT code returned these energies in eV (at zero smearing) and forces along x, y and z in eV/Å, with the shifts in Å:

```
at rest; energy -245367.732997
Si1 0.00036 -0.00040 0.00000
Si2 0.00004 0.00018 0.00077
Si3 0.00004 -0.00033 0.00066
Si4 -0.00048 0.00048 -0.00074
Si5 -0.00043 -0.00019 -0.00025
Si6 0.00012 0.00044 0.00015
Si7 0.00083 -0.00073 0.00044
Si8 -0.00026 0.00087 -0.00011
Si9 0.00025 -0.00016 0.00081
Si10 0.00108 -0.00004 0.00011
Si11 0.00011 -0.00032 0.00087
Si12 0.00003 -0.00029 -0.00026
Si13 0.00063 -0.00031 0.00011
Si14 -0.00038 0.00030 -0.00015
Si15 0.00027 -0.00061 0.00098
Si16 -0.00023 0.00043 -0.00063
Si17 -0.00095 0.00048 0.00009
Si18 0.00044 0.00011 0.00018
Si19 0.00035 -0.00005 0.00064
Si20 -0.00081 0.00005 0.00041
Si21 -0.00006 0.00013 0.00105
Si22 0.00025 -0.00099 0.00015
Si23 -0.00087 0.00037 -0.00048
Si24 -0.00027 -0.00055 -0.00078
Ni1 0.00025 -0.00011 -0.00003
Ni2 0.00044 -0.00020 0.00103
Ni3 -0.00035 0.00028 -0.00118
Ni4 0.00051 0.00031 0.00073
Ni5 0.00016 -0.00007 -0.00079
Ni6 -0.00065 0.00035 0.00058
Ni7 -0.00107 0.00062 0.00106
Ni8 0.00056 -0.00187 -0.00087
Ni9 0.00013 0.00000 -0.00053
Ni10 -0.00042 -0.00058 -0.00101
Ni11 0.00039 -0.00044 0.00101
Ni12 -0.00068 0.00032 -0.00067
Ni13 -0.00017 -0.00018 0.00064
Ni14 0.00068 0.00019 0.00028
Ni15 -0.00004 0.00068 -0.00148
Ni16 0.00014 0.00062 0.00060
Ni17 0.00030 0.00019 -0.00079
Ni18 -0.00049 -0.00016 0.00091
Ni19 -0.00067 0.00032 -0.00098
Ni20 -0.00020 -0.00074 -0.00124
Ni21 -0.00024 0.00038 -0.00066
Ni22 -0.00063 -0.00055 -0.00092
Ni23 0.00033 -0.00009 0.00010
Ni24 -0.00022 0.00041 -0.00132
In1 0.00058 -0.00063 0.00012
In2 0.00010 0.00018 -0.00037
In3 0.00021 -0.00034 0.00078
In4 -0.00043 0.00021 0.00090
In5 -0.00021 0.00076 0.00207
In6 0.00061 0.00041 -0.00123
In7 0.00000 0.00082 -0.00151
In8 0.00021 -0.00017 0.00023
In9 0.00015 0.00013 -0.00016
In10 0.00023 -0.00054 -0.00039
In11 0.00074 0.00058 0.00021
In12 -0.00051 0.00010 0.00122
In13 -0.00044 0.00033 0.00189
In14 0.00067 -0.00049 -0.00079
In15 -0.00030 -0.00036 -0.00182
In16 0.00027 0.00046 0.00034

Si1 moved by 0.01500 -0.00001 0.00006; energy -245367.731932
Si1 -0.14588 -0.07435 0.02095
Si2 -0.00004 0.00017 0.00087
Si3 0.00010 -0.00037 0.00062
Si4 0.01039 -0.00086 -0.00102
Si5 0.00385 0.00198 0.00052
Si6 0.00010 0.00063 0.00062
Si7 0.00092 -0.00074 0.00051
Si8 0.01137 -0.00128 -0.00278
Si9 -0.00015 0.00089 -0.00301
Si10 0.00112 -0.00005 0.00013
Si11 0.00007 -0.00034 0.00096
Si12 0.00003 -0.00011 -0.00078
Si13 0.00513 0.00969 0.00026
Si14 -0.00042 0.00030 -0.00023
Si15 0.00031 -0.00056 0.00100
Si16 -0.00278 -0.00111 -0.00140
Si17 -0.00093 -0.00237 -0.00777
Si18 0.00040 0.00025 0.00039
Si19 0.00031 -0.00011 0.00068
Si20 0.00722 0.00274 -0.00067
Si21 -0.00070 0.00068 0.00461
Si22 0.00016 -0.00099 0.00020
Si23 -0.00089 0.00035 -0.00043
Si24 0.00012 0.00001 -0.00015
Ni1 0.00919 0.00938 0.01222
Ni2 0.00039 0.00002 0.00115
Ni3 0.05190 0.01907 -0.02117
Ni4 0.04139 0.01274 0.01318
Ni5 0.00029 -0.00023 -0.00106
Ni6 -0.00030 0.00252 -0.00374
Ni7 -0.00109 0.00064 0.00091
Ni8 0.00149 -0.00258 -0.00137
Ni9 0.00009 0.00004 -0.00046
Ni10 -0.00039 -0.00058 -0.00109
Ni11 0.00041 -0.00048 0.00102
Ni12 -0.00065 0.00030 -0.00063
Ni13 0.00679 0.00893 -0.01042
Ni14 0.00068 0.00011 0.00029
Ni15 -0.00039 0.00884 0.00326
Ni16 0.00119 0.00322 -0.00180
Ni17 0.00024 0.00028 -0.00136
Ni18 -0.00125 -0.00047 0.00050
Ni19 -0.00072 0.00037 -0.00098
Ni20 -0.00047 0.00089 -0.00156
Ni21 -0.00028 0.00042 -0.00064
Ni22 -0.00056 -0.00057 -0.00087
Ni23 0.00025 0.00017 0.00058
Ni24 -0.00020 0.00042 -0.00138
In1 0.00054 -0.00079 0.00073
In2 0.00019 0.00079 0.00094
In3 0.00025 -0.00020 0.00091
In4 -0.00040 0.00015 0.00100
In5 -0.00007 0.00071 0.00207
In6 0.00062 0.00040 -0.00131
In7 0.00005 0.00083 -0.00150
In8 0.00010 -0.00004 0.00001
In9 0.00070 -0.00007 -0.00090
In10 -0.00031 -0.00034 -0.00171
In11 0.00073 0.00057 0.00024
In12 -0.00058 0.00012 0.00123
In13 -0.00032 0.00039 0.00198
In14 0.00067 -0.00057 -0.00073
In15 -0.00028 -0.00040 -0.00175
In16 0.00029 0.00055 0.00010

Si1 moved by -0.01500 0.00001 -0.00006; energy -245367.731865
Si1 0.14722 0.07377 -0.02291
Si2 0.00012 0.00019 0.00067
Si3 -0.00003 -0.00029 0.00070
Si4 -0.01136 0.00178 -0.00063
Si5 -0.00470 -0.00235 -0.00110
Si6 0.00015 0.00025 -0.00032
Si7 0.00074 -0.00072 0.00038
Si8 -0.01203 0.00349 0.00296
Si9 0.00072 -0.00123 0.00463
Si10 0.00105 -0.00003 0.00009
Si11 0.00015 -0.00030 0.00078
Si12 0.00003 -0.00046 0.00025
Si13 -0.00387 -0.01033 -0.00005
Si14 -0.00033 0.00031 -0.00009
Si15 0.00022 -0.00065 0.00096
Si16 0.00231 0.00200 0.00017
Si17 -0.00104 0.00327 0.00786
Si18 0.00049 -0.00005 -0.00004
Si19 0.00039 0.00002 0.00060
Si20 -0.00890 -0.00290 0.00166
Si21 0.00054 -0.00042 -0.00251
Si22 0.00034 -0.00100 0.00010
Si23 -0.00085 0.00039 -0.00053
Si24 -0.00067 -0.00111 -0.00140
Ni1 -0.00876 -0.01005 -0.01265
Ni2 0.00050 -0.00042 0.00091
Ni3 -0.05612 -0.02003 0.02057
Ni4 -0.03730 -0.01109 -0.01041
Ni5 0.00003 0.00009 -0.00052
Ni6 -0.00107 -0.00176 0.00486
Ni7 -0.00105 0.00060 0.00121
Ni8 -0.00036 -0.00117 -0.00034
Ni9 0.00018 -0.00004 -0.00060
Ni10 -0.00046 -0.00058 -0.00093
Ni11 0.00036 -0.00039 0.00101
Ni12 -0.00072 0.00035 -0.00071
Ni13 -0.00672 -0.00864 0.01109
Ni14 0.00067 0.00027 0.00027
Ni15 0.00008 -0.00796 -0.00642
Ni16 -0.00087 -0.00163 0.00288
Ni17 0.00036 0.00011 -0.00022
Ni18 0.00028 0.00017 0.00128
Ni19 -0.00062 0.00026 -0.00097
Ni20 0.00008 -0.00236 -0.00092
Ni21 -0.00020 0.00035 -0.00067
Ni22 -0.00070 -0.00054 -0.00096
Ni23 0.00041 -0.00034 -0.00039
Ni24 -0.00024 0.00041 -0.00125
In1 0.00060 -0.00048 -0.00048
In2 0.00000 -0.00043 -0.00168
In3 0.00018 -0.00047 0.00065
In4 -0.00045 0.00028 0.00082
In5 -0.00035 0.00081 0.00208
In6 0.00059 0.00043 -0.00115
In7 -0.00006 0.00081 -0.00153
In8 0.00032 -0.00030 0.00045
In9 -0.00039 0.00033 0.00059
In10 0.00078 -0.00075 0.00090
In11 0.00074 0.00058 0.00018
In12 -0.00044 0.00008 0.00121
In13 -0.00056 0.00027 0.00181
In14 0.00066 -0.00041 -0.00085
In15 -0.00032 -0.00033 -0.00189
In16 0.00024 0.00037 0.00058

Si1 moved by -0.00337 0.01462 -0.00001; energy -245367.731902
Si1 -0.03886 -0.15869 -0.02459
Si2 0.00004 0.00018 0.00082
Si3 -0.00004 -0.00027 0.00068
Si4 -0.00127 -0.00231 0.00007
Si5 0.00080 0.00445 -0.00106
Si6 0.00025 0.00040 -0.00006
Si7 0.00079 -0.00074 0.00041
Si8 -0.00540 0.01163 0.00294
Si9 0.00090 -0.00069 -0.00279
Si10 0.00107 -0.00002 0.00010
Si11 0.00015 -0.00033 0.00085
Si12 0.00027 -0.00012 0.00031
Si13 0.00938 0.00643 0.00002
Si14 -0.00038 0.00023 -0.00027
Si15 0.00030 -0.00060 0.00095
Si16 -0.00403 0.01078 -0.00055
Si17 -0.00391 -0.00022 0.00789
Si18 0.00063 0.00013 -0.00029
Si19 0.00034 -0.00004 0.00059
Si20 0.00017 0.00834 0.00171
Si21 0.00099 -0.00017 0.00502
Si22 0.00028 -0.00102 0.00013
Si23 -0.00090 0.00041 -0.00053
Si24 0.00022 0.00004 -0.00146
Ni1 0.00703 0.00869 0.01083
Ni2 0.00066 -0.00021 0.00091
Ni3 0.00820 0.00203 -0.00616
Ni4 0.00252 0.00183 0.00308
Ni5 0.00028 -0.00007 -0.00019
Ni6 0.00133 0.00119 0.00483
Ni7 -0.00102 0.00063 0.00118
Ni8 0.00219 -0.00177 -0.00049
Ni9 0.00019 -0.00002 -0.00056
Ni10 -0.00042 -0.00058 -0.00093
Ni11 0.00034 -0.00049 0.00103
Ni12 -0.00072 0.00033 -0.00070
Ni13 0.00724 0.01068 -0.01157
Ni14 0.00059 0.00017 0.00029
Ni15 0.00705 0.05937 0.02013
Ni16 0.00297 0.03898 -0.00992
Ni17 0.00013 0.00031 -0.00053
Ni18 -0.00059 -0.00105 0.00129
Ni19 -0.00060 0.00029 -0.00102
Ni20 -0.00100 -0.00003 -0.00071
Ni21 -0.00022 0.00038 -0.00070
Ni22 -0.00065 -0.00049 -0.00093
Ni23 0.00060 -0.00011 -0.00038
Ni24 -0.00021 0.00045 -0.00124
In1 0.00040 -0.00068 -0.00051
In2 0.00045 -0.00032 0.00096
In3 0.00021 -0.00041 0.00069
In4 -0.00043 0.00031 0.00085
In5 -0.00022 0.00084 0.00200
In6 0.00059 0.00038 -0.00127
In7 -0.00003 0.00080 -0.00158
In8 0.00028 -0.00019 0.00045
In9 -0.00017 0.00060 0.00054
In10 0.00082 -0.00029 -0.00170
In11 0.00073 0.00053 0.00017
In12 -0.00047 0.00011 0.00125
In13 -0.00051 0.00031 0.00182
In14 0.00063 -0.00042 -0.00085
In15 -0.00032 -0.00036 -0.00187
In16 0.00032 0.00044 0.00060

Si1 moved by 0.00337 -0.01462 0.00001; energy -245367.731916
Si1 0.03953 0.15720 0.02271
Si2 0.00004 0.00018 0.00072
Si3 0.00011 -0.00039 0.00064
Si4 0.00028 0.00328 -0.00153
Si5 -0.00167 -0.00485 0.00048
Si6 -0.00001 0.00048 0.00035
Si7 0.00087 -0.00073 0.00048
Si8 0.00438 -0.00986 -0.00277
Si9 -0.00039 0.00040 0.00439
Si10 0.00110 -0.00006 0.00012
Si11 0.00007 -0.00032 0.00089
Si12 -0.00021 -0.00045 -0.00084
Si13 -0.00812 -0.00705 0.00019
Si14 -0.00038 0.00038 -0.00004
Si15 0.00024 -0.00061 0.00101
Si16 0.00361 -0.00990 -0.00087
Si17 0.00207 0.00126 -0.00779
Si18 0.00025 0.00007 0.00065
Si19 0.00036 -0.00006 0.00069
Si20 -0.00154 -0.00811 -0.00072
Si21 -0.00109 0.00037 -0.00291
Si22 0.00021 -0.00097 0.00017
Si23 -0.00084 0.00033 -0.00043
Si24 -0.00076 -0.00114 -0.00008
Ni1 -0.00709 -0.00946 -0.01153
Ni2 0.00022 -0.00020 0.00115
Ni3 -0.00847 -0.00116 0.00359
Ni4 -0.00183 -0.00133 -0.00175
Ni5 0.00005 -0.00006 -0.00138
Ni6 -0.00270 -0.00044 -0.00371
Ni7 -0.00111 0.00061 0.00094
Ni8 -0.00108 -0.00198 -0.00125
Ni9 0.00008 0.00002 -0.00050
Ni10 -0.00043 -0.00057 -0.00109
Ni11 0.00043 -0.00038 0.00100
Ni12 -0.00065 0.00031 -0.00064
Ni13 -0.00716 -0.01086 0.01248
Ni14 0.00076 0.00022 0.00027
Ni15 -0.00647 -0.05423 -0.02133
Ni16 -0.00302 -0.04092 0.01237
Ni17 0.00047 0.00008 -0.00106
Ni18 -0.00040 0.00072 0.00048
Ni19 -0.00074 0.00034 -0.00094
Ni20 0.00062 -0.00147 -0.00173
Ni21 -0.00026 0.00039 -0.00062
Ni22 -0.00061 -0.00062 -0.00090
Ni23 0.00005 -0.00008 0.00057
Ni24 -0.00022 0.00038 -0.00140
In1 0.00076 -0.00058 0.00076
In2 -0.00025 0.00067 -0.00170
In3 0.00022 -0.00026 0.00087
In4 -0.00043 0.00012 0.00096
In5 -0.00020 0.00068 0.00215
In6 0.00063 0.00044 -0.00119
In7 0.00002 0.00084 -0.00145
In8 0.00014 -0.00016 0.00001
In9 0.00046 -0.00035 -0.00085
In10 -0.00036 -0.00078 0.00090
In11 0.00074 0.00062 0.00025
In12 -0.00055 0.00009 0.00119
In13 -0.00037 0.00034 0.00196
In14 0.00071 -0.00056 -0.00073
In15 -0.00028 -0.00037 -0.00177
In16 0.00020 0.00048 0.00009

Si1 moved by -0.00113 -0.00077 0.01494; energy -245367.732299
Si1 0.03750 -0.00452 -0.08827
Si2 0.00010 0.00032 0.00131
Si3 -0.00014 -0.00016 0.00108
Si4 -0.00236 0.00212 -0.00562
Si5 0.00000 -0.00128 0.00347
Si6 0.00016 0.00011 0.00004
Si7 0.00081 -0.00071 0.00031
Si8 -0.00431 0.00325 0.00378
Si9 -0.00055 -0.00170 0.00786
Si10 0.00113 -0.00011 0.00030
Si11 -0.00004 -0.00034 0.00065
Si12 0.00081 -0.00099 0.00020
Si13 -0.00021 -0.00153 -0.00461
Si14 -0.00053 0.00021 0.00041
Si15 0.00034 -0.00068 0.00125
Si16 -0.00137 0.00079 -0.00532
Si17 -0.00901 0.00705 0.02061
Si18 0.00071 0.00010 0.00009
Si19 0.00034 -0.00009 0.00050
Si20 -0.00325 0.00078 0.00159
Si21 0.00114 0.00118 0.00707
Si22 0.00028 -0.00094 0.00015
Si23 -0.00092 0.00035 -0.00049
Si24 -0.00164 0.00045 -0.00033
Ni1 0.00497 0.01000 0.01042
Ni2 0.00028 -0.00009 -0.00005
Ni3 -0.02233 -0.00944 0.00858
Ni4 0.00740 0.00355 0.00646
Ni5 0.00007 -0.00031 -0.00143
Ni6 -0.00103 0.00039 0.00115
Ni7 -0.00110 0.00061 0.00114
Ni8 0.00102 -0.00181 0.00098
Ni9 0.00018 0.00001 -0.00082
Ni10 -0.00033 -0.00067 -0.00094
Ni11 0.00040 -0.00038 0.00114
Ni12 -0.00067 0.00032 -0.00059
Ni13 -0.01040 -0.00927 0.01342
Ni14 0.00077 0.00016 -0.00044
Ni15 0.00350 0.01495 0.00468
Ni16 -0.00221 -0.01240 0.00792
Ni17 0.00053 0.00031 -0.00139
Ni18 0.00027 -0.00057 0.00048
Ni19 -0.00068 0.00034 -0.00070
Ni20 0.00001 -0.00152 0.00061
Ni21 -0.00027 0.00041 -0.00085
Ni22 -0.00053 -0.00065 -0.00104
Ni23 0.00084 -0.00058 -0.00027
Ni24 -0.00024 0.00039 -0.00134
In1 0.00079 -0.00074 0.00101
In2 0.00070 0.00079 0.00132
In3 0.00031 -0.00022 0.00072
In4 -0.00038 0.00014 0.00067
In5 -0.00012 0.00096 0.00236
In6 0.00064 0.00044 -0.00116
In7 -0.00002 0.00076 -0.00167
In8 0.00008 -0.00008 -0.00020
In9 -0.00118 0.00118 0.00141
In10 -0.00026 -0.00135 0.00164
In11 0.00065 0.00063 0.00017
In12 -0.00054 0.00010 0.00098
In13 -0.00064 0.00024 0.00211
In14 0.00070 -0.00050 -0.00082
In15 -0.00029 -0.00035 -0.00181
In16 0.00009 0.00058 0.00014

Si1 moved by 0.00113 0.00077 -0.01494; energy -245367.732324
Si1 -0.03665 0.00405 0.09125
Si2 -0.00002 0.00004 0.00023
Si3 0.00021 -0.00049 0.00024
Si4 0.00146 -0.00119 0.00419
Si5 -0.00089 0.00095 -0.00403
Si6 0.00006 0.00077 0.00027
Si7 0.00085 -0.00075 0.00058
Si8 0.00345 -0.00126 -0.00381
Si9 0.00106 0.00135 -0.00616
Si10 0.00104 0.00003 -0.00008
Si11 0.00026 -0.00031 0.00109
Si12 -0.00072 0.00039 -0.00075
Si13 0.00146 0.00090 0.00472
Si14 -0.00022 0.00040 -0.00072
Si15 0.00020 -0.00053 0.00070
Si16 0.00095 0.00005 0.00412
Si17 0.00761 -0.00650 -0.02144
Si18 0.00018 0.00012 0.00028
Si19 0.00036 -0.00001 0.00078
Si20 0.00173 -0.00078 -0.00066
Si21 -0.00123 -0.00092 -0.00490
Si22 0.00022 -0.00105 0.00015
Si23 -0.00081 0.00039 -0.00046
Si24 0.00109 -0.00154 -0.00120
Ni1 -0.00486 -0.01086 -0.01085
Ni2 0.00061 -0.00032 0.00209
Ni3 0.02103 0.00974 -0.01100
Ni4 -0.00636 -0.00290 -0.00507
Ni5 0.00026 0.00018 -0.00015
Ni6 -0.00061 0.00059 -0.00081
Ni7 -0.00104 0.00064 0.00097
Ni8 0.00009 -0.00194 -0.00269
Ni9 0.00009 -0.00001 -0.00025
Ni10 -0.00052 -0.00049 -0.00108
Ni11 0.00037 -0.00050 0.00089
Ni12 -0.00070 0.00033 -0.00075
Ni13 0.01092 0.00976 -0.01287
Ni14 0.00058 0.00023 0.00101
Ni15 -0.00355 -0.01355 -0.00782
Ni16 0.00245 0.01326 -0.00673
Ni17 0.00006 0.00008 -0.00020
Ni18 -0.00124 0.00025 0.00127
Ni19 -0.00066 0.00029 -0.00126
Ni20 -0.00040 0.00004 -0.00306
Ni21 -0.00021 0.00036 -0.00047
Ni22 -0.00073 -0.00046 -0.00080
Ni23 -0.00019 0.00041 0.00045
Ni24 -0.00019 0.00044 -0.00130
In1 0.00035 -0.00052 -0.00077
In2 -0.00053 -0.00046 -0.00210
In3 0.00012 -0.00045 0.00084
In4 -0.00047 0.00029 0.00114
In5 -0.00030 0.00056 0.00179
In6 0.00057 0.00039 -0.00130
In7 0.00001 0.00089 -0.00136
In8 0.00034 -0.00027 0.00068
In9 0.00151 -0.00094 -0.00173
In10 0.00075 0.00030 -0.00249
In11 0.00082 0.00052 0.00025
In12 -0.00048 0.00010 0.00146
In13 -0.00024 0.00042 0.00168
In14 0.00063 -0.00048 -0.00076
In15 -0.00031 -0.00037 -0.00183
In16 0.00044 0.00034 0.00054

Si2 moved by 0.01500 -0.00001 0.00006; energy -245367.731955
Si1 0.00029 -0.00042 0.00006
Si2 -0.13962 -0.06593 0.02447
Si3 0.01120 -0.00170 0.00057
Si4 -0.00038 0.00041 -0.00072
Si5 -0.00045 0.00000 0.00029
Si6 0.00434 0.00259 0.00094
Si7 0.01372 -0.00464 -0.00495
Si8 -0.00026 0.00084 -0.00008
Si9 0.00027 -0.00018 0.00086
Si10 0.00065 0.00076 -0.00291
Si11 0.00028 -0.00005 0.00009
Si12 0.00007 -0.00024 -0.00022
Si13 0.00062 -0.00031 0.00001
Si14 0.00413 0.01063 -0.00036
Si15 -0.00217 -0.00225 0.00022
Si16 -0.00022 0.00046 -0.00060
Si17 -0.00098 0.00060 0.00038
Si18 0.00021 -0.00241 -0.00610
Si19 0.00922 0.00196 -0.00033
Si20 -0.00078 -0.00002 0.00043
Si21 -0.00009 0.00023 0.00104
Si22 -0.00015 -0.00002 0.00418
Si23 -0.00093 0.00063 -0.00003
Si24 -0.00026 -0.00066 -0.00070
Ni1 0.00022 0.00008 0.00018
Ni2 0.00928 0.00858 0.01257
Ni3 -0.00033 0.00034 -0.00103
Ni4 0.00044 0.00037 0.00060
Ni5 0.00044 0.00215 -0.00623
Ni6 -0.00053 0.00020 0.00014
Ni7 -0.00076 -0.00020 0.00083
Ni8 0.00052 -0.00183 -0.00089
Ni9 0.05268 0.01867 -0.01857
Ni10 0.03040 0.00915 0.00785
Ni11 0.00014 -0.00038 0.00054
Ni12 0.00030 0.00028 -0.00065
Ni13 -0.00018 -0.00031 0.00060
Ni14 0.00672 0.00748 -0.00883
Ni15 -0.00008 0.00069 -0.00144
Ni16 0.00020 0.00067 0.00062
Ni17 -0.00058 -0.00006 -0.00130
Ni18 -0.00056 -0.00002 0.00023
Ni19 -0.00058 0.00166 -0.00172
Ni20 -0.00022 -0.00073 -0.00130
Ni21 0.00068 0.00835 0.00333
Ni22 0.00087 0.00207 -0.00298
Ni23 0.00036 -0.00011 0.00007
Ni24 -0.00025 0.00049 -0.00074
In1 0.00061 -0.00005 0.00153
In2 0.00006 -0.00003 0.00033
In3 0.00023 -0.00038 0.00076
In4 -0.00031 0.00027 0.00100
In5 -0.00018 0.00076 0.00210
In6 0.00042 0.00047 -0.00138
In7 0.00040 0.00080 -0.00149
In8 0.00021 -0.00013 0.00020
In9 -0.00039 0.00041 -0.00146
In10 0.00082 -0.00069 -0.00112
In11 0.00061 0.00058 0.00027
In12 -0.00049 0.00006 0.00122
In13 -0.00044 0.00028 0.00195
In14 0.00065 -0.00043 -0.00099
In15 -0.00033 -0.00021 -0.00178
In16 0.00027 0.00046 0.00041

Si2 moved by -0.01500 0.00001 -0.00006; energy -245367.731951
Si1 0.00044 -0.00038 -0.00006
Si2 0.13886 0.06608 -0.02106
Si3 -0.01112 0.00109 0.00093
Si4 -0.00059 0.00056 -0.00077
Si5 -0.00041 -0.00039 -0.00080
Si6 -0.00411 -0.00173 -0.00059
Si7 -0.01184 0.00265 0.00530
Si8 -0.00026 0.00090 -0.00015
Si9 0.00024 -0.00015 0.00075
Si10 0.00148 -0.00083 0.00314
Si11 -0.00006 -0.00059 0.00166
Si12 -0.00001 -0.00033 -0.00030
Si13 0.00063 -0.00031 0.00021
Si14 -0.00490 -0.01000 0.00008
Si15 0.00272 0.00101 0.00172
Si16 -0.00023 0.00040 -0.00066
Si17 -0.00092 0.00037 -0.00019
Si18 0.00073 0.00268 0.00651
Si19 -0.00849 -0.00176 0.00138
Si20 -0.00083 0.00013 0.00040
Si21 -0.00002 0.00004 0.00106
Si22 0.00069 -0.00198 -0.00389
Si23 -0.00079 0.00010 -0.00094
Si24 -0.00027 -0.00044 -0.00085
Ni1 0.00026 -0.00031 -0.00024
Ni2 -0.00831 -0.00856 -0.01016
Ni3 -0.00036 0.00022 -0.00134
Ni4 0.00058 0.00024 0.00087
Ni5 -0.00004 -0.00234 0.00469
Ni6 -0.00076 0.00049 0.00103
Ni7 -0.00137 0.00145 0.00128
Ni8 0.00060 -0.00191 -0.00085
Ni9 -0.04902 -0.01724 0.01594
Ni10 -0.03394 -0.01127 -0.01099
Ni11 0.00063 -0.00049 0.00149
Ni12 -0.00169 0.00038 -0.00069
Ni13 -0.00015 -0.00004 0.00069
Ni14 -0.00576 -0.00771 0.01000
Ni15 -0.00001 0.00068 -0.00153
Ni16 0.00007 0.00057 0.00057
Ni17 0.00117 0.00043 -0.00025
Ni18 -0.00042 -0.00030 0.00158
Ni19 -0.00076 -0.00105 -0.00024
Ni20 -0.00018 -0.00075 -0.00118
Ni21 -0.00095 -0.00711 -0.00448
Ni22 -0.00220 -0.00349 0.00125
Ni23 0.00030 -0.00008 0.00014
Ni24 -0.00020 0.00033 -0.00188
In1 0.00055 -0.00121 -0.00127
In2 0.00014 0.00040 -0.00107
In3 0.00019 -0.00029 0.00079
In4 -0.00054 0.00016 0.00081
In5 -0.00024 0.00076 0.00204
In6 0.00079 0.00036 -0.00108
In7 -0.00041 0.00084 -0.00155
In8 0.00021 -0.00021 0.00027
In9 0.00069 -0.00017 0.00117
In10 -0.00036 -0.00040 0.00033
In11 0.00086 0.00057 0.00015
In12 -0.00053 0.00014 0.00122
In13 -0.00045 0.00037 0.00184
In14 0.00069 -0.00056 -0.00059
In15 -0.00027 -0.00052 -0.00187
In16 0.00027 0.00046 0.00027

Si2 moved by -0.00337 0.01462 -0.00001; energy -245367.731938
Si1 0.00037 -0.00040 0.00013
Si2 -0.03295 -0.15040 -0.02132
Si3 -0.00093 -0.00297 0.00135
Si4 -0.00056 0.00059 -0.00077
Si5 -0.00027 -0.00021 -0.00040
Si6 0.00133 0.00504 -0.00046
Si7 -0.00545 0.01080 0.00500
Si8 -0.00026 0.00090 -0.00013
Si9 0.00029 -0.00015 0.00078
Si10 0.00158 -0.00004 -0.00346
Si11 0.00031 -0.00037 0.00197
Si12 0.00006 -0.00035 -0.00029
Si13 0.00065 -0.00043 0.00006
Si14 0.00880 0.00703 -0.00031
Si15 -0.00382 0.00977 0.00113
Si16 -0.00022 0.00042 -0.00069
Si17 -0.00078 0.00055 -0.00044
Si18 -0.00206 -0.00074 0.00664
Si19 0.00033 0.00882 0.00143
Si20 -0.00086 0.00012 0.00038
Si21 -0.00006 0.00009 0.00106
Si22 0.00133 -0.00124 0.00397
Si23 -0.00035 0.00056 -0.00077
Si24 -0.00030 -0.00053 -0.00089
Ni1 0.00046 -0.00005 -0.00023
Ni2 0.00690 0.00846 0.01130
Ni3 -0.00034 0.00028 -0.00130
Ni4 0.00058 0.00025 0.00085
Ni5 0.00220 0.00057 0.00444
Ni6 -0.00054 0.00029 0.00133
Ni7 0.00013 0.00094 0.00173
Ni8 0.00057 -0.00192 -0.00080
Ni9 0.00807 0.00135 -0.00471
Ni10 0.00169 0.00209 0.00137
Ni11 0.00050 -0.00036 0.00109
Ni12 -0.00070 0.00115 -0.00039
Ni13 -0.00028 -0.00015 0.00063
Ni14 0.00687 0.01037 -0.01075
Ni15 -0.00001 0.00070 -0.00153
Ni16 0.00011 0.00064 0.00056
Ni17 0.00026 -0.00065 -0.00027
Ni18 -0.00069 -0.00011 0.00123
Ni19 -0.00170 0.00059 -0.00094
Ni20 -0.00017 -0.00075 -0.00124
Ni21 0.00533 0.05078 0.01485
Ni22 0.00209 0.03667 -0.01115
Ni23 0.00034 -0.00006 0.00013
Ni24 -0.00013 0.00025 -0.00169
In1 0.00097 -0.00112 0.00144
In2 -0.00014 0.00014 -0.00099
In3 0.00013 -0.00033 0.00072
In4 -0.00046 0.00015 0.00082
In5 -0.00028 0.00080 0.00202
In6 0.00066 0.00026 -0.00113
In7 0.00010 0.00090 -0.00156
In8 0.00020 -0.00017 0.00022
In9 0.00071 0.00035 -0.00137
In10 -0.00009 -0.00008 0.00033
In11 0.00086 0.00058 0.00018
In12 -0.00048 0.00011 0.00120
In13 -0.00046 0.00034 0.00185
In14 0.00071 -0.00042 -0.00066
In15 -0.00032 -0.00017 -0.00189
In16 0.00022 0.00047 0.00036

Si2 moved by 0.00337 -0.01462 0.00001; energy -245367.731961
Si1 0.00035 -0.00040 -0.00012
Si2 0.03303 0.15153 0.02464
Si3 0.00103 0.00231 -0.00004
Si4 -0.00040 0.00038 -0.00071
Si5 -0.00058 -0.00018 -0.00010
Si6 -0.00109 -0.00415 0.00081
Si7 0.00766 -0.01236 -0.00463
Si8 -0.00027 0.00083 -0.00010
Si9 0.00022 -0.00018 0.00083
Si10 0.00060 -0.00007 0.00368
Si11 -0.00010 -0.00028 -0.00022
Si12 0.00001 -0.00022 -0.00023
Si13 0.00060 -0.00019 0.00015
Si14 -0.00959 -0.00641 0.00002
Si15 0.00432 -0.01100 0.00100
Si16 -0.00023 0.00044 -0.00057
Si17 -0.00112 0.00042 0.00062
Si18 0.00289 0.00089 -0.00622
Si19 0.00007 -0.00901 -0.00039
Si20 -0.00075 -0.00002 0.00045
Si21 -0.00005 0.00018 0.00104
Si22 -0.00085 -0.00069 -0.00367
Si23 -0.00138 0.00017 -0.00020
Si24 -0.00023 -0.00057 -0.00066
Ni1 0.00003 -0.00017 0.00017
Ni2 -0.00550 -0.00833 -0.00862
Ni3 -0.00036 0.00027 -0.00107
Ni4 0.00045 0.00036 0.00061
Ni5 -0.00180 -0.00076 -0.00598
Ni6 -0.00075 0.00040 -0.00017
Ni7 -0.00226 0.00032 0.00039
Ni8 0.00055 -0.00182 -0.00094
Ni9 -0.00822 -0.00167 0.00382
Ni10 -0.00226 -0.00313 -0.00327
Ni11 0.00028 -0.00052 0.00094
Ni12 -0.00068 -0.00049 -0.00095
Ni13 -0.00005 -0.00020 0.00066
Ni14 -0.00590 -0.01017 0.01166
Ni15 -0.00008 0.00066 -0.00144
Ni16 0.00016 0.00060 0.00064
Ni17 0.00035 0.00104 -0.00128
Ni18 -0.00029 -0.00021 0.00059
Ni19 0.00036 0.00005 -0.00104
Ni20 -0.00022 -0.00073 -0.00123
Ni21 -0.00640 -0.05364 -0.01765
Ni22 -0.00301 -0.03481 0.00817
Ni23 0.00033 -0.00013 0.00008
Ni24 -0.00029 0.00058 -0.00092
In1 0.00018 -0.00013 -0.00117
In2 0.00033 0.00022 0.00026
In3 0.00030 -0.00034 0.00083
In4 -0.00038 0.00027 0.00098
In5 -0.00013 0.00071 0.00212
In6 0.00055 0.00057 -0.00133
In7 -0.00010 0.00075 -0.00147
In8 0.00022 -0.00017 0.00025
In9 -0.00041 -0.00011 0.00106
In10 0.00055 -0.00100 -0.00112
In11 0.00061 0.00057 0.00024
In12 -0.00054 0.00010 0.00124
In13 -0.00043 0.00031 0.00193
In14 0.00063 -0.00056 -0.00092
In15 -0.00028 -0.00055 -0.00176
In16 0.00031 0.00045 0.00032

Si2 moved by -0.00113 -0.00077 0.01494; energy -245367.732294
Si1 0.00047 -0.00032 0.00055
Si2 0.03693 -0.00446 -0.08845
Si3 -0.00175 0.00120 -0.00413
Si4 -0.00064 0.00062 -0.00031
Si5 -0.00041 -0.00052 -0.00053
Si6 0.00029 -0.00057 0.00371
Si7 -0.00497 0.00322 0.00562
Si8 -0.00027 0.00085 -0.00025
Si9 0.00035 -0.00017 0.00102
Si10 0.00005 -0.00179 0.00625
Si11 0.00080 -0.00079 0.00181
Si12 -0.00001 -0.00026 -0.00043
Si13 0.00055 -0.00038 0.00057
Si14 -0.00103 -0.00061 -0.00482
Si15 -0.00087 -0.00029 -0.00331
Si16 -0.00019 0.00038 -0.00033
Si17 -0.00064 0.00049 -0.00010
Si18 -0.00712 0.00636 0.02006
Si19 -0.00125 -0.00055 0.00218
Si20 -0.00085 0.00010 0.00029
Si21 -0.00005 0.00004 0.00120
Si22 0.00160 0.00126 0.00551
Si23 -0.00161 0.00024 0.00011
Si24 -0.00047 -0.00042 -0.00087
Ni1 0.00006 -0.00003 -0.00104
Ni2 0.00534 0.01047 0.01228
Ni3 -0.00028 0.00020 -0.00158
Ni4 0.00056 0.00031 0.00082
Ni5 -0.00032 0.00011 -0.00077
Ni6 -0.00076 0.00008 0.00001
Ni7 -0.00093 0.00110 0.00282
Ni8 0.00053 -0.00185 -0.00083
Ni9 -0.01860 -0.00882 0.00781
Ni10 0.00360 0.00217 0.00526
Ni11 0.00051 -0.00068 0.00070
Ni12 -0.00056 0.00045 0.00035
Ni13 -0.00011 -0.00018 0.00006
Ni14 -0.00991 -0.00913 0.01352
Ni15 -0.00001 0.00069 -0.00169
Ni16 0.00019 0.00053 0.00045
Ni17 0.00094 -0.00025 -0.00130
Ni18 -0.00021 -0.00005 0.00042
Ni19 -0.00071 -0.00060 0.00131
Ni20 -0.00017 -0.00075 -0.00105
Ni21 0.00323 0.01158 0.00442
Ni22 -0.00254 -0.01114 0.00643
Ni23 0.00039 -0.00014 0.00021
Ni24 0.00023 0.00003 -0.00184
In1 0.00105 0.00002 0.00186
In2 0.00034 0.00003 0.00052
In3 0.00026 -0.00024 0.00069
In4 -0.00042 0.00020 0.00091
In5 -0.00022 0.00071 0.00195
In6 0.00035 0.00034 -0.00125
In7 0.00016 0.00078 -0.00107
In8 0.00021 -0.00016 0.00045
In9 -0.00031 -0.00064 0.00190
In10 -0.00101 0.00047 0.00103
In11 0.00075 0.00051 -0.00009
In12 -0.00052 0.00022 0.00116
In13 -0.00043 0.00031 0.00177
In14 0.00051 -0.00041 -0.00074
In15 -0.00039 -0.00031 -0.00157
In16 0.00030 0.00046 0.00040

Si2 moved by 0.00113 0.00077 -0.01494; energy -245367.732353
Si1 0.00027 -0.00048 -0.00054
Si2 -0.03694 0.00451 0.08727
Si3 0.00176 -0.00183 0.00537
Si4 -0.00032 0.00035 -0.00117
Si5 -0.00044 0.00014 0.00000
Si6 -0.00004 0.00141 -0.00337
Si7 0.00708 -0.00503 -0.00502
Si8 -0.00026 0.00088 0.00001
Si9 0.00016 -0.00017 0.00059
Si10 0.00214 0.00177 -0.00611
Si11 -0.00061 0.00015 -0.00005
Si12 0.00008 -0.00032 -0.00010
Si13 0.00070 -0.00025 -0.00035
Si14 0.00025 0.00124 0.00462
Si15 0.00139 -0.00088 0.00520
Si16 -0.00027 0.00049 -0.00093
Si17 -0.00126 0.00046 0.00027
Si18 0.00756 -0.00578 -0.01878
Si19 0.00183 0.00057 -0.00106
Si20 -0.00077 0.00001 0.00053
Si21 -0.00006 0.00022 0.00091
Si22 -0.00116 -0.00328 -0.00526
Si23 -0.00014 0.00051 -0.00112
Si24 -0.00007 -0.00068 -0.00069
Ni1 0.00042 -0.00019 0.00099
Ni2 -0.00407 -0.01021 -0.00979
Ni3 -0.00041 0.00035 -0.00078
Ni4 0.00047 0.00031 0.00065
Ni5 0.00094 -0.00049 -0.00008
Ni6 -0.00053 0.00061 0.00116
Ni7 -0.00121 0.00014 -0.00071
Ni8 0.00059 -0.00189 -0.00089
Ni9 0.01941 0.00903 -0.00877
Ni10 -0.00448 -0.00337 -0.00722
Ni11 0.00027 -0.00018 0.00134
Ni12 -0.00083 0.00022 -0.00167
Ni13 -0.00022 -0.00017 0.00121
Ni14 0.01041 0.00869 -0.01220
Ni15 -0.00008 0.00067 -0.00127
Ni16 0.00009 0.00070 0.00075
Ni17 -0.00034 0.00063 -0.00023
Ni18 -0.00076 -0.00026 0.00140
Ni19 -0.00062 0.00124 -0.00328
Ni20 -0.00022 -0.00073 -0.00141
Ni21 -0.00375 -0.01084 -0.00554
Ni22 0.00133 0.01038 -0.00827
Ni23 0.00028 -0.00005 -0.00001
Ni24 -0.00065 0.00079 -0.00075
In1 0.00011 -0.00126 -0.00156
In2 -0.00014 0.00033 -0.00124
In3 0.00015 -0.00043 0.00087
In4 -0.00043 0.00023 0.00090
In5 -0.00020 0.00081 0.00219
In6 0.00087 0.00048 -0.00122
In7 -0.00017 0.00087 -0.00198
In8 0.00021 -0.00018 0.00003
In9 0.00059 0.00085 -0.00215
In10 0.00146 -0.00154 -0.00181
In11 0.00072 0.00064 0.00051
In12 -0.00050 -0.00001 0.00127
In13 -0.00046 0.00034 0.00201
In14 0.00083 -0.00058 -0.00084
In15 -0.00021 -0.00042 -0.00210
In16 0.00023 0.00045 0.00028

Si3 moved by 0.01500 -0.00001 0.00006; energy -245367.731790
Si1 0.00043 -0.00047 -0.00017
Si2 0.01119 0.00177 -0.00011
Si3 -0.16089 0.02611 -0.00582
Si4 -0.00068 0.00047 -0.00082
Si5 -0.00049 -0.00047 -0.00179
Si6 -0.00439 0.00021 -0.00120
Si7 0.00042 0.00025 0.00179
Si8 -0.00026 0.00087 -0.00020
Si9 0.00025 -0.00016 0.00075
Si10 0.00281 -0.00172 0.00319
Si11 0.00024 0.00025 0.00071
Si12 0.00002 -0.00028 -0.00027
Si13 0.00056 -0.00023 0.00016
Si14 -0.00279 -0.00420 -0.00157
Si15 0.01183 0.00277 0.00185
Si16 -0.00014 0.00050 -0.00066
Si17 -0.00086 0.00048 0.00062
Si18 0.03540 0.00838 0.01787
Si19 -0.00007 0.00032 -0.00076
Si20 -0.00079 0.00009 0.00041
Si21 -0.00002 0.00014 0.00106
Si22 0.00113 -0.00133 -0.00195
Si23 -0.00114 -0.00017 -0.00067
Si24 -0.00028 -0.00049 -0.00083
Ni1 0.00026 -0.00039 -0.00049
Ni2 0.01587 -0.01540 -0.00461
Ni3 -0.00043 0.00027 -0.00123
Ni4 0.00067 0.00026 0.00090
Ni5 0.03106 0.01312 -0.01685
Ni6 -0.00024 0.00067 0.00066
Ni7 -0.00065 0.00106 0.00077
Ni8 0.00053 -0.00188 -0.00087
Ni9 0.00665 -0.00349 0.01804
Ni10 0.00812 -0.00149 -0.00958
Ni11 0.00079 -0.00080 0.00096
Ni12 -0.00089 0.00048 -0.00088
Ni13 -0.00003 -0.00002 0.00083
Ni14 0.03269 -0.02763 0.00598
Ni15 -0.00004 0.00061 -0.00151
Ni16 0.00010 0.00059 0.00066
Ni17 0.00507 0.00474 -0.00085
Ni18 -0.00042 -0.00034 0.00122
Ni19 0.00050 0.00035 -0.00058
Ni20 -0.00017 -0.00074 -0.00130
Ni21 0.00206 -0.00136 -0.00113
Ni22 0.00023 -0.00154 -0.00076
Ni23 0.00029 -0.00008 0.00009
Ni24 -0.00034 0.00037 -0.00159
In1 0.00273 -0.00194 -0.00269
In2 0.00016 0.00089 -0.00201
In3 0.00023 -0.00030 0.00075
In4 -0.00049 0.00020 0.00085
In5 -0.00023 0.00074 0.00215
In6 0.00071 0.00045 -0.00112
In7 -0.00028 0.00085 -0.00150
In8 0.00023 -0.00014 0.00024
In9 0.00275 -0.00061 0.00189
In10 0.00044 -0.00086 0.00082
In11 0.00079 0.00051 0.00017
In12 -0.00046 0.00016 0.00126
In13 -0.00038 0.00032 0.00188
In14 0.00065 -0.00063 -0.00067
In15 -0.00022 -0.00049 -0.00179
In16 0.00020 0.00044 0.00029

Si3 moved by -0.01500 0.00001 -0.00006; energy -245367.731795
Si1 0.00030 -0.00033 0.00017
Si2 -0.01114 -0.00137 0.00160
Si3 0.16069 -0.02567 0.00485
Si4 -0.00028 0.00050 -0.00066
Si5 -0.00037 0.00007 0.00129
Si6 0.00474 0.00085 0.00140
Si7 0.00128 -0.00174 -0.00091
Si8 -0.00027 0.00087 -0.00003
Si9 0.00026 -0.00017 0.00086
Si10 -0.00065 0.00166 -0.00296
Si11 -0.00002 -0.00090 0.00102
Si12 0.00005 -0.00029 -0.00025
Si13 0.00069 -0.00040 0.00005
Si14 0.00202 0.00485 0.00129
Si15 -0.01127 -0.00399 0.00005
Si16 -0.00032 0.00036 -0.00059
Si17 -0.00103 0.00049 -0.00044
Si18 -0.03289 -0.00759 -0.01649
Si19 0.00075 -0.00040 0.00205
Si20 -0.00083 0.00002 0.00042
Si21 -0.00009 0.00012 0.00105
Si22 -0.00063 -0.00068 0.00223
Si23 -0.00060 0.00091 -0.00029
Si24 -0.00025 -0.00061 -0.00073
Ni1 0.00023 0.00016 0.00043
Ni2 -0.01635 0.01641 0.00694
Ni3 -0.00026 0.00028 -0.00114
Ni4 0.00036 0.00036 0.00057
Ni5 -0.03285 -0.01437 0.01674
Ni6 -0.00106 0.00002 0.00050
Ni7 -0.00149 0.00019 0.00142
Ni8 0.00059 -0.00187 -0.00087
Ni9 -0.00628 0.00354 -0.01943
Ni10 -0.00888 0.00025 0.00721
Ni11 -0.00001 -0.00008 0.00107
Ni12 -0.00048 0.00017 -0.00044
Ni13 -0.00031 -0.00033 0.00045
Ni14 -0.02940 0.02600 -0.00511
Ni15 -0.00004 0.00075 -0.00145
Ni16 0.00018 0.00065 0.00054
Ni17 -0.00456 -0.00447 -0.00082
Ni18 -0.00055 0.00001 0.00060
Ni19 -0.00183 0.00028 -0.00137
Ni20 -0.00022 -0.00074 -0.00118
Ni21 -0.00256 0.00213 -0.00021
Ni22 -0.00148 0.00045 -0.00107
Ni23 0.00037 -0.00011 0.00012
Ni24 -0.00010 0.00046 -0.00105
In1 -0.00157 0.00071 0.00297
In2 0.00005 -0.00051 0.00128
In3 0.00019 -0.00037 0.00081
In4 -0.00036 0.00023 0.00095
In5 -0.00019 0.00078 0.00199
In6 0.00050 0.00037 -0.00134
In7 0.00027 0.00079 -0.00154
In8 0.00019 -0.00020 0.00023
In9 -0.00248 0.00082 -0.00215
In10 0.00000 -0.00023 -0.00160
In11 0.00068 0.00064 0.00024
In12 -0.00055 0.00005 0.00118
In13 -0.00051 0.00033 0.00191
In14 0.00068 -0.00035 -0.00091
In15 -0.00038 -0.00024 -0.00185
In16 0.00033 0.00048 0.00039

Si3 moved by -0.00337 0.01462 -0.00001; energy -245367.731800
Si1 0.00031 -0.00033 0.00020
Si2 -0.00386 -0.00312 0.00220
Si3 0.06079 -0.14901 0.00438
Si4 -0.00047 0.00057 -0.00071
Si5 -0.00067 -0.00027 0.00130
Si6 0.00019 0.03335 -0.01586
Si7 0.00136 -0.00105 0.00176
Si8 -0.00025 0.00089 -0.00003
Si9 0.00029 -0.00012 0.00081
Si10 -0.00085 0.00138 -0.00297
Si11 -0.00035 -0.00085 0.00124
Si12 0.00006 -0.00033 -0.00019
Si13 0.00071 -0.00036 0.00009
Si14 -0.00150 0.01151 0.00075
Si15 0.00097 0.01133 0.00007
Si16 -0.00017 0.00021 -0.00055
Si17 -0.00093 0.00058 -0.00047
Si18 0.00122 -0.00448 0.00145
Si19 0.00138 -0.00016 -0.00072
Si20 -0.00074 0.00005 0.00043
Si21 -0.00009 0.00011 0.00112
Si22 -0.00032 -0.00033 0.00232
Si23 -0.00045 0.00064 -0.00041
Si24 -0.00029 -0.00055 -0.00076
Ni1 0.00037 0.00003 -0.00016
Ni2 -0.01950 0.01231 0.00702
Ni3 -0.00038 0.00023 -0.00116
Ni4 0.00051 0.00025 0.00063
Ni5 0.00380 0.00576 -0.00092
Ni6 -0.00049 0.00082 0.00049
Ni7 -0.00074 0.00105 0.00144
Ni8 0.00056 -0.00184 -0.00082
Ni9 -0.00475 0.00561 -0.01945
Ni10 -0.00313 0.00738 0.00721
Ni11 0.00003 -0.00003 0.00108
Ni12 -0.00067 0.00013 -0.00052
Ni13 -0.00042 -0.00022 0.00105
Ni14 -0.03108 0.02385 -0.00508
Ni15 -0.00005 0.00059 -0.00149
Ni16 0.00002 0.00078 0.00041
Ni17 0.00649 0.03468 0.01651
Ni18 -0.00066 -0.00015 0.00059
Ni19 -0.00095 0.00147 -0.00140
Ni20 -0.00023 -0.00073 -0.00124
Ni21 -0.00247 0.00234 -0.00011
Ni22 -0.00184 -0.00005 -0.00107
Ni23 0.00033 -0.00006 0.00016
Ni24 -0.00009 0.00026 -0.00110
In1 -0.00121 0.00113 0.00293
In2 -0.00026 0.00035 -0.00154
In3 0.00025 -0.00030 0.00079
In4 -0.00039 0.00021 0.00088
In5 -0.00022 0.00075 0.00201
In6 0.00047 0.00037 -0.00135
In7 0.00015 0.00067 -0.00153
In8 0.00023 -0.00018 0.00028
In9 -0.00111 0.00248 -0.00211
In10 0.00090 -0.00034 0.00124
In11 0.00068 0.00059 0.00028
In12 -0.00052 0.00014 0.00124
In13 -0.00046 0.00031 0.00185
In14 0.00067 -0.00046 -0.00095
In15 -0.00045 -0.00031 -0.00182
In16 0.00032 0.00046 0.00026

Si3 moved by 0.00337 -0.01462 0.00001; energy -245367.731817
Si1 0.00042 -0.00047 -0.00020
Si2 0.00390 0.00349 -0.00063
Si3 -0.06183 0.14836 -0.00527
Si4 -0.00049 0.00040 -0.00077
Si5 -0.00017 -0.00011 -0.00180
Si6 -0.00015 -0.03412 0.01713
Si7 0.00028 -0.00040 -0.00087
Si8 -0.00028 0.00085 -0.00021
Si9 0.00022 -0.00021 0.00081
Si10 0.00301 -0.00145 0.00320
Si11 0.00056 0.00021 0.00049
Si12 0.00001 -0.00024 -0.00033
Si13 0.00054 -0.00027 0.00012
Si14 0.00070 -0.01087 -0.00110
Si15 -0.00041 -0.01255 0.00182
Si16 -0.00029 0.00065 -0.00070
Si17 -0.00097 0.00037 0.00064
Si18 -0.00048 0.00453 -0.00118
Si19 -0.00066 0.00004 0.00199
Si20 -0.00087 0.00006 0.00040
Si21 -0.00002 0.00015 0.00098
Si22 0.00083 -0.00166 -0.00203
Si23 -0.00127 0.00010 -0.00056
Si24 -0.00025 -0.00056 -0.00079
Ni1 0.00013 -0.00025 0.00011
Ni2 0.01870 -0.01169 -0.00470
Ni3 -0.00031 0.00032 -0.00121
Ni4 0.00052 0.00036 0.00083
Ni5 -0.00338 -0.00578 -0.00073
Ni6 -0.00081 -0.00012 0.00066
Ni7 -0.00140 0.00019 0.00076
Ni8 0.00056 -0.00191 -0.00091
Ni9 0.00500 -0.00572 0.01805
Ni10 0.00238 -0.00860 -0.00958
Ni11 0.00075 -0.00084 0.00094
Ni12 -0.00070 0.00052 -0.00082
Ni13 0.00009 -0.00013 0.00023
Ni14 0.03483 -0.02491 0.00594
Ni15 -0.00004 0.00078 -0.00148
Ni16 0.00026 0.00045 0.00079
Ni17 -0.00529 -0.03202 -0.01664
Ni18 -0.00031 -0.00016 0.00124
Ni19 -0.00038 -0.00084 -0.00055
Ni20 -0.00016 -0.00075 -0.00124
Ni21 0.00198 -0.00156 -0.00122
Ni22 0.00057 -0.00107 -0.00076
Ni23 0.00033 -0.00013 0.00005
Ni24 -0.00034 0.00056 -0.00152
In1 0.00234 -0.00243 -0.00265
In2 0.00046 0.00003 0.00081
In3 0.00018 -0.00037 0.00077
In4 -0.00046 0.00022 0.00093
In5 -0.00020 0.00077 0.00213
In6 0.00075 0.00045 -0.00111
In7 -0.00016 0.00097 -0.00150
In8 0.00019 -0.00016 0.00018
In9 0.00145 -0.00219 0.00186
In10 -0.00044 -0.00076 -0.00202
In11 0.00079 0.00056 0.00013
In12 -0.00049 0.00007 0.00120
In13 -0.00042 0.00034 0.00193
In14 0.00066 -0.00052 -0.00063
In15 -0.00015 -0.00042 -0.00183
In16 0.00021 0.00046 0.00042

Si3 moved by -0.00113 -0.00077 0.01494; energy -245367.731888
Si1 0.00032 -0.00038 0.00042
Si2 -0.00091 0.00089 -0.00391
Si3 0.00670 0.00906 -0.14354
Si4 -0.00043 0.00055 -0.00062
Si5 -0.00081 0.00015 0.00173
Si6 -0.00149 -0.01551 0.00863
Si7 0.00446 0.00349 0.00641
Si8 -0.00020 0.00076 -0.00011
Si9 0.00026 -0.00013 0.00078
Si10 0.00406 -0.00252 0.00695
Si11 -0.00005 0.00023 0.00149
Si12 0.00000 -0.00034 -0.00032
Si13 0.00073 -0.00038 0.00030
Si14 -0.00078 0.00020 -0.00471
Si15 0.00002 -0.00209 -0.00328
Si16 -0.00033 0.00042 -0.00056
Si17 -0.00080 0.00035 0.00116
Si18 0.01142 0.00483 0.00649
Si19 -0.00298 -0.00462 0.00691
Si20 -0.00074 0.00005 0.00048
Si21 -0.00001 0.00007 0.00100
Si22 -0.00194 0.00078 0.00537
Si23 -0.00135 0.00046 0.00016
Si24 -0.00032 -0.00048 -0.00075
Ni1 0.00052 -0.00010 -0.00049
Ni2 -0.00215 0.00223 0.00281
Ni3 -0.00035 0.00033 -0.00129
Ni4 0.00045 0.00035 0.00047
Ni5 -0.01884 -0.00568 0.01466
Ni6 -0.00059 0.00021 -0.00106
Ni7 -0.00130 0.00071 0.00194
Ni8 0.00059 -0.00187 -0.00086
Ni9 0.01437 -0.01184 0.04328
Ni10 -0.00701 0.00395 0.01854
Ni11 0.00067 -0.00080 0.00105
Ni12 -0.00104 0.00027 -0.00109
Ni13 -0.00013 -0.00040 0.00017
Ni14 0.00165 -0.00037 0.00630
Ni15 -0.00008 0.00066 -0.00159
Ni16 0.00010 0.00064 0.00038
Ni17 -0.00020 0.01399 0.01203
Ni18 -0.00059 -0.00007 0.00112
Ni19 -0.00071 0.00028 -0.00031
Ni20 -0.00016 -0.00082 -0.00122
Ni21 0.00068 -0.00046 -0.00019
Ni22 -0.00213 0.00071 -0.00016
Ni23 0.00035 -0.00013 0.00017
Ni24 -0.00022 0.00080 -0.00180
In1 -0.00185 0.00121 0.00533
In2 -0.00049 -0.00158 0.00289
In3 0.00024 -0.00024 0.00076
In4 -0.00041 0.00019 0.00080
In5 -0.00033 0.00080 0.00212
In6 0.00054 0.00046 -0.00123
In7 0.00016 0.00066 -0.00131
In8 0.00036 -0.00024 0.00025
In9 0.00110 -0.00084 0.00336
In10 0.00165 0.00045 0.00248
In11 0.00073 0.00058 0.00016
In12 -0.00052 0.00015 0.00115
In13 -0.00045 0.00038 0.00191
In14 0.00058 -0.00042 -0.00084
In15 -0.00026 -0.00039 -0.00165
In16 0.00025 0.00040 0.00046

Si3 moved by 0.00113 0.00077 -0.01494; energy -245367.731903
Si1 0.00041 -0.00041 -0.00042
Si2 0.00095 -0.00053 0.00556
Si3 -0.00544 -0.00962 0.14980
Si4 -0.00052 0.00043 -0.00086
Si5 -0.00003 -0.00054 -0.00220
Si6 0.00171 0.01578 -0.00830
Si7 -0.00287 -0.00507 -0.00557
Si8 -0.00033 0.00098 -0.00012
Si9 0.00025 -0.00021 0.00083
Si10 -0.00196 0.00250 -0.00689
Si11 0.00027 -0.00087 0.00024
Si12 0.00007 -0.00023 -0.00019
Si13 0.00053 -0.00026 -0.00008
Si14 0.00001 0.00045 0.00450
Si15 0.00054 0.00084 0.00522
Si16 -0.00013 0.00044 -0.00069
Si17 -0.00110 0.00061 -0.00098
Si18 -0.01024 -0.00451 -0.00621
Si19 0.00377 0.00463 -0.00569
Si20 -0.00087 0.00005 0.00035
Si21 -0.00011 0.00019 0.00110
Si22 0.00250 -0.00282 -0.00520
Si23 -0.00039 0.00027 -0.00113
Si24 -0.00022 -0.00062 -0.00080
Ni1 -0.00003 -0.00014 0.00047
Ni2 0.00325 -0.00280 -0.00100
Ni3 -0.00034 0.00022 -0.00107
Ni4 0.00058 0.00026 0.00100
Ni5 0.01827 0.00512 -0.01591
Ni6 -0.00071 0.00049 0.00218
Ni7 -0.00084 0.00054 0.00019
Ni8 0.00052 -0.00187 -0.00088
Ni9 -0.01565 0.01302 -0.04745
Ni10 0.00720 -0.00596 -0.02237
Ni11 0.00011 -0.00008 0.00096
Ni12 -0.00031 0.00039 -0.00024
Ni13 -0.00020 0.00005 0.00115
Ni14 -0.00064 0.00101 -0.00585
Ni15 0.00000 0.00070 -0.00137
Ni16 0.00017 0.00060 0.00082
Ni17 0.00092 -0.01321 -0.01355
Ni18 -0.00039 -0.00025 0.00070
Ni19 -0.00060 0.00034 -0.00165
Ni20 -0.00023 -0.00066 -0.00126
Ni21 -0.00117 0.00124 -0.00120
Ni22 0.00087 -0.00181 -0.00174
Ni23 0.00031 -0.00006 0.00004
Ni24 -0.00021 0.00001 -0.00082
In1 0.00289 -0.00239 -0.00499
In2 0.00067 0.00189 -0.00354
In3 0.00018 -0.00043 0.00079
In4 -0.00044 0.00024 0.00101
In5 -0.00009 0.00072 0.00202
In6 0.00067 0.00036 -0.00124
In7 -0.00016 0.00099 -0.00174
In8 0.00006 -0.00009 0.00022
In9 -0.00078 0.00108 -0.00362
In10 -0.00115 -0.00151 -0.00320
In11 0.00075 0.00057 0.00025
In12 -0.00050 0.00005 0.00129
In13 -0.00043 0.00027 0.00187
In14 0.00076 -0.00056 -0.00075
In15 -0.00035 -0.00034 -0.00199
In16 0.00028 0.00052 0.00022

Si4 moved by 0.01500 -0.00001 0.00006; energy -245367.731814
Si1 0.01127 0.00131 -0.00100
Si2 0.00015 0.00012 0.00061
Si3 -0.00017 -0.00037 0.00069
Si4 -0.15932 0.02582 -0.00080
Si5 -0.00500 -0.00064 -0.00154
Si6 0.00002 0.00025 -0.00136
Si7 0.00079 -0.00075 0.00038
Si8 -0.00084 0.00155 0.00094
Si9 0.00175 -0.00141 0.00380
Si10 0.00111 -0.00006 0.00008
Si11 0.00016 -0.00026 0.00087
Si12 0.00026 0.00012 -0.00035
Si13 -0.00178 -0.00474 -0.00144
Si14 -0.00039 0.00034 -0.00007
Si15 0.00032 -0.00056 0.00096
Si16 0.01137 0.00389 0.00009
Si17 0.03258 0.00796 0.01722
Si18 0.00051 0.00012 0.00088
Si19 0.00038 0.00003 0.00059
Si20 -0.00115 0.00061 -0.00085
Si21 0.00077 -0.00033 -0.00095
Si22 0.00023 -0.00100 0.00016
Si23 -0.00091 0.00036 -0.00048
Si24 -0.00040 -0.00100 -0.00106
Ni1 0.01910 -0.01834 -0.00608
Ni2 0.00046 -0.00048 0.00068
Ni3 0.00569 -0.00291 0.01566
Ni4 0.01043 -0.00160 -0.00963
Ni5 0.00057 0.00022 -0.00086
Ni6 0.03140 0.01420 -0.01683
Ni7 -0.00107 0.00060 0.00115
Ni8 0.00062 -0.00124 -0.00145
Ni9 0.00009 -0.00001 -0.00054
Ni10 -0.00031 -0.00062 -0.00086
Ni11 0.00039 -0.00039 0.00099
Ni12 -0.00072 0.00034 -0.00069
Ni13 0.02695 -0.02412 0.00598
Ni14 0.00076 0.00037 0.00037
Ni15 0.00176 -0.00055 -0.00191
Ni16 0.00093 -0.00034 0.00072
Ni17 0.00036 0.00004 -0.00051
Ni18 0.00456 0.00459 0.00091
Ni19 -0.00061 0.00028 -0.00113
Ni20 0.00105 -0.00084 -0.00089
Ni21 -0.00024 0.00031 -0.00071
Ni22 -0.00069 -0.00055 -0.00088
Ni23 0.00024 -0.00035 0.00008
Ni24 -0.00022 0.00035 -0.00130
In1 0.00062 -0.00005 -0.00146
In2 0.00220 -0.00110 -0.00318
In3 0.00021 -0.00044 0.00074
In4 -0.00043 0.00021 0.00086
In5 -0.00036 0.00078 0.00208
In6 0.00057 0.00043 -0.00117
In7 0.00003 0.00081 -0.00141
In8 0.00031 -0.00016 0.00029
In9 0.00046 -0.00019 0.00104
In10 0.00282 -0.00109 0.00159
In11 0.00081 0.00058 0.00018
In12 -0.00053 0.00009 0.00120
In13 -0.00047 0.00021 0.00186
In14 0.00065 -0.00045 -0.00079
In15 -0.00032 -0.00031 -0.00187
In16 0.00023 0.00035 0.00039

Si4 moved by -0.01500 0.00001 -0.00006; energy -245367.731799
Si1 -0.01050 -0.00213 0.00105
Si2 -0.00007 0.00024 0.00093
Si3 0.00024 -0.00029 0.00063
Si4 0.15842 -0.02577 0.00148
Si5 0.00402 0.00009 0.00112
Si6 0.00021 0.00065 0.00164
Si7 0.00087 -0.00071 0.00051
Si8 0.00029 0.00020 -0.00119
Si9 -0.00124 0.00107 -0.00220
Si10 0.00106 -0.00002 0.00014
Si11 0.00006 -0.00038 0.00087
Si12 -0.00020 -0.00069 -0.00016
Si13 0.00304 0.00408 0.00163
Si14 -0.00037 0.00027 -0.00024
Si15 0.00022 -0.00065 0.00099
Si16 -0.01183 -0.00301 -0.00129
Si17 -0.03609 -0.00755 -0.01806
Si18 0.00037 0.00009 -0.00052
Si19 0.00032 -0.00013 0.00068
Si20 -0.00044 -0.00051 0.00167
Si21 -0.00089 0.00060 0.00306
Si22 0.00027 -0.00099 0.00014
Si23 -0.00082 0.00038 -0.00048
Si24 -0.00013 -0.00011 -0.00050
Ni1 -0.01717 0.01663 0.00574
Ni2 0.00042 0.00008 0.00139
Ni3 -0.00644 0.00341 -0.01768
Ni4 -0.00949 0.00231 0.01153
Ni5 -0.00024 -0.00035 -0.00071
Ni6 -0.03062 -0.01241 0.01656
Ni7 -0.00107 0.00065 0.00096
Ni8 0.00050 -0.00251 -0.00035
Ni9 0.00018 0.00000 -0.00052
Ni10 -0.00053 -0.00054 -0.00115
Ni11 0.00038 -0.00049 0.00104
Ni12 -0.00065 0.00030 -0.00065
Ni13 -0.02909 0.02566 -0.00499
Ni14 0.00060 0.00002 0.00019
Ni15 -0.00184 0.00192 -0.00104
Ni16 -0.00068 0.00156 0.00048
Ni17 0.00024 0.00035 -0.00108
Ni18 -0.00545 -0.00481 0.00097
Ni19 -0.00073 0.00035 -0.00082
Ni20 -0.00144 -0.00064 -0.00157
Ni21 -0.00024 0.00045 -0.00061
Ni22 -0.00057 -0.00056 -0.00095
Ni23 0.00043 0.00016 0.00013
Ni24 -0.00021 0.00048 -0.00134
In1 0.00052 -0.00122 0.00170
In2 -0.00203 0.00143 0.00242
In3 0.00021 -0.00023 0.00081
In4 -0.00042 0.00022 0.00095
In5 -0.00006 0.00074 0.00206
In6 0.00064 0.00040 -0.00129
In7 -0.00003 0.00083 -0.00161
In8 0.00011 -0.00018 0.00018
In9 -0.00013 0.00045 -0.00136
In10 -0.00233 0.00005 -0.00244
In11 0.00066 0.00057 0.00023
In12 -0.00049 0.00011 0.00124
In13 -0.00042 0.00045 0.00193
In14 0.00068 -0.00053 -0.00079
In15 -0.00028 -0.00042 -0.00177
In16 0.00031 0.00057 0.00029

Si4 moved by -0.00337 0.01462 -0.00001; energy -245367.731825
Si1 -0.00335 -0.00388 0.00158
Si2 -0.00006 0.00029 0.00093
Si3 0.00007 -0.00024 0.00072
Si4 0.06078 -0.14749 -0.00086
Si5 -0.00013 0.03417 -0.01692
Si6 -0.00012 0.00028 0.00165
Si7 0.00089 -0.00076 0.00047
Si8 0.00041 0.00092 0.00122
Si9 -0.00136 0.00082 -0.00209
Si10 0.00107 0.00001 0.00010
Si11 0.00009 -0.00041 0.00093
Si12 -0.00030 -0.00058 -0.00003
Si13 -0.00046 0.01096 0.00102
Si14 -0.00037 0.00031 -0.00023
Si15 0.00034 -0.00084 0.00100
Si16 0.00016 0.01238 -0.00129
Si17 -0.00007 -0.00411 0.00145
Si18 0.00045 0.00025 -0.00053
Si19 0.00043 -0.00006 0.00063
Si20 -0.00004 -0.00015 -0.00094
Si21 -0.00062 0.00071 0.00291
Si22 0.00024 -0.00100 0.00019
Si23 -0.00084 0.00042 -0.00046
Si24 -0.00007 -0.00041 -0.00080
Ni1 -0.01947 0.01280 0.00563
Ni2 0.00060 -0.00009 0.00099
Ni3 -0.00458 0.00567 -0.01707
Ni4 -0.00424 0.00975 0.01209
Ni5 0.00032 0.00046 -0.00073
Ni6 0.00282 0.00606 0.00064
Ni7 -0.00107 0.00065 0.00111
Ni8 0.00086 -0.00152 -0.00041
Ni9 0.00012 -0.00007 -0.00051
Ni10 -0.00042 -0.00060 -0.00105
Ni11 0.00038 -0.00047 0.00099
Ni12 -0.00068 0.00028 -0.00074
Ni13 -0.03160 0.02332 -0.00490
Ni14 0.00039 0.00013 0.00069
Ni15 -0.00178 0.00196 -0.00064
Ni16 -0.00107 0.00113 0.00039
Ni17 0.00014 0.00018 -0.00109
Ni18 0.00496 0.03166 0.01644
Ni19 -0.00073 0.00032 -0.00094
Ni20 -0.00067 0.00047 -0.00145
Ni21 -0.00025 0.00035 -0.00068
Ni22 -0.00071 -0.00044 -0.00102
Ni23 0.00072 0.00003 0.00007
Ni24 -0.00024 0.00050 -0.00133
In1 0.00024 -0.00044 -0.00110
In2 -0.00171 0.00199 0.00247
In3 0.00018 -0.00032 0.00079
In4 -0.00047 0.00025 0.00092
In5 -0.00005 0.00069 0.00216
In6 0.00065 0.00041 -0.00122
In7 -0.00004 0.00078 -0.00159
In8 0.00012 -0.00029 0.00019
In9 0.00079 0.00028 0.00146
In10 -0.00099 0.00180 -0.00238
In11 0.00071 0.00059 0.00024
In12 -0.00049 0.00007 0.00126
In13 -0.00059 0.00039 0.00188
In14 0.00067 -0.00049 -0.00081
In15 -0.00026 -0.00039 -0.00178
In16 0.00030 0.00055 0.00034

Si4 moved by 0.00337 -0.01462 0.00001; energy -245367.731803
Si1 0.00412 0.00308 -0.00160
Si2 0.00014 0.00008 0.00061
Si3 0.00000 -0.00042 0.00061
Si4 -0.06083 0.14854 0.00160
Si5 -0.00055 -0.03291 0.01545
Si6 0.00034 0.00060 -0.00137
Si7 0.00078 -0.00070 0.00042
Si8 -0.00091 0.00080 -0.00145
Si9 0.00188 -0.00114 0.00368
Si10 0.00109 -0.00009 0.00012
Si11 0.00012 -0.00023 0.00081
Si12 0.00036 0.00000 -0.00049
Si13 0.00175 -0.01160 -0.00077
Si14 -0.00039 0.00030 -0.00008
Si15 0.00020 -0.00037 0.00095
Si16 -0.00063 -0.01151 0.00009
Si17 -0.00168 0.00524 -0.00117
Si18 0.00043 -0.00003 0.00089
Si19 0.00027 -0.00004 0.00065
Si20 -0.00160 0.00028 0.00177
Si21 0.00049 -0.00045 -0.00080
Si22 0.00026 -0.00099 0.00011
Si23 -0.00090 0.00032 -0.00050
Si24 -0.00048 -0.00069 -0.00075
Ni1 0.02174 -0.01412 -0.00597
Ni2 0.00028 -0.00031 0.00106
Ni3 0.00391 -0.00504 0.01498
Ni4 0.00515 -0.00910 -0.01023
Ni5 0.00001 -0.00061 -0.00083
Ni6 -0.00420 -0.00549 0.00060
Ni7 -0.00107 0.00059 0.00100
Ni8 0.00026 -0.00221 -0.00140
Ni9 0.00015 0.00007 -0.00055
Ni10 -0.00043 -0.00056 -0.00097
Ni11 0.00040 -0.00040 0.00105
Ni12 -0.00069 0.00037 -0.00060
Ni13 0.02899 -0.02225 0.00588
Ni14 0.00097 0.00025 -0.00011
Ni15 0.00169 -0.00061 -0.00231
Ni16 0.00134 0.00012 0.00081
Ni17 0.00045 0.00021 -0.00050
Ni18 -0.00653 -0.03421 -0.01608
Ni19 -0.00061 0.00032 -0.00101
Ni20 0.00028 -0.00195 -0.00102
Ni21 -0.00023 0.00042 -0.00064
Ni22 -0.00055 -0.00067 -0.00081
Ni23 -0.00005 -0.00021 0.00012
Ni24 -0.00019 0.00033 -0.00131
In1 0.00090 -0.00086 0.00135
In2 0.00194 -0.00159 -0.00322
In3 0.00024 -0.00035 0.00077
In4 -0.00038 0.00018 0.00089
In5 -0.00037 0.00082 0.00199
In6 0.00056 0.00042 -0.00124
In7 0.00004 0.00086 -0.00144
In8 0.00030 -0.00005 0.00027
In9 -0.00048 -0.00001 -0.00179
In10 0.00142 -0.00293 0.00153
In11 0.00076 0.00056 0.00017
In12 -0.00053 0.00013 0.00117
In13 -0.00029 0.00027 0.00191
In14 0.00066 -0.00049 -0.00077
In15 -0.00033 -0.00034 -0.00186
In16 0.00023 0.00037 0.00034

Si4 moved by -0.00113 -0.00077 0.01494; energy -245367.731933
Si1 -0.00055 0.00041 -0.00493
Si2 0.00006 0.00016 0.00121
Si3 -0.00003 -0.00032 0.00077
Si4 0.00919 0.00440 -0.14959
Si5 -0.00202 -0.01526 0.00798
Si6 -0.00022 0.00073 0.00219
Si7 0.00086 -0.00078 0.00045
Si8 0.00357 0.00544 0.00637
Si9 0.00319 -0.00241 0.00785
Si10 0.00109 -0.00008 0.00011
Si11 0.00011 -0.00032 0.00078
Si12 -0.00008 0.00008 0.00006
Si13 0.00031 0.00000 -0.00404
Si14 -0.00033 0.00029 0.00015
Si15 0.00022 -0.00057 0.00104
Si16 -0.00051 -0.00093 -0.00503
Si17 0.00966 0.00493 0.00602
Si18 0.00062 -0.00002 0.00131
Si19 0.00038 -0.00002 0.00074
Si20 -0.00420 -0.00467 0.00684
Si21 -0.00194 0.00157 0.00601
Si22 0.00032 -0.00102 0.00013
Si23 -0.00090 0.00032 -0.00048
Si24 -0.00066 -0.00027 -0.00020
Ni1 -0.00278 0.00270 0.00200
Ni2 0.00073 -0.00026 0.00040
Ni3 0.01328 -0.01072 0.04161
Ni4 -0.01052 0.00719 0.02603
Ni5 0.00013 -0.00011 -0.00237
Ni6 -0.01817 -0.00462 0.01530
Ni7 -0.00108 0.00066 0.00121
Ni8 0.00058 -0.00194 0.00016
Ni9 0.00013 0.00007 -0.00058
Ni10 -0.00042 -0.00057 -0.00128
Ni11 0.00036 -0.00041 0.00098
Ni12 -0.00068 0.00030 -0.00069
Ni13 0.00070 -0.00054 0.00713
Ni14 0.00076 -0.00007 -0.00035
Ni15 0.00078 0.00005 -0.00081
Ni16 -0.00117 0.00155 0.00110
Ni17 0.00026 0.00024 -0.00069
Ni18 -0.00079 0.01342 0.01394
Ni19 -0.00066 0.00029 -0.00087
Ni20 -0.00004 -0.00084 -0.00067
Ni21 -0.00034 0.00038 -0.00077
Ni22 -0.00070 -0.00049 -0.00121
Ni23 0.00039 0.00002 -0.00016
Ni24 -0.00018 0.00038 -0.00127
In1 -0.00002 -0.00228 0.00327
In2 -0.00218 0.00196 0.00473
In3 0.00019 -0.00032 0.00065
In4 -0.00037 0.00021 0.00085
In5 -0.00011 0.00072 0.00228
In6 0.00069 0.00044 -0.00120
In7 -0.00001 0.00082 -0.00151
In8 0.00017 -0.00020 0.00008
In9 0.00146 0.00113 0.00278
In10 0.00119 -0.00143 0.00318
In11 0.00070 0.00059 0.00009
In12 -0.00053 0.00012 0.00111
In13 -0.00040 0.00027 0.00182
In14 0.00066 -0.00053 -0.00077
In15 -0.00035 -0.00034 -0.00173
In16 0.00019 0.00051 0.00047

Si4 moved by 0.00113 0.00077 -0.01494; energy -245367.731860
Si1 0.00130 -0.00120 0.00482
Si2 0.00002 0.00020 0.00034
Si3 0.00010 -0.00034 0.00055
Si4 -0.01102 -0.00377 0.14320
Si5 0.00117 0.01547 -0.00851
Si6 0.00045 0.00017 -0.00194
Si7 0.00080 -0.00069 0.00043
Si8 -0.00401 -0.00359 -0.00656
Si9 -0.00260 0.00201 -0.00607
Si10 0.00108 0.00000 0.00011
Si11 0.00011 -0.00033 0.00096
Si12 0.00014 -0.00066 -0.00058
Si13 0.00096 -0.00065 0.00415
Si14 -0.00043 0.00032 -0.00045
Si15 0.00032 -0.00064 0.00091
Si16 0.00004 0.00183 0.00379
Si17 -0.01185 -0.00406 -0.00575
Si18 0.00026 0.00024 -0.00094
Si19 0.00031 -0.00008 0.00054
Si20 0.00249 0.00465 -0.00596
Si21 0.00176 -0.00126 -0.00379
Si22 0.00018 -0.00097 0.00016
Si23 -0.00084 0.00042 -0.00049
Si24 0.00012 -0.00082 -0.00134
Ni1 0.00305 -0.00275 -0.00181
Ni2 0.00015 -0.00014 0.00161
Ni3 -0.01253 0.01026 -0.04111
Ni4 0.01034 -0.00566 -0.02247
Ni5 0.00020 -0.00003 0.00084
Ni6 0.01776 0.00574 -0.01447
Ni7 -0.00106 0.00058 0.00091
Ni8 0.00054 -0.00181 -0.00191
Ni9 0.00014 -0.00007 -0.00049
Ni10 -0.00042 -0.00059 -0.00073
Ni11 0.00041 -0.00047 0.00105
Ni12 -0.00069 0.00035 -0.00064
Ni13 -0.00072 -0.00005 -0.00577
Ni14 0.00059 0.00045 0.00088
Ni15 -0.00088 0.00132 -0.00210
Ni16 0.00142 -0.00032 0.00017
Ni17 0.00034 0.00016 -0.00091
Ni18 -0.00031 -0.01415 -0.01220
Ni19 -0.00067 0.00034 -0.00107
Ni20 -0.00036 -0.00064 -0.00180
Ni21 -0.00015 0.00039 -0.00055
Ni22 -0.00056 -0.00062 -0.00062
Ni23 0.00028 -0.00019 0.00036
Ni24 -0.00025 0.00045 -0.00137
In1 0.00118 0.00107 -0.00311
In2 0.00249 -0.00168 -0.00554
In3 0.00023 -0.00035 0.00090
In4 -0.00048 0.00022 0.00096
In5 -0.00031 0.00079 0.00188
In6 0.00052 0.00038 -0.00126
In7 0.00001 0.00083 -0.00151
In8 0.00025 -0.00014 0.00040
In9 -0.00120 -0.00090 -0.00317
In10 -0.00074 0.00036 -0.00402
In11 0.00077 0.00055 0.00032
In12 -0.00049 0.00009 0.00133
In13 -0.00048 0.00039 0.00196
In14 0.00068 -0.00045 -0.00081
In15 -0.00025 -0.00039 -0.00191
In16 0.00034 0.00041 0.00021

Si5 moved by 0.01500 -0.00001 0.00006; energy -245367.731635
Si1 0.00461 0.00178 0.00096
Si2 0.00002 0.00034 0.00080
Si3 -0.00003 -0.00059 0.00026
Si4 -0.00496 -0.00030 -0.00273
Si5 -0.17703 0.01079 0.01167
Si6 0.00115 0.00089 -0.00184
Si7 0.00091 -0.00079 0.00046
Si8 -0.00012 0.00132 -0.00047
Si9 0.00029 -0.00029 0.00077
Si10 0.00112 -0.00005 0.00008
Si11 0.00018 -0.00027 0.00084
Si12 0.00011 -0.00011 -0.00026
Si13 -0.00001 -0.00263 -0.00650
Si14 -0.00042 0.00052 0.00013
Si15 0.00039 -0.00060 0.00106
Si16 0.03464 0.00938 0.01357
Si17 0.01348 0.00334 0.00091
Si18 0.00167 0.00054 0.00292
Si19 0.00031 0.00001 0.00065
Si20 -0.00070 0.00038 0.00101
Si21 -0.00023 0.00008 0.00082
Si22 0.00028 -0.00105 0.00014
Si23 -0.00087 0.00033 -0.00049
Si24 -0.00027 -0.00063 -0.00075
Ni1 0.00290 0.00864 -0.00010
Ni2 0.00050 -0.00061 0.00040
Ni3 -0.00019 -0.00012 -0.00134
Ni4 0.00177 0.00021 -0.00001
Ni5 0.00107 0.00056 -0.00122
Ni6 0.04290 -0.03459 0.00296
Ni7 -0.00105 0.00068 0.00125
Ni8 0.00025 -0.00161 -0.00126
Ni9 0.00014 -0.00004 -0.00036
Ni10 -0.00015 -0.00043 -0.00105
Ni11 0.00033 -0.00040 0.00097
Ni12 -0.00073 0.00035 -0.00072
Ni13 0.04831 0.01611 -0.01862
Ni14 0.00149 0.00071 0.00106
Ni15 0.00023 -0.00086 -0.00284
Ni16 0.00060 0.00073 0.00140
Ni17 -0.00156 -0.00071 -0.00011
Ni18 0.01066 -0.01005 0.00296
Ni19 -0.00067 0.00035 -0.00075
Ni20 0.00026 -0.00078 -0.00030
Ni21 -0.00014 0.00043 -0.00066
Ni22 -0.00085 -0.00050 -0.00123
Ni23 0.00039 -0.00013 0.00037
Ni24 -0.00020 0.00037 -0.00144
In1 0.00193 -0.00334 -0.01782
In2 -0.00212 -0.00228 -0.00184
In3 0.00021 -0.00038 0.00072
In4 -0.00045 0.00027 0.00091
In5 -0.00020 0.00080 0.00210
In6 0.00063 0.00046 -0.00122
In7 -0.00006 0.00078 -0.00145
In8 0.00016 -0.00024 0.00026
In9 0.00117 -0.00127 0.00175
In10 0.01749 0.00387 0.01223
In11 0.00082 0.00058 0.00020
In12 -0.00051 0.00009 0.00116
In13 -0.00046 0.00036 0.00185
In14 0.00064 -0.00046 -0.00078
In15 -0.00028 -0.00034 -0.00184
In16 0.00027 0.00043 0.00044

Si5 moved by -0.01500 0.00001 -0.00006; energy -245367.731706
Si1 -0.00394 -0.00272 -0.00085
Si2 0.00006 0.00003 0.00075
Si3 0.00010 -0.00005 0.00106
Si4 0.00405 0.00152 0.00117
Si5 0.17709 -0.00857 -0.01428
Si6 -0.00092 -0.00002 0.00214
Si7 0.00076 -0.00067 0.00043
Si8 -0.00042 0.00041 0.00024
Si9 0.00022 -0.00004 0.00084
Si10 0.00105 -0.00002 0.00014
Si11 0.00004 -0.00037 0.00090
Si12 -0.00005 -0.00046 -0.00027
Si13 0.00133 0.00200 0.00673
Si14 -0.00033 0.00008 -0.00043
Si15 0.00015 -0.00061 0.00090
Si16 -0.03354 -0.00793 -0.01378
Si17 -0.01537 -0.00242 -0.00074
Si18 -0.00081 -0.00033 -0.00261
Si19 0.00039 -0.00011 0.00063
Si20 -0.00091 -0.00027 -0.00020
Si21 0.00013 0.00017 0.00128
Si22 0.00022 -0.00094 0.00015
Si23 -0.00087 0.00041 -0.00047
Si24 -0.00027 -0.00048 -0.00081
Ni1 -0.00255 -0.00916 -0.00010
Ni2 0.00038 0.00021 0.00163
Ni3 -0.00052 0.00070 -0.00101
Ni4 -0.00074 0.00041 0.00145
Ni5 -0.00076 -0.00068 -0.00033
Ni6 -0.04188 0.03296 -0.00169
Ni7 -0.00109 0.00056 0.00087
Ni8 0.00086 -0.00213 -0.00047
Ni9 0.00012 0.00003 -0.00071
Ni10 -0.00070 -0.00073 -0.00096
Ni11 0.00044 -0.00048 0.00107
Ni12 -0.00064 0.00029 -0.00062
Ni13 -0.05158 -0.01786 0.02167
Ni14 -0.00013 -0.00031 -0.00051
Ni15 -0.00033 0.00223 -0.00009
Ni16 -0.00034 0.00046 -0.00020
Ni17 0.00218 0.00109 -0.00149
Ni18 -0.01268 0.01084 -0.00110
Ni19 -0.00067 0.00029 -0.00120
Ni20 -0.00065 -0.00071 -0.00218
Ni21 -0.00035 0.00034 -0.00066
Ni22 -0.00041 -0.00061 -0.00061
Ni23 0.00028 -0.00006 -0.00015
Ni24 -0.00023 0.00046 -0.00119
In1 -0.00090 0.00209 0.01798
In2 0.00229 0.00247 0.00118
In3 0.00021 -0.00029 0.00083
In4 -0.00040 0.00016 0.00091
In5 -0.00021 0.00072 0.00204
In6 0.00058 0.00036 -0.00124
In7 0.00006 0.00087 -0.00157
In8 0.00026 -0.00010 0.00022
In9 -0.00087 0.00152 -0.00209
In10 -0.01755 -0.00509 -0.01369
In11 0.00065 0.00056 0.00021
In12 -0.00050 0.00012 0.00127
In13 -0.00042 0.00030 0.00194
In14 0.00069 -0.00052 -0.00080
In15 -0.00032 -0.00038 -0.00180
In16 0.00027 0.00049 0.00024

Si5 moved by -0.00337 0.01462 -0.00001; energy -245367.731696
Si1 0.00158 0.00427 -0.00081
Si2 0.00024 0.00017 0.00046
Si3 -0.00022 -0.00041 0.00106
Si4 0.00014 0.03335 -0.01313
Si5 0.04764 -0.16837 -0.01501
Si6 0.00026 0.00169 -0.00267
Si7 0.00087 -0.00077 0.00047
Si8 0.00020 0.00110 0.00024
Si9 0.00031 -0.00029 0.00101
Si10 0.00107 -0.00002 0.00016
Si11 0.00007 -0.00028 0.00086
Si12 0.00022 -0.00020 -0.00029
Si13 -0.00146 -0.00153 0.00668
Si14 -0.00025 0.00032 -0.00021
Si15 0.00026 -0.00049 0.00089
Si16 -0.00015 -0.00430 0.00131
Si17 -0.00136 0.01518 -0.00067
Si18 0.00067 0.00123 0.00219
Si19 0.00029 -0.00002 0.00067
Si20 -0.00049 0.00022 -0.00024
Si21 -0.00027 0.00016 0.00104
Si22 0.00022 -0.00093 0.00019
Si23 -0.00090 0.00040 -0.00043
Si24 -0.00032 -0.00059 -0.00072
Ni1 0.00555 0.05282 0.02048
Ni2 0.00006 -0.00023 0.00161
Ni3 -0.00193 0.00015 0.00021
Ni4 0.00054 0.00085 -0.00006
Ni5 -0.00023 -0.00213 -0.00148
Ni6 -0.04168 0.03332 -0.00165
Ni7 -0.00106 0.00067 0.00090
Ni8 0.00037 -0.00147 -0.00184
Ni9 0.00009 0.00000 -0.00071
Ni10 -0.00034 -0.00028 -0.00094
Ni11 0.00043 -0.00050 0.00105
Ni12 -0.00070 0.00035 -0.00056
Ni13 0.00844 0.00458 0.00044
Ni14 0.00099 0.00113 -0.00050
Ni15 -0.00049 0.00071 -0.00132
Ni16 -0.00026 0.00184 0.00134
Ni17 0.00068 0.00124 -0.00028
Ni18 -0.01395 0.00921 -0.00110
Ni19 -0.00060 0.00034 -0.00124
Ni20 0.00016 -0.00097 -0.00077
Ni21 -0.00022 0.00048 -0.00066
Ni22 -0.00052 -0.00075 -0.00063
Ni23 0.00024 -0.00010 -0.00014
Ni24 -0.00014 0.00039 -0.00126
In1 -0.00253 0.00025 0.01803
In2 0.00057 0.01830 -0.01321
In3 0.00024 -0.00034 0.00084
In4 -0.00042 0.00020 0.00090
In5 -0.00026 0.00081 0.00205
In6 0.00059 0.00036 -0.00128
In7 0.00003 0.00078 -0.00151
In8 0.00021 -0.00020 0.00023
In9 -0.00146 0.00084 -0.00204
In10 -0.00143 -0.00327 0.00117
In11 0.00074 0.00057 0.00019
In12 -0.00054 0.00014 0.00122
In13 -0.00037 0.00036 0.00186
In14 0.00066 -0.00050 -0.00078
In15 -0.00030 -0.00031 -0.00181
In16 0.00025 0.00041 0.00020

Si5 moved by 0.00337 -0.01462 0.00001; energy -245367.731687
Si1 -0.00073 -0.00499 0.00092
Si2 -0.00015 0.00018 0.00109
Si3 0.00028 -0.00025 0.00026
Si4 -0.00132 -0.03398 0.01265
Si5 -0.05081 0.16650 0.01247
Si6 -0.00003 -0.00078 0.00292
Si7 0.00079 -0.00069 0.00042
Si8 -0.00073 0.00065 -0.00047
Si9 0.00020 -0.00005 0.00060
Si10 0.00110 -0.00006 0.00006
Si11 0.00014 -0.00037 0.00088
Si12 -0.00015 -0.00038 -0.00023
Si13 0.00274 0.00084 -0.00645
Si14 -0.00051 0.00029 -0.00010
Si15 0.00029 -0.00071 0.00107
Si16 -0.00055 0.00505 -0.00265
Si17 -0.00048 -0.01421 0.00084
Si18 0.00024 -0.00102 -0.00182
Si19 0.00041 -0.00008 0.00061
Si20 -0.00112 -0.00011 0.00105
Si21 0.00015 0.00010 0.00107
Si22 0.00028 -0.00106 0.00012
Si23 -0.00084 0.00034 -0.00053
Si24 -0.00022 -0.00051 -0.00084
Ni1 -0.00438 -0.04992 -0.01878
Ni2 0.00083 -0.00018 0.00043
Ni3 0.00123 0.00042 -0.00254
Ni4 0.00053 -0.00021 0.00152
Ni5 0.00057 0.00197 -0.00011
Ni6 0.04317 -0.03439 0.00292
Ni7 -0.00108 0.00058 0.00122
Ni8 0.00075 -0.00227 0.00010
Ni9 0.00019 0.00000 -0.00036
Ni10 -0.00051 -0.00087 -0.00108
Ni11 0.00034 -0.00038 0.00098
Ni12 -0.00066 0.00029 -0.00078
Ni13 -0.00852 -0.00472 0.00070
Ni14 0.00036 -0.00075 0.00104
Ni15 0.00038 0.00066 -0.00163
Ni16 0.00053 -0.00061 -0.00017
Ni17 -0.00009 -0.00084 -0.00127
Ni18 0.01166 -0.00875 0.00295
Ni19 -0.00073 0.00029 -0.00071
Ni20 -0.00055 -0.00051 -0.00170
Ni21 -0.00026 0.00029 -0.00066
Ni22 -0.00073 -0.00036 -0.00121
Ni23 0.00042 -0.00009 0.00036
Ni24 -0.00029 0.00044 -0.00137
In1 0.00364 -0.00141 -0.01788
In2 -0.00036 -0.01740 0.01182
In3 0.00018 -0.00033 0.00072
In4 -0.00042 0.00023 0.00090
In5 -0.00016 0.00071 0.00209
In6 0.00062 0.00046 -0.00118
In7 -0.00004 0.00087 -0.00151
In8 0.00021 -0.00014 0.00024
In9 0.00177 -0.00057 0.00170
In10 0.00206 0.00225 -0.00188
In11 0.00073 0.00058 0.00023
In12 -0.00047 0.00006 0.00122
In13 -0.00052 0.00029 0.00192
In14 0.00067 -0.00048 -0.00080
In15 -0.00030 -0.00042 -0.00183
In16 0.00028 0.00051 0.00048

Si5 moved by -0.00113 -0.00077 0.01494; energy -245367.732208
Si1 0.00072 -0.00145 0.00374
Si2 0.00057 0.00013 0.00056
Si3 -0.00149 0.00093 0.00260
Si4 -0.00145 -0.01838 0.00737
Si5 0.02599 -0.00295 -0.10555
Si6 -0.00198 -0.00283 0.00274
Si7 0.00051 -0.00079 0.00011
Si8 0.00014 0.00049 0.00111
Si9 -0.00030 0.00011 0.00129
Si10 0.00102 0.00003 0.00016
Si11 0.00002 -0.00035 0.00088
Si12 -0.00016 -0.00026 -0.00023
Si13 -0.00497 0.00427 0.01903
Si14 -0.00023 -0.00023 -0.00038
Si15 0.00087 -0.00114 0.00209
Si16 0.01384 0.00516 0.00570
Si17 -0.00131 -0.00118 -0.00195
Si18 0.00300 0.00273 0.00217
Si19 0.00036 0.00023 0.00030
Si20 -0.00161 0.00065 0.00089
Si21 -0.00038 0.00059 0.00152
Si22 0.00040 -0.00110 0.00022
Si23 -0.00086 0.00043 -0.00049
Si24 0.00009 -0.00078 -0.00112
Ni1 0.00287 0.01634 0.00870
Ni2 0.00110 -0.00073 -0.00285
Ni3 -0.00132 -0.00043 -0.00233
Ni4 -0.00209 -0.00193 0.00414
Ni5 0.00001 -0.00054 -0.00473
Ni6 -0.00533 0.00405 -0.00045
Ni7 -0.00099 0.00053 0.00140
Ni8 0.00151 -0.00218 -0.00002
Ni9 0.00017 -0.00001 -0.00062
Ni10 -0.00034 -0.00069 -0.00075
Ni11 0.00042 -0.00045 0.00115
Ni12 -0.00067 0.00027 -0.00086
Ni13 -0.02427 -0.00969 0.01218
Ni14 0.00018 0.00041 0.00192
Ni15 0.00052 0.00201 -0.00237
Ni16 0.00159 0.00347 0.00384
Ni17 0.00092 0.00042 -0.00486
Ni18 -0.00394 0.00272 -0.00031
Ni19 -0.00040 0.00013 -0.00105
Ni20 0.00013 -0.00151 -0.00054
Ni21 -0.00051 0.00060 -0.00053
Ni22 -0.00057 -0.00062 -0.00061
Ni23 0.00079 -0.00042 -0.00064
Ni24 -0.00020 0.00039 -0.00146
In1 -0.01376 0.01098 0.03549
In2 -0.00206 -0.01308 0.00596
In3 0.00020 -0.00023 0.00099
In4 -0.00049 0.00013 0.00085
In5 -0.00015 0.00067 0.00218
In6 0.00070 0.00037 -0.00116
In7 -0.00005 0.00080 -0.00169
In8 0.00023 -0.00025 0.00028
In9 0.00149 -0.00089 0.00056
In10 0.01091 0.00432 0.00422
In11 0.00070 0.00060 0.00041
In12 -0.00052 0.00013 0.00108
In13 -0.00038 0.00033 0.00206
In14 0.00082 -0.00052 -0.00078
In15 -0.00033 -0.00036 -0.00192
In16 0.00029 0.00056 0.00034

Si5 moved by 0.00113 0.00077 -0.01494; energy -245367.732170
Si1 0.00000 0.00064 -0.00375
Si2 -0.00049 0.00022 0.00098
Si3 0.00155 -0.00158 -0.00126
Si4 0.00056 0.01871 -0.00888
Si5 -0.02644 0.00313 0.10686
Si6 0.00225 0.00378 -0.00254
Si7 0.00115 -0.00067 0.00078
Si8 -0.00063 0.00122 -0.00125
Si9 0.00080 -0.00044 0.00032
Si10 0.00115 -0.00010 0.00006
Si11 0.00019 -0.00029 0.00086
Si12 0.00022 -0.00032 -0.00027
Si13 0.00580 -0.00453 -0.01792
Si14 -0.00052 0.00083 0.00007
Si15 -0.00034 -0.00006 -0.00011
Si16 -0.01397 -0.00426 -0.00709
Si17 -0.00061 0.00214 0.00215
Si18 -0.00216 -0.00255 -0.00189
Si19 0.00034 -0.00033 0.00098
Si20 0.00001 -0.00055 -0.00006
Si21 0.00026 -0.00032 0.00058
Si22 0.00010 -0.00089 0.00008
Si23 -0.00088 0.00031 -0.00046
Si24 -0.00062 -0.00032 -0.00041
Ni1 -0.00224 -0.01618 -0.00880
Ni2 -0.00021 0.00032 0.00490
Ni3 0.00061 0.00095 0.00002
Ni4 0.00310 0.00252 -0.00271
Ni5 0.00032 0.00038 0.00313
Ni6 0.00353 -0.00296 0.00166
Ni7 -0.00115 0.00071 0.00071
Ni8 -0.00039 -0.00157 -0.00173
Ni9 0.00009 0.00002 -0.00045
Ni10 -0.00050 -0.00048 -0.00127
Ni11 0.00035 -0.00043 0.00088
Ni12 -0.00070 0.00038 -0.00049
Ni13 0.02300 0.00888 -0.01079
Ni14 0.00118 -0.00002 -0.00139
Ni15 -0.00058 -0.00063 -0.00054
Ni16 -0.00130 -0.00221 -0.00266
Ni17 -0.00031 -0.00003 0.00324
Ni18 0.00315 -0.00319 0.00196
Ni19 -0.00093 0.00050 -0.00091
Ni20 -0.00052 0.00003 -0.00195
Ni21 0.00002 0.00017 -0.00080
Ni22 -0.00068 -0.00050 -0.00120
Ni23 -0.00014 0.00025 0.00083
Ni24 -0.00023 0.00044 -0.00118
In1 0.01585 -0.01304 -0.03744
In2 0.00224 0.01382 -0.00685
In3 0.00022 -0.00044 0.00057
In4 -0.00036 0.00030 0.00096
In5 -0.00027 0.00085 0.00197
In6 0.00051 0.00045 -0.00130
In7 0.00005 0.00084 -0.00134
In8 0.00019 -0.00009 0.00018
In9 -0.00119 0.00114 -0.00090
In10 -0.01066 -0.00543 -0.00506
In11 0.00077 0.00055 0.00000
In12 -0.00050 0.00007 0.00135
In13 -0.00050 0.00032 0.00174
In14 0.00051 -0.00047 -0.00080
In15 -0.00027 -0.00036 -0.00173
In16 0.00024 0.00036 0.00033

Si6 moved by 0.01500 -0.00001 0.00006; energy -245367.731688
Si1 0.00034 -0.00028 0.00006
Si2 0.00429 0.00246 0.00133
Si3 -0.00455 -0.00143 -0.00126
Si4 -0.00058 0.00023 -0.00109
Si5 0.00061 0.00019 -0.00227
Si6 -0.17931 0.01173 0.01458
Si7 0.00093 -0.00016 0.00009
Si8 -0.00027 0.00084 -0.00008
Si9 0.00027 -0.00013 0.00073
Si10 0.00140 -0.00037 0.00015
Si11 0.00014 -0.00001 0.00086
Si12 0.00014 -0.00028 -0.00029
Si13 0.00065 -0.00014 0.00042
Si14 -0.00060 -0.00229 -0.00766
Si15 0.03459 0.00823 0.01479
Si16 -0.00009 0.00050 -0.00048
Si17 0.00042 0.00091 0.00279
Si18 0.01483 0.00324 0.00107
Si19 0.00041 0.00028 0.00119
Si20 -0.00089 0.00014 0.00041
Si21 0.00001 0.00009 0.00101
Si22 -0.00002 -0.00081 -0.00040
Si23 -0.00106 0.00008 -0.00048
Si24 -0.00030 -0.00050 -0.00081
Ni1 0.00033 -0.00051 -0.00082
Ni2 0.00342 0.00872 0.00100
Ni3 -0.00026 0.00027 -0.00108
Ni4 0.00074 0.00047 0.00072
Ni5 0.04220 -0.03343 0.00209
Ni6 0.00029 0.00089 0.00003
Ni7 -0.00150 0.00077 0.00077
Ni8 0.00045 -0.00188 -0.00072
Ni9 0.00012 -0.00040 -0.00071
Ni10 0.00072 -0.00069 -0.00189
Ni11 0.00042 -0.00055 0.00089
Ni12 -0.00067 0.00040 -0.00081
Ni13 0.00067 0.00029 0.00160
Ni14 0.04982 0.01705 -0.01993
Ni15 0.00011 0.00075 -0.00143
Ni16 -0.00009 0.00066 0.00036
Ni17 0.01389 -0.01227 0.00082
Ni18 -0.00230 -0.00097 0.00138
Ni19 -0.00028 0.00013 0.00006
Ni20 -0.00011 -0.00066 -0.00094
Ni21 0.00058 -0.00125 -0.00186
Ni22 -0.00038 -0.00037 -0.00016
Ni23 0.00028 -0.00012 -0.00003
Ni24 -0.00019 0.00040 -0.00118
In1 -0.00159 -0.00287 -0.00147
In2 0.00151 -0.00260 -0.01874
In3 0.00019 -0.00031 0.00075
In4 -0.00044 0.00023 0.00082
In5 -0.00026 0.00078 0.00209
In6 0.00054 0.00040 -0.00125
In7 0.00008 0.00091 -0.00143
In8 0.00027 -0.00019 0.00027
In9 0.01836 0.00469 0.01345
In10 0.00132 -0.00192 0.00154
In11 0.00075 0.00060 0.00022
In12 -0.00050 0.00014 0.00123
In13 -0.00045 0.00033 0.00183
In14 0.00070 -0.00047 -0.00070
In15 -0.00035 -0.00035 -0.00179
In16 0.00024 0.00045 0.00034

Si6 moved by -0.01500 0.00001 -0.00006; energy -245367.731622
Si1 0.00039 -0.00053 -0.00006
Si2 -0.00416 -0.00197 0.00010
Si3 0.00458 0.00050 0.00266
Si4 -0.00038 0.00073 -0.00040
Si5 -0.00146 -0.00056 0.00175
Si6 0.17878 -0.01331 -0.01217
Si7 0.00075 -0.00131 0.00079
Si8 -0.00026 0.00090 -0.00014
Si9 0.00024 -0.00021 0.00089
Si10 0.00076 0.00030 0.00007
Si11 0.00008 -0.00064 0.00088
Si12 -0.00008 -0.00029 -0.00023
Si13 0.00060 -0.00049 -0.00021
Si14 -0.00023 0.00292 0.00732
Si15 -0.03566 -0.01005 -0.01392
Si16 -0.00036 0.00037 -0.00079
Si17 -0.00230 0.00005 -0.00256
Si18 -0.01397 -0.00297 -0.00069
Si19 0.00030 -0.00038 0.00010
Si20 -0.00072 -0.00003 0.00041
Si21 -0.00012 0.00017 0.00109
Si22 0.00051 -0.00118 0.00069
Si23 -0.00067 0.00065 -0.00049
Si24 -0.00024 -0.00060 -0.00074
Ni1 0.00016 0.00028 0.00078
Ni2 -0.00242 -0.00887 0.00118
Ni3 -0.00043 0.00029 -0.00128
Ni4 0.00029 0.00014 0.00075
Ni5 -0.04422 0.03565 -0.00379
Ni6 -0.00157 -0.00021 0.00111
Ni7 -0.00064 0.00048 0.00134
Ni8 0.00067 -0.00186 -0.00102
Ni9 0.00016 0.00038 -0.00038
Ni10 -0.00156 -0.00046 -0.00010
Ni11 0.00035 -0.00032 0.00114
Ni12 -0.00071 0.00026 -0.00053
Ni13 -0.00101 -0.00065 -0.00030
Ni14 -0.04565 -0.01530 0.01880
Ni15 -0.00020 0.00061 -0.00153
Ni16 0.00036 0.00058 0.00084
Ni17 -0.01219 0.01150 -0.00248
Ni18 0.00130 0.00066 0.00045
Ni19 -0.00106 0.00051 -0.00201
Ni20 -0.00029 -0.00082 -0.00153
Ni21 -0.00104 0.00201 0.00050
Ni22 -0.00086 -0.00069 -0.00166
Ni23 0.00038 -0.00007 0.00024
Ni24 -0.00025 0.00043 -0.00146
In1 0.00276 0.00177 0.00166
In2 -0.00120 0.00295 0.01811
In3 0.00023 -0.00036 0.00080
In4 -0.00041 0.00020 0.00099
In5 -0.00016 0.00074 0.00205
In6 0.00067 0.00043 -0.00121
In7 -0.00009 0.00073 -0.00160
In8 0.00016 -0.00015 0.00021
In9 -0.01751 -0.00429 -0.01308
In10 -0.00084 0.00085 -0.00230
In11 0.00072 0.00055 0.00019
In12 -0.00052 0.00007 0.00120
In13 -0.00044 0.00033 0.00196
In14 0.00063 -0.00051 -0.00088
In15 -0.00025 -0.00038 -0.00185
In16 0.00030 0.00047 0.00033

Si6 moved by -0.00337 0.01462 -0.00001; energy -245367.731695
Si1 0.00055 -0.00042 -0.00033
Si2 0.00114 0.00472 0.00003
Si3 0.00093 0.03435 -0.01300
Si4 -0.00065 0.00034 -0.00042
Si5 -0.00020 0.00105 -0.00291
Si6 0.05367 -0.16574 -0.01314
Si7 0.00141 -0.00053 0.00082
Si8 -0.00024 0.00085 -0.00018
Si9 0.00025 -0.00016 0.00088
Si10 0.00144 -0.00024 0.00064
Si11 0.00029 -0.00015 0.00074
Si12 0.00003 -0.00030 -0.00023
Si13 0.00076 -0.00023 0.00005
Si14 -0.00288 -0.00051 0.00728
Si15 0.00070 -0.00532 0.00312
Si16 -0.00027 0.00051 -0.00081
Si17 -0.00089 0.00154 0.00211
Si18 0.00022 0.01480 -0.00053
Si19 0.00062 0.00005 0.00010
Si20 -0.00090 0.00007 0.00043
Si21 -0.00007 0.00017 0.00108
Si22 -0.00018 -0.00079 0.00016
Si23 -0.00120 0.00020 -0.00049
Si24 -0.00028 -0.00051 -0.00078
Ni1 -0.00014 -0.00019 0.00068
Ni2 0.00487 0.04710 0.01862
Ni3 -0.00043 0.00034 -0.00130
Ni4 0.00060 0.00062 0.00077
Ni5 -0.04456 0.03520 -0.00370
Ni6 -0.00110 -0.00160 -0.00002
Ni7 -0.00125 0.00088 0.00024
Ni8 0.00057 -0.00187 -0.00107
Ni9 -0.00169 0.00009 0.00076
Ni10 -0.00058 -0.00012 -0.00190
Ni11 0.00053 -0.00043 0.00109
Ni12 -0.00061 0.00049 -0.00061
Ni13 0.00015 0.00065 -0.00022
Ni14 0.00893 0.00496 0.00036
Ni15 0.00003 0.00084 -0.00145
Ni16 0.00021 0.00037 0.00083
Ni17 -0.01354 0.00987 -0.00240
Ni18 -0.00008 0.00093 0.00139
Ni19 -0.00037 -0.00005 -0.00064
Ni20 -0.00018 -0.00073 -0.00147
Ni21 -0.00052 0.00005 -0.00054
Ni22 -0.00103 0.00069 -0.00004
Ni23 0.00044 -0.00013 0.00012
Ni24 -0.00030 0.00057 -0.00160
In1 0.00102 0.01701 -0.01213
In2 -0.00304 0.00102 0.01812
In3 0.00021 -0.00034 0.00085
In4 -0.00047 0.00020 0.00091
In5 -0.00018 0.00072 0.00212
In6 0.00061 0.00039 -0.00120
In7 0.00001 0.00083 -0.00157
In8 0.00022 -0.00019 0.00019
In9 -0.00162 -0.00273 0.00141
In10 -0.00145 0.00021 -0.00230
In11 0.00075 0.00056 0.00018
In12 -0.00050 0.00010 0.00125
In13 -0.00047 0.00036 0.00195
In14 0.00066 -0.00047 -0.00078
In15 -0.00022 -0.00037 -0.00185
In16 0.00028 0.00041 0.00033

Si6 moved by 0.00337 -0.01462 0.00001; energy -245367.731686
Si1 0.00017 -0.00037 0.00032
Si2 -0.00118 -0.00444 0.00140
Si3 -0.00064 -0.03341 0.01330
Si4 -0.00030 0.00063 -0.00107
Si5 -0.00065 -0.00146 0.00245
Si6 -0.05122 0.16796 0.01546
Si7 0.00026 -0.00095 0.00006
Si8 -0.00029 0.00089 -0.00005
Si9 0.00027 -0.00018 0.00074
Si10 0.00072 0.00017 -0.00042
Si11 -0.00007 -0.00050 0.00100
Si12 0.00003 -0.00028 -0.00029
Si13 0.00050 -0.00040 0.00016
Si14 0.00210 0.00119 -0.00762
Si15 0.00011 0.00423 -0.00108
Si16 -0.00019 0.00035 -0.00045
Si17 -0.00103 -0.00058 -0.00193
Si18 0.00060 -0.01459 0.00091
Si19 0.00008 -0.00014 0.00119
Si20 -0.00071 0.00003 0.00040
Si21 -0.00004 0.00010 0.00103
Si22 0.00068 -0.00119 0.00013
Si23 -0.00054 0.00053 -0.00047
Si24 -0.00026 -0.00059 -0.00077
Ni1 0.00063 -0.00004 -0.00071
Ni2 -0.00466 -0.05050 -0.01824
Ni3 -0.00027 0.00022 -0.00106
Ni4 0.00043 -0.00001 0.00070
Ni5 0.04206 -0.03357 0.00201
Ni6 -0.00021 0.00231 0.00120
Ni7 -0.00089 0.00036 0.00188
Ni8 0.00055 -0.00187 -0.00067
Ni9 0.00197 -0.00011 -0.00188
Ni10 -0.00030 -0.00107 -0.00010
Ni11 0.00024 -0.00044 0.00095
Ni12 -0.00077 0.00016 -0.00072
Ni13 -0.00046 -0.00099 0.00152
Ni14 -0.00780 -0.00477 0.00035
Ni15 -0.00011 0.00052 -0.00151
Ni16 0.00006 0.00087 0.00037
Ni17 0.01553 -0.01030 0.00074
Ni18 -0.00088 -0.00126 0.00039
Ni19 -0.00098 0.00069 -0.00132
Ni20 -0.00021 -0.00076 -0.00100
Ni21 0.00006 0.00070 -0.00080
Ni22 -0.00022 -0.00181 -0.00176
Ni23 0.00022 -0.00006 0.00009
Ni24 -0.00014 0.00027 -0.00105
In1 0.00010 -0.01882 0.01304
In2 0.00327 -0.00076 -0.01875
In3 0.00021 -0.00034 0.00071
In4 -0.00037 0.00023 0.00090
In5 -0.00024 0.00080 0.00203
In6 0.00060 0.00044 -0.00126
In7 -0.00002 0.00081 -0.00147
In8 0.00020 -0.00015 0.00028
In9 0.00175 0.00292 -0.00180
In10 0.00191 -0.00131 0.00154
In11 0.00072 0.00059 0.00023
In12 -0.00051 0.00010 0.00119
In13 -0.00042 0.00030 0.00184
In14 0.00068 -0.00051 -0.00080
In15 -0.00038 -0.00035 -0.00180
In16 0.00025 0.00050 0.00035

Si6 moved by -0.00113 -0.00077 0.01494; energy -245367.732152
Si1 0.00082 -0.00051 -0.00008
Si2 0.00037 -0.00072 0.00433
Si3 -0.00098 -0.01886 0.00901
Si4 -0.00196 0.00171 0.00128
Si5 -0.00254 -0.00363 0.00243
Si6 0.02653 -0.00363 -0.10740
Si7 0.00109 -0.00104 0.00136
Si8 -0.00053 0.00070 -0.00051
Si9 0.00016 0.00000 0.00092
Si10 0.00090 0.00003 0.00085
Si11 0.00010 -0.00018 0.00059
Si12 0.00007 -0.00036 -0.00030
Si13 0.00076 -0.00080 0.00004
Si14 -0.00667 0.00526 0.01871
Si15 0.01458 0.00434 0.00741
Si16 0.00039 -0.00015 0.00048
Si17 0.00179 0.00311 0.00229
Si18 0.00000 -0.00164 -0.00205
Si19 -0.00045 0.00057 0.00151
Si20 -0.00084 0.00029 -0.00003
Si21 0.00002 0.00008 0.00108
Si22 0.00024 -0.00102 0.00075
Si23 -0.00069 0.00015 -0.00085
Si24 -0.00028 -0.00053 -0.00087
Ni1 0.00091 -0.00063 -0.00397
Ni2 0.00286 0.01452 0.00911
Ni3 -0.00031 0.00022 -0.00125
Ni4 0.00045 0.00033 0.00092
Ni5 -0.00389 0.00320 -0.00167
Ni6 -0.00070 -0.00015 -0.00348
Ni7 -0.00025 0.00054 0.00208
Ni8 0.00063 -0.00199 -0.00031
Ni9 -0.00104 -0.00035 -0.00155
Ni10 -0.00260 -0.00271 0.00256
Ni11 0.00023 -0.00056 0.00107
Ni12 -0.00108 0.00058 -0.00112
Ni13 -0.00074 0.00020 0.00237
Ni14 -0.02106 -0.00847 0.01132
Ni15 -0.00023 0.00081 -0.00144
Ni16 0.00022 0.00061 0.00082
Ni17 -0.00390 0.00370 -0.00205
Ni18 0.00008 0.00005 -0.00326
Ni19 -0.00058 -0.00038 -0.00031
Ni20 0.00004 -0.00091 -0.00137
Ni21 0.00009 0.00176 -0.00147
Ni22 0.00090 0.00204 0.00223
Ni23 0.00043 -0.00011 -0.00001
Ni24 0.00005 0.00025 -0.00191
In1 -0.00163 -0.01429 0.00668
In2 -0.01566 0.01282 0.03786
In3 0.00009 -0.00034 0.00082
In4 -0.00043 0.00018 0.00093
In5 -0.00027 0.00069 0.00201
In6 0.00068 0.00037 -0.00123
In7 0.00003 0.00074 -0.00180
In8 0.00028 -0.00024 0.00028
In9 0.01129 0.00502 0.00456
In10 0.00165 -0.00148 0.00073
In11 0.00074 0.00063 0.00019
In12 -0.00041 0.00005 0.00120
In13 -0.00043 0.00037 0.00185
In14 0.00065 -0.00046 -0.00075
In15 -0.00019 -0.00027 -0.00198
In16 0.00025 0.00050 0.00039

Si6 moved by 0.00113 0.00077 -0.01494; energy -245367.732222
Si1 -0.00009 -0.00028 0.00008
Si2 -0.00027 0.00110 -0.00278
Si3 0.00098 0.01887 -0.00767
Si4 0.00101 -0.00075 -0.00278
Si5 0.00165 0.00319 -0.00284
Si6 -0.02672 0.00396 0.10588
Si7 0.00051 -0.00039 -0.00055
Si8 0.00000 0.00104 0.00028
Si9 0.00035 -0.00033 0.00069
Si10 0.00127 -0.00011 -0.00062
Si11 0.00010 -0.00046 0.00113
Si12 -0.00001 -0.00022 -0.00023
Si13 0.00049 0.00018 0.00016
Si14 0.00640 -0.00508 -0.01996
Si15 -0.01438 -0.00558 -0.00531
Si16 -0.00084 0.00101 -0.00176
Si17 -0.00365 -0.00212 -0.00203
Si18 0.00090 0.00186 0.00238
Si19 0.00115 -0.00066 -0.00023
Si20 -0.00077 -0.00018 0.00085
Si21 -0.00013 0.00018 0.00101
Si22 0.00027 -0.00097 -0.00045
Si23 -0.00104 0.00059 -0.00012
Si24 -0.00026 -0.00057 -0.00067
Ni1 -0.00043 0.00041 0.00393
Ni2 -0.00212 -0.01533 -0.00704
Ni3 -0.00038 0.00033 -0.00111
Ni4 0.00056 0.00029 0.00054
Ni5 0.00475 -0.00375 0.00007
Ni6 -0.00060 0.00087 0.00468
Ni7 -0.00188 0.00071 0.00003
Ni8 0.00049 -0.00176 -0.00142
Ni9 0.00132 0.00039 0.00043
Ni10 0.00177 0.00156 -0.00453
Ni11 0.00054 -0.00031 0.00096
Ni12 -0.00029 0.00007 -0.00020
Ni13 0.00040 -0.00055 -0.00106
Ni14 0.02336 0.00932 -0.01089
Ni15 0.00015 0.00055 -0.00152
Ni16 0.00005 0.00064 0.00036
Ni17 0.00431 -0.00316 0.00065
Ni18 -0.00106 -0.00037 0.00512
Ni19 -0.00075 0.00100 -0.00163
Ni20 -0.00043 -0.00057 -0.00110
Ni21 -0.00060 -0.00101 0.00010
Ni22 -0.00218 -0.00316 -0.00403
Ni23 0.00023 -0.00008 0.00022
Ni24 -0.00047 0.00057 -0.00071
In1 0.00281 0.01266 -0.00628
In2 0.01490 -0.01164 -0.03637
In3 0.00033 -0.00033 0.00074
In4 -0.00042 0.00025 0.00088
In5 -0.00015 0.00083 0.00213
In6 0.00054 0.00045 -0.00123
In7 -0.00004 0.00090 -0.00124
In8 0.00014 -0.00010 0.00019
In9 -0.01076 -0.00474 -0.00481
In10 -0.00120 0.00041 -0.00150
In11 0.00073 0.00053 0.00023
In12 -0.00060 0.00015 0.00124
In13 -0.00046 0.00028 0.00193
In14 0.00068 -0.00052 -0.00083
In15 -0.00041 -0.00045 -0.00166
In16 0.00028 0.00041 0.00030

Si7 moved by 0.01500 -0.00001 0.00006; energy -245367.731979
Si1 0.00045 -0.00041 -0.00001
Si2 0.01272 -0.00334 -0.00423
Si3 -0.00043 0.00013 0.00435
Si4 -0.00052 0.00053 -0.00072
Si5 -0.00035 -0.00014 -0.00057
Si6 0.00019 0.00105 0.00048
Si7 -0.13542 -0.06987 0.01505
Si8 -0.00022 0.00096 -0.00012
Si9 0.00025 -0.00023 0.00087
Si10 -0.00053 -0.00091 -0.00092
Si11 0.00031 -0.00249 -0.00327
Si12 0.00003 -0.00034 -0.00032
Si13 0.00064 -0.00038 0.00005
Si14 0.00809 0.00213 -0.00040
Si15 -0.00018 0.00018 -0.00218
Si16 -0.00025 0.00048 -0.00059
Si17 -0.00105 0.00042 -0.00005
Si18 0.00052 0.00051 -0.00044
Si19 0.00441 0.00996 0.00018
Si20 -0.00089 0.00011 0.00037
Si21 -0.00004 0.00011 0.00105
Si22 0.01012 -0.00390 -0.00048
Si23 0.00221 0.00317 -0.00024
Si24 -0.00020 -0.00055 -0.00078
Ni1 0.00018 -0.00012 0.00016
Ni2 0.00040 0.00143 0.00025
Ni3 -0.00037 0.00031 -0.00117
Ni4 0.00054 0.00023 0.00078
Ni5 0.00088 -0.00028 -0.00071
Ni6 -0.00069 0.00031 0.00077
Ni7 0.00587 0.01096 -0.01002
Ni8 0.00059 -0.00195 -0.00093
Ni9 -0.00044 0.00694 0.00356
Ni10 0.03626 0.01159 0.01062
Ni11 0.00103 -0.00018 0.00158
Ni12 -0.00046 0.00221 -0.00238
Ni13 -0.00009 -0.00016 0.00051
Ni14 0.00111 -0.00083 0.00003
Ni15 -0.00002 0.00075 -0.00149
Ni16 0.00014 0.00055 0.00065
Ni17 0.00045 0.00033 -0.00047
Ni18 -0.00042 -0.00019 0.00081
Ni19 0.00893 0.01130 0.01262
Ni20 -0.00015 -0.00072 -0.00124
Ni21 0.04313 0.01696 -0.01734
Ni22 0.00109 0.00208 -0.00328
Ni23 0.00028 -0.00005 0.00005
Ni24 -0.00027 -0.00048 -0.00176
In1 0.00073 -0.00048 0.00038
In2 0.00017 0.00026 -0.00036
In3 0.00015 -0.00030 0.00078
In4 -0.00063 0.00007 0.00076
In5 -0.00018 0.00088 0.00204
In6 0.00074 0.00045 -0.00130
In7 -0.00028 0.00086 -0.00197
In8 0.00015 -0.00017 0.00024
In9 0.00026 0.00015 -0.00007
In10 0.00012 -0.00063 -0.00055
In11 0.00100 0.00053 0.00027
In12 -0.00056 0.00008 0.00117
In13 -0.00055 0.00034 0.00186
In14 0.00078 -0.00030 -0.00097
In15 -0.00011 -0.00044 -0.00118
In16 0.00035 0.00049 0.00024

Si7 moved by -0.01500 0.00001 -0.00006; energy -245367.731969
Si1 0.00027 -0.00038 0.00002
Si2 -0.01285 0.00420 0.00629
Si3 0.00045 -0.00079 -0.00304
Si4 -0.00044 0.00044 -0.00077
Si5 -0.00050 -0.00025 0.00006
Si6 0.00003 -0.00016 -0.00018
Si7 0.13744 0.06845 -0.01604
Si8 -0.00031 0.00078 -0.00011
Si9 0.00025 -0.00010 0.00074
Si10 0.00270 0.00085 0.00117
Si11 -0.00012 0.00183 0.00500
Si12 0.00003 -0.00024 -0.00020
Si13 0.00061 -0.00025 0.00017
Si14 -0.00889 -0.00180 0.00029
Si15 0.00077 -0.00140 0.00414
Si16 -0.00021 0.00038 -0.00067
Si17 -0.00085 0.00055 0.00023
Si18 0.00036 -0.00030 0.00078
Si19 -0.00370 -0.01007 0.00108
Si20 -0.00072 -0.00001 0.00046
Si21 -0.00007 0.00015 0.00105
Si22 -0.00966 0.00188 0.00063
Si23 -0.00394 -0.00244 -0.00076
Si24 -0.00034 -0.00056 -0.00077
Ni1 0.00031 -0.00011 -0.00022
Ni2 0.00048 -0.00182 0.00181
Ni3 -0.00032 0.00025 -0.00120
Ni4 0.00049 0.00038 0.00069
Ni5 -0.00053 0.00014 -0.00087
Ni6 -0.00061 0.00039 0.00039
Ni7 -0.00765 -0.00908 0.01153
Ni8 0.00053 -0.00180 -0.00080
Ni9 0.00050 -0.00738 -0.00480
Ni10 -0.03427 -0.01171 -0.01137
Ni11 -0.00024 -0.00068 0.00043
Ni12 -0.00096 -0.00149 0.00097
Ni13 -0.00024 -0.00019 0.00077
Ni14 0.00025 0.00121 0.00056
Ni15 -0.00007 0.00061 -0.00148
Ni16 0.00013 0.00068 0.00055
Ni17 0.00016 0.00006 -0.00114
Ni18 -0.00056 -0.00013 0.00101
Ni19 -0.01035 -0.01115 -0.01497
Ni20 -0.00025 -0.00076 -0.00124
Ni21 -0.04661 -0.01751 0.01755
Ni22 -0.00230 -0.00292 0.00132
Ni23 0.00038 -0.00013 0.00016
Ni24 -0.00016 0.00131 -0.00090
In1 0.00042 -0.00078 -0.00013
In2 0.00003 0.00010 -0.00037
In3 0.00027 -0.00038 0.00077
In4 -0.00022 0.00036 0.00105
In5 -0.00023 0.00063 0.00209
In6 0.00048 0.00037 -0.00116
In7 0.00026 0.00078 -0.00106
In8 0.00027 -0.00017 0.00023
In9 0.00004 0.00011 -0.00023
In10 0.00034 -0.00046 -0.00024
In11 0.00047 0.00062 0.00014
In12 -0.00045 0.00012 0.00126
In13 -0.00034 0.00031 0.00192
In14 0.00054 -0.00068 -0.00060
In15 -0.00049 -0.00030 -0.00247
In16 0.00017 0.00043 0.00044

Si7 moved by -0.00337 0.01462 -0.00001; energy -245367.731992
Si1 0.00034 -0.00040 0.00003
Si2 -0.00667 0.01184 0.00654
Si3 0.00109 -0.00056 0.00409
Si4 -0.00049 0.00044 -0.00079
Si5 -0.00050 -0.00026 -0.00025
Si6 0.00066 0.00065 -0.00018
Si7 -0.03579 -0.14744 -0.02313
Si8 -0.00024 0.00079 -0.00018
Si9 0.00024 -0.00013 0.00086
Si10 -0.00325 0.00948 0.00048
Si11 -0.00192 -0.00043 0.00528
Si12 -0.00002 -0.00024 -0.00017
Si13 0.00056 -0.00026 0.00012
Si14 0.00012 0.00921 0.00095
Si15 0.00084 -0.00084 -0.00261
Si16 -0.00014 0.00046 -0.00065
Si17 -0.00085 0.00053 0.00038
Si18 0.00071 0.00020 0.00084
Si19 0.00876 0.00607 0.00069
Si20 -0.00069 -0.00001 0.00044
Si21 -0.00012 0.00016 0.00106
Si22 0.00009 -0.00254 0.00116
Si23 0.00070 0.00438 -0.00072
Si24 -0.00031 -0.00057 -0.00071
Ni1 0.00030 -0.00019 -0.00014
Ni2 -0.00055 -0.00022 0.00113
Ni3 -0.00031 0.00031 -0.00121
Ni4 0.00047 0.00037 0.00072
Ni5 0.00000 0.00061 -0.00113
Ni6 -0.00066 0.00038 0.00061
Ni7 0.00710 0.01174 -0.01126
Ni8 0.00059 -0.00180 -0.00081
Ni9 0.00577 0.05147 0.01775
Ni10 0.00172 0.00194 0.00113
Ni11 0.00057 -0.00104 0.00007
Ni12 0.00100 0.00074 0.00186
Ni13 -0.00015 -0.00015 0.00072
Ni14 0.00226 0.00035 0.00088
Ni15 -0.00007 0.00065 -0.00146
Ni16 0.00013 0.00064 0.00064
Ni17 0.00043 0.00029 -0.00110
Ni18 -0.00052 -0.00019 0.00080
Ni19 0.00782 0.01128 0.01125
Ni20 -0.00025 -0.00074 -0.00131
Ni21 0.00709 0.00150 -0.00469
Ni22 0.00172 0.02923 -0.00908
Ni23 0.00037 -0.00016 0.00008
Ni24 -0.00055 0.00036 -0.00066
In1 0.00059 -0.00050 0.00025
In2 0.00012 0.00025 -0.00036
In3 0.00028 -0.00042 0.00057
In4 -0.00024 0.00027 0.00103
In5 -0.00014 0.00066 0.00208
In6 0.00048 0.00045 -0.00126
In7 0.00025 0.00135 -0.00216
In8 0.00018 -0.00013 0.00023
In9 0.00027 0.00035 -0.00035
In10 0.00021 -0.00064 -0.00029
In11 0.00053 0.00054 0.00007
In12 -0.00041 0.00007 0.00121
In13 -0.00028 0.00033 0.00194
In14 0.00036 -0.00053 -0.00061
In15 0.00027 -0.00047 -0.00115
In16 0.00016 0.00051 0.00050

Si7 moved by 0.00337 -0.01462 0.00001; energy -245367.731988
Si1 0.00039 -0.00040 -0.00002
Si2 0.00621 -0.01137 -0.00448
Si3 -0.00101 -0.00015 -0.00276
Si4 -0.00047 0.00053 -0.00069
Si5 -0.00035 -0.00013 -0.00026
Si6 -0.00043 0.00025 0.00048
Si7 0.03759 0.14519 0.02235
Si8 -0.00029 0.00095 -0.00004
Si9 0.00027 -0.00020 0.00075
Si10 0.00548 -0.00955 -0.00039
Si11 0.00216 -0.00015 -0.00360
Si12 0.00008 -0.00034 -0.00035
Si13 0.00069 -0.00037 0.00010
Si14 -0.00062 -0.00850 -0.00106
Si15 -0.00030 -0.00033 0.00457
Si16 -0.00032 0.00040 -0.00061
Si17 -0.00105 0.00043 -0.00020
Si18 0.00018 0.00001 -0.00050
Si19 -0.00803 -0.00618 0.00056
Si20 -0.00092 0.00012 0.00039
Si21 0.00001 0.00010 0.00105
Si22 0.00038 0.00056 -0.00083
Si23 -0.00245 -0.00365 -0.00028
Si24 -0.00022 -0.00054 -0.00084
Ni1 0.00020 -0.00003 0.00008
Ni2 0.00144 -0.00020 0.00096
Ni3 -0.00038 0.00024 -0.00116
Ni4 0.00056 0.00025 0.00074
Ni5 0.00034 -0.00076 -0.00044
Ni6 -0.00063 0.00032 0.00055
Ni7 -0.00880 -0.01030 0.01300
Ni8 0.00053 -0.00194 -0.00093
Ni9 -0.00492 -0.04805 -0.01728
Ni10 -0.00284 -0.00322 -0.00325
Ni11 0.00022 0.00019 0.00197
Ni12 -0.00245 -0.00006 -0.00326
Ni13 -0.00019 -0.00020 0.00055
Ni14 -0.00094 0.00003 -0.00032
Ni15 -0.00002 0.00071 -0.00151
Ni16 0.00015 0.00060 0.00056
Ni17 0.00017 0.00008 -0.00051
Ni18 -0.00046 -0.00013 0.00102
Ni19 -0.00977 -0.01122 -0.01391
Ni20 -0.00014 -0.00074 -0.00117
Ni21 -0.00721 -0.00043 0.00322
Ni22 -0.00328 -0.03303 0.00833
Ni23 0.00029 -0.00003 0.00013
Ni24 0.00009 0.00047 -0.00201
In1 0.00055 -0.00077 0.00001
In2 0.00007 0.00011 -0.00037
In3 0.00014 -0.00026 0.00098
In4 -0.00061 0.00016 0.00079
In5 -0.00028 0.00085 0.00206
In6 0.00073 0.00037 -0.00119
In7 -0.00025 0.00029 -0.00088
In8 0.00024 -0.00021 0.00024
In9 0.00003 -0.00009 0.00003
In10 0.00026 -0.00045 -0.00049
In11 0.00093 0.00061 0.00034
In12 -0.00061 0.00013 0.00122
In13 -0.00060 0.00032 0.00184
In14 0.00097 -0.00045 -0.00097
In15 -0.00087 -0.00026 -0.00250
In16 0.00038 0.00041 0.00018

Si7 moved by -0.00113 -0.00077 0.01494; energy -245367.732306
Si1 0.00042 -0.00042 -0.00013
Si2 -0.00607 0.00381 0.00622
Si3 0.00135 0.00130 0.00637
Si4 -0.00055 0.00049 -0.00074
Si5 -0.00041 -0.00017 -0.00056
Si6 -0.00027 0.00068 0.00110
Si7 0.03071 -0.00656 -0.09143
Si8 -0.00037 0.00092 0.00001
Si9 0.00019 -0.00020 0.00065
Si10 0.00068 -0.00051 -0.00243
Si11 -0.00739 0.00628 0.01814
Si12 -0.00003 -0.00025 -0.00010
Si13 0.00072 -0.00038 0.00003
Si14 -0.00210 0.00056 0.00122
Si15 -0.00127 -0.00216 0.00750
Si16 -0.00025 0.00047 -0.00054
Si17 -0.00092 0.00048 -0.00028
Si18 0.00101 -0.00039 0.00099
Si19 -0.00031 -0.00075 -0.00292
Si20 -0.00084 0.00010 0.00059
Si21 -0.00003 0.00014 0.00090
Si22 -0.00039 0.00011 -0.00196
Si23 -0.00111 0.00023 0.00311
Si24 -0.00023 -0.00066 -0.00057
Ni1 0.00024 -0.00016 -0.00030
Ni2 0.00046 -0.00083 0.00252
Ni3 -0.00040 0.00033 -0.00113
Ni4 0.00049 0.00033 0.00074
Ni5 -0.00001 -0.00008 -0.00019
Ni6 -0.00059 0.00035 0.00059
Ni7 -0.01201 -0.01104 0.01320
Ni8 0.00061 -0.00186 -0.00111
Ni9 0.00346 0.01159 0.00465
Ni10 0.00538 0.00246 0.00480
Ni11 0.00008 -0.00116 0.00154
Ni12 0.00050 -0.00091 0.00398
Ni13 -0.00014 -0.00020 0.00070
Ni14 0.00122 0.00036 0.00209
Ni15 -0.00009 0.00069 -0.00143
Ni16 0.00015 0.00062 0.00055
Ni17 0.00087 -0.00030 -0.00094
Ni18 -0.00048 -0.00016 0.00092
Ni19 0.00600 0.01293 0.00962
Ni20 -0.00020 -0.00075 -0.00147
Ni21 -0.01726 -0.00758 0.00705
Ni22 -0.00235 -0.01087 0.00606
Ni23 0.00028 -0.00019 0.00008
Ni24 -0.00016 0.00178 -0.00228
In1 0.00054 -0.00081 0.00020
In2 0.00001 0.00029 -0.00059
In3 0.00039 -0.00052 0.00083
In4 -0.00036 0.00032 0.00126
In5 -0.00036 0.00082 0.00208
In6 0.00066 0.00034 -0.00144
In7 -0.00032 0.00058 -0.00049
In8 0.00042 -0.00014 0.00022
In9 0.00016 0.00019 -0.00012
In10 0.00015 -0.00053 -0.00056
In11 0.00065 0.00058 0.00030
In12 -0.00041 0.00012 0.00120
In13 -0.00044 0.00030 0.00200
In14 0.00016 -0.00043 -0.00044
In15 -0.00024 -0.00005 -0.00058
In16 0.00039 0.00046 0.00069

Si7 moved by 0.00113 0.00077 -0.01494; energy -245367.732272
Si1 0.00031 -0.00037 0.00014
Si2 0.00573 -0.00311 -0.00437
Si3 -0.00126 -0.00194 -0.00497
Si4 -0.00042 0.00048 -0.00075
Si5 -0.00044 -0.00022 0.00005
Si6 0.00050 0.00020 -0.00076
Si7 -0.02871 0.00517 0.09496
Si8 -0.00016 0.00081 -0.00024
Si9 0.00032 -0.00013 0.00096
Si10 0.00151 0.00042 0.00274
Si11 0.00805 -0.00728 -0.01730
Si12 0.00009 -0.00032 -0.00043
Si13 0.00053 -0.00025 0.00019
Si14 0.00145 -0.00007 -0.00135
Si15 0.00180 0.00091 -0.00544
Si16 -0.00021 0.00039 -0.00072
Si17 -0.00097 0.00048 0.00046
Si18 -0.00009 0.00058 -0.00066
Si19 0.00101 0.00065 0.00413
Si20 -0.00077 0.00001 0.00022
Si21 -0.00008 0.00012 0.00120
Si22 0.00089 -0.00213 0.00229
Si23 -0.00064 0.00055 -0.00413
Si24 -0.00031 -0.00044 -0.00099
Ni1 0.00025 -0.00007 0.00024
Ni2 0.00041 0.00041 -0.00042
Ni3 -0.00028 0.00022 -0.00124
Ni4 0.00053 0.00029 0.00073
Ni5 0.00034 -0.00006 -0.00134
Ni6 -0.00070 0.00034 0.00057
Ni7 0.01073 0.01321 -0.01185
Ni8 0.00051 -0.00188 -0.00061
Ni9 -0.00315 -0.01152 -0.00590
Ni10 -0.00618 -0.00359 -0.00687
Ni11 0.00071 0.00030 0.00046
Ni12 -0.00232 0.00189 -0.00627
Ni13 -0.00020 -0.00015 0.00058
Ni14 0.00014 0.00004 -0.00151
Ni15 0.00001 0.00067 -0.00154
Ni16 0.00012 0.00061 0.00065
Ni17 -0.00028 0.00069 -0.00068
Ni18 -0.00050 -0.00016 0.00089
Ni19 -0.00776 -0.01295 -0.01194
Ni20 -0.00019 -0.00073 -0.00099
Ni21 0.01622 0.00813 -0.00841
Ni22 0.00104 0.00939 -0.00786
Ni23 0.00039 0.00001 0.00013
Ni24 -0.00027 -0.00096 -0.00040
In1 0.00060 -0.00046 0.00006
In2 0.00019 0.00007 -0.00013
In3 0.00003 -0.00015 0.00073
In4 -0.00049 0.00010 0.00054
In5 -0.00006 0.00069 0.00206
In6 0.00056 0.00048 -0.00103
In7 0.00033 0.00108 -0.00260
In8 0.00000 -0.00019 0.00025
In9 0.00015 0.00006 -0.00018
In10 0.00031 -0.00055 -0.00022
In11 0.00082 0.00057 0.00010
In12 -0.00060 0.00008 0.00123
In13 -0.00045 0.00036 0.00178
In14 0.00118 -0.00054 -0.00115
In15 -0.00037 -0.00069 -0.00312
In16 0.00014 0.00046 -0.00001

Si8 moved by 0.01500 -0.00001 0.00006; energy -245367.731831
Si1 0.01213 -0.00291 -0.00331
Si2 0.00004 0.00018 0.00076
Si3 0.00004 -0.00031 0.00072
Si4 -0.00103 0.00104 0.00308
Si5 -0.00028 0.00031 0.00017
Si6 0.00012 0.00047 -0.00012
Si7 0.00088 -0.00070 0.00035
Si8 -0.15113 -0.06416 0.01043
Si9 -0.00086 -0.00118 0.00121
Si10 0.00108 -0.00005 0.00019
Si11 0.00018 -0.00034 0.00083
Si12 0.00093 -0.00326 -0.00860
Si13 0.01283 -0.00157 0.00232
Si14 -0.00041 0.00028 -0.00018
Si15 0.00027 -0.00057 0.00104
Si16 -0.00036 0.00115 -0.00415
Si17 -0.00090 0.00100 -0.00056
Si18 0.00040 0.00007 0.00025
Si19 0.00035 -0.00007 0.00056
Si20 0.00311 0.00969 0.00026
Si21 0.01036 -0.00194 0.00247
Si22 0.00022 -0.00100 0.00017
Si23 -0.00079 0.00032 -0.00050
Si24 0.00116 0.00297 -0.00053
Ni1 0.00000 0.00158 -0.00080
Ni2 0.00039 -0.00017 0.00113
Ni3 0.00040 0.00510 0.00183
Ni4 0.03738 0.01328 0.01356
Ni5 0.00014 -0.00014 -0.00074
Ni6 0.00003 0.00024 0.00030
Ni7 -0.00103 0.00061 0.00102
Ni8 0.01138 0.01060 -0.01277
Ni9 0.00014 0.00001 -0.00048
Ni10 -0.00045 -0.00058 -0.00102
Ni11 0.00045 -0.00045 0.00108
Ni12 -0.00063 0.00036 -0.00066
Ni13 0.00044 -0.00114 0.00008
Ni14 0.00075 0.00022 0.00014
Ni15 0.04963 0.01639 -0.01480
Ni16 0.00115 0.00553 -0.00355
Ni17 0.00035 0.00019 -0.00090
Ni18 -0.00028 -0.00008 0.00149
Ni19 -0.00066 0.00027 -0.00099
Ni20 0.01026 0.00692 0.01230
Ni21 -0.00024 0.00042 -0.00067
Ni22 -0.00058 -0.00061 -0.00090
Ni23 0.00009 -0.00038 -0.00079
Ni24 -0.00029 0.00043 -0.00131
In1 0.00065 -0.00057 0.00004
In2 0.00029 0.00033 -0.00016
In3 0.00014 -0.00047 0.00061
In4 -0.00028 0.00037 0.00072
In5 -0.00027 0.00124 0.00079
In6 0.00052 0.00034 -0.00132
In7 -0.00002 0.00081 -0.00155
In8 0.00032 -0.00006 0.00044
In9 0.00008 0.00002 -0.00028
In10 0.00035 -0.00052 -0.00048
In11 0.00059 0.00061 0.00032
In12 -0.00033 0.00013 0.00158
In13 0.00006 0.00008 0.00275
In14 0.00064 -0.00034 -0.00094
In15 -0.00033 -0.00037 -0.00196
In16 0.00045 0.00036 0.00000

Si8 moved by -0.01500 0.00001 -0.00006; energy -245367.731906
Si1 -0.01127 0.00171 0.00293
Si2 0.00004 0.00018 0.00077
Si3 0.00003 -0.00035 0.00060
Si4 0.00012 -0.00008 -0.00456
Si5 -0.00057 -0.00071 -0.00068
Si6 0.00012 0.00042 0.00041
Si7 0.00078 -0.00077 0.00054
Si8 0.15006 0.06569 -0.00875
Si9 0.00140 0.00083 0.00038
Si10 0.00109 -0.00003 0.00004
Si11 0.00003 -0.00030 0.00091
Si12 -0.00082 0.00277 0.00812
Si13 -0.01175 0.00146 -0.00250
Si14 -0.00035 0.00033 -0.00014
Si15 0.00027 -0.00064 0.00091
Si16 -0.00015 -0.00029 0.00290
Si17 -0.00100 -0.00003 0.00075
Si18 0.00049 0.00014 0.00011
Si19 0.00035 -0.00002 0.00072
Si20 -0.00472 -0.00956 0.00058
Si21 -0.01045 0.00219 -0.00019
Si22 0.00028 -0.00099 0.00013
Si23 -0.00095 0.00041 -0.00046
Si24 -0.00170 -0.00407 -0.00102
Ni1 0.00049 -0.00181 0.00073
Ni2 0.00050 -0.00023 0.00092
Ni3 -0.00096 -0.00409 -0.00406
Ni4 -0.03922 -0.01390 -0.01336
Ni5 0.00018 0.00000 -0.00084
Ni6 -0.00134 0.00046 0.00086
Ni7 -0.00111 0.00064 0.00110
Ni8 -0.01056 -0.01500 0.01163
Ni9 0.00013 -0.00001 -0.00058
Ni10 -0.00040 -0.00058 -0.00099
Ni11 0.00033 -0.00043 0.00095
Ni12 -0.00074 0.00029 -0.00069
Ni13 -0.00076 0.00078 0.00116
Ni14 0.00061 0.00016 0.00043
Ni15 -0.04622 -0.01380 0.01040
Ni16 -0.00099 -0.00463 0.00486
Ni17 0.00026 0.00020 -0.00069
Ni18 -0.00071 -0.00024 0.00034
Ni19 -0.00068 0.00036 -0.00097
Ni20 -0.01046 -0.00789 -0.01428
Ni21 -0.00024 0.00035 -0.00065
Ni22 -0.00068 -0.00049 -0.00094
Ni23 0.00055 0.00022 0.00104
Ni24 -0.00014 0.00040 -0.00133
In1 0.00049 -0.00070 0.00021
In2 -0.00009 0.00003 -0.00056
In3 0.00028 -0.00020 0.00095
In4 -0.00057 0.00007 0.00109
In5 -0.00015 0.00028 0.00334
In6 0.00069 0.00048 -0.00115
In7 0.00002 0.00083 -0.00147
In8 0.00009 -0.00028 0.00002
In9 0.00022 0.00023 -0.00005
In10 0.00012 -0.00057 -0.00031
In11 0.00087 0.00054 0.00010
In12 -0.00069 0.00008 0.00087
In13 -0.00094 0.00059 0.00103
In14 0.00070 -0.00065 -0.00064
In15 -0.00027 -0.00036 -0.00168
In16 0.00008 0.00056 0.00067

Si8 moved by -0.00337 0.01462 -0.00001; energy -245367.731898
Si1 -0.00438 0.01031 0.00307
Si2 0.00001 0.00021 0.00075
Si3 0.00004 -0.00031 0.00054
Si4 0.00029 0.00060 0.00288
Si5 -0.00001 0.00001 -0.00066
Si6 0.00009 0.00041 0.00004
Si7 0.00090 -0.00080 0.00053
Si8 -0.02967 -0.15719 -0.01290
Si9 -0.00399 0.00974 -0.00048
Si10 0.00113 0.00003 0.00009
Si11 0.00007 -0.00041 0.00095
Si12 -0.00338 -0.00021 0.00835
Si13 -0.00381 0.01123 -0.00236
Si14 -0.00043 0.00031 -0.00021
Si15 0.00032 -0.00061 0.00093
Si16 0.00047 -0.00006 -0.00443
Si17 -0.00041 0.00072 0.00074
Si18 0.00050 0.00015 0.00049
Si19 0.00033 -0.00003 0.00078
Si20 0.00776 0.00626 0.00077
Si21 -0.00064 -0.00126 0.00062
Si22 0.00018 -0.00110 0.00014
Si23 -0.00100 0.00045 -0.00043
Si24 0.00264 0.00157 -0.00109
Ni1 -0.00077 0.00015 0.00059
Ni2 0.00047 -0.00024 0.00097
Ni3 0.00297 0.04793 0.01044
Ni4 0.00584 0.00260 0.00506
Ni5 0.00012 -0.00004 -0.00065
Ni6 -0.00093 0.00097 0.00079
Ni7 -0.00109 0.00064 0.00100
Ni8 0.00428 0.00849 -0.01273
Ni9 0.00012 -0.00001 -0.00056
Ni10 -0.00039 -0.00058 -0.00101
Ni11 0.00043 -0.00037 0.00106
Ni12 -0.00071 0.00034 -0.00064
Ni13 0.00149 -0.00005 0.00142
Ni14 0.00071 0.00026 0.00043
Ni15 0.00424 0.00205 -0.00417
Ni16 0.00472 0.04044 -0.01266
Ni17 0.00025 0.00014 -0.00087
Ni18 -0.00044 0.00009 0.00035
Ni19 -0.00071 0.00034 -0.00101
Ni20 0.01087 0.01424 0.01286
Ni21 -0.00024 0.00044 -0.00062
Ni22 -0.00066 -0.00058 -0.00088
Ni23 0.00008 -0.00037 0.00110
Ni24 -0.00016 0.00039 -0.00139
In1 0.00064 -0.00052 0.00021
In2 0.00009 0.00028 -0.00028
In3 0.00016 -0.00036 0.00107
In4 -0.00047 0.00004 0.00057
In5 -0.00027 0.00101 0.00114
In6 0.00067 0.00029 -0.00125
In7 0.00002 0.00083 -0.00152
In8 0.00020 -0.00016 -0.00012
In9 0.00007 -0.00001 -0.00005
In10 0.00033 -0.00032 -0.00059
In11 0.00084 0.00062 0.00009
In12 -0.00056 0.00018 0.00128
In13 0.00005 0.00049 0.00315
In14 0.00067 -0.00046 -0.00062
In15 -0.00024 -0.00028 -0.00174
In16 0.00034 0.00104 0.00062

Si8 moved by 0.00337 -0.01462 0.00001; energy -245367.731882
Si1 0.00553 -0.01115 -0.00345
Si2 0.00007 0.00015 0.00078
Si3 0.00003 -0.00035 0.00078
Si4 -0.00125 0.00042 -0.00436
Si5 -0.00084 -0.00041 0.00015
Si6 0.00015 0.00048 0.00026
Si7 0.00076 -0.00067 0.00037
Si8 0.02915 0.15957 0.01449
Si9 0.00451 -0.01008 0.00226
Si10 0.00104 -0.00011 0.00013
Si11 0.00015 -0.00023 0.00079
Si12 0.00337 -0.00041 -0.00882
Si13 0.00453 -0.01179 0.00219
Si14 -0.00032 0.00030 -0.00010
Si15 0.00022 -0.00060 0.00103
Si16 -0.00091 0.00088 0.00317
Si17 -0.00150 0.00024 -0.00055
Si18 0.00038 0.00006 -0.00014
Si19 0.00037 -0.00007 0.00050
Si20 -0.00939 -0.00615 0.00007
Si21 0.00055 0.00149 0.00146
Si22 0.00031 -0.00089 0.00016
Si23 -0.00074 0.00029 -0.00053
Si24 -0.00319 -0.00267 -0.00045
Ni1 0.00127 -0.00039 -0.00069
Ni2 0.00041 -0.00017 0.00109
Ni3 -0.00407 -0.05106 -0.01424
Ni4 -0.00450 -0.00179 -0.00348
Ni5 0.00020 -0.00010 -0.00092
Ni6 -0.00037 -0.00027 0.00037
Ni7 -0.00105 0.00061 0.00112
Ni8 -0.00359 -0.01254 0.01147
Ni9 0.00016 0.00000 -0.00050
Ni10 -0.00046 -0.00058 -0.00100
Ni11 0.00034 -0.00050 0.00096
Ni12 -0.00066 0.00031 -0.00071
Ni13 -0.00182 -0.00029 -0.00015
Ni14 0.00064 0.00012 0.00013
Ni15 -0.00474 -0.00092 0.00133
Ni16 -0.00392 -0.03624 0.01266
Ni17 0.00036 0.00025 -0.00072
Ni18 -0.00053 -0.00040 0.00148
Ni19 -0.00063 0.00029 -0.00095
Ni20 -0.01065 -0.01528 -0.01470
Ni21 -0.00025 0.00033 -0.00070
Ni22 -0.00060 -0.00052 -0.00096
Ni23 0.00056 0.00020 -0.00085
Ni24 -0.00027 0.00044 -0.00124
In1 0.00051 -0.00074 0.00004
In2 0.00012 0.00008 -0.00047
In3 0.00027 -0.00031 0.00048
In4 -0.00038 0.00039 0.00124
In5 -0.00016 0.00049 0.00301
In6 0.00054 0.00053 -0.00122
In7 -0.00003 0.00082 -0.00151
In8 0.00021 -0.00018 0.00057
In9 0.00023 0.00026 -0.00027
In10 0.00013 -0.00077 -0.00019
In11 0.00063 0.00053 0.00033
In12 -0.00045 0.00002 0.00115
In13 -0.00094 0.00016 0.00063
In14 0.00066 -0.00052 -0.00096
In15 -0.00036 -0.00044 -0.00190
In16 0.00019 -0.00012 0.00006

Si8 moved by -0.00113 -0.00077 0.01494; energy -245367.732269
Si1 -0.00310 0.00136 0.00369
Si2 0.00008 0.00017 0.00064
Si3 -0.00005 -0.00026 0.00066
Si4 0.00056 0.00203 0.00532
Si5 -0.00082 0.00003 0.00087
Si6 0.00015 0.00039 -0.00022
Si7 0.00082 -0.00080 0.00057
Si8 0.02465 0.00277 -0.09968
Si9 -0.00055 0.00335 -0.00341
Si10 0.00105 0.00004 0.00006
Si11 0.00003 -0.00052 0.00097
Si12 -0.00628 0.00473 0.02605
Si13 0.00213 -0.00253 0.00519
Si14 -0.00033 0.00028 -0.00026
Si15 0.00021 -0.00057 0.00107
Si16 -0.00166 -0.00093 0.00640
Si17 -0.00025 -0.00020 0.00063
Si18 0.00047 0.00014 -0.00025
Si19 0.00033 0.00005 0.00071
Si20 -0.00150 -0.00120 -0.00508
Si21 -0.00492 0.00088 -0.00342
Si22 0.00034 -0.00114 0.00017
Si23 -0.00095 0.00048 -0.00042
Si24 -0.00255 0.00033 0.00306
Ni1 0.00046 -0.00115 0.00191
Ni2 0.00047 -0.00023 0.00085
Ni3 0.00298 0.01135 0.00515
Ni4 0.00720 0.00469 0.00519
Ni5 0.00026 -0.00009 -0.00074
Ni6 -0.00090 0.00050 0.00148
Ni7 -0.00109 0.00047 0.00076
Ni8 -0.00959 -0.01554 0.01271
Ni9 0.00006 -0.00001 -0.00051
Ni10 -0.00046 -0.00058 -0.00105
Ni11 0.00031 -0.00033 0.00078
Ni12 -0.00081 0.00031 -0.00058
Ni13 0.00056 -0.00006 0.00273
Ni14 0.00065 0.00018 0.00058
Ni15 -0.01687 -0.00724 0.00697
Ni16 -0.00321 -0.01224 0.00713
Ni17 0.00033 0.00017 -0.00075
Ni18 -0.00027 -0.00041 0.00057
Ni19 -0.00058 0.00038 -0.00105
Ni20 0.00902 0.01059 0.01007
Ni21 -0.00016 0.00037 -0.00061
Ni22 -0.00065 -0.00053 -0.00085
Ni23 0.00226 -0.00130 -0.00056
Ni24 -0.00007 0.00045 -0.00130
In1 0.00049 -0.00061 -0.00037
In2 0.00000 0.00008 -0.00068
In3 0.00002 -0.00013 0.00137
In4 -0.00057 0.00005 0.00102
In5 0.00000 0.00004 0.00507
In6 0.00081 0.00050 -0.00110
In7 -0.00005 0.00101 -0.00160
In8 0.00001 -0.00016 -0.00030
In9 0.00015 0.00015 -0.00050
In10 0.00031 -0.00047 -0.00069
In11 0.00093 0.00058 0.00017
In12 -0.00024 0.00010 0.00131
In13 0.00045 0.00031 0.00479
In14 0.00086 -0.00065 -0.00039
In15 -0.00029 -0.00043 -0.00172
In16 -0.00061 0.00100 0.00142

Si8 moved by 0.00113 0.00077 -0.01494; energy -245367.732229
Si1 0.00416 -0.00242 -0.00390
Si2 0.00000 0.00019 0.00089
Si3 0.00012 -0.00040 0.00066
Si4 -0.00153 -0.00108 -0.00688
Si5 -0.00004 -0.00042 -0.00144
Si6 0.00008 0.00050 0.00051
Si7 0.00084 -0.00066 0.00032
Si8 -0.02469 -0.00177 0.09683
Si9 0.00102 -0.00361 0.00491
Si10 0.00112 -0.00012 0.00016
Si11 0.00018 -0.00013 0.00077
Si12 0.00575 -0.00481 -0.02508
Si13 -0.00112 0.00210 -0.00516
Si14 -0.00043 0.00033 -0.00006
Si15 0.00033 -0.00064 0.00088
Si16 0.00122 0.00182 -0.00775
Si17 -0.00168 0.00119 -0.00044
Si18 0.00041 0.00008 0.00060
Si19 0.00037 -0.00014 0.00058
Si20 -0.00013 0.00133 0.00597
Si21 0.00472 -0.00059 0.00540
Si22 0.00016 -0.00085 0.00013
Si23 -0.00078 0.00027 -0.00054
Si24 0.00203 -0.00147 -0.00454
Ni1 0.00006 0.00096 -0.00199
Ni2 0.00041 -0.00018 0.00120
Ni3 -0.00369 -0.01084 -0.00737
Ni4 -0.00615 -0.00406 -0.00359
Ni5 0.00006 -0.00005 -0.00083
Ni6 -0.00040 0.00019 -0.00034
Ni7 -0.00105 0.00078 0.00134
Ni8 0.00983 0.01073 -0.01357
Ni9 0.00021 0.00001 -0.00055
Ni10 -0.00039 -0.00058 -0.00097
Ni11 0.00047 -0.00054 0.00124
Ni12 -0.00056 0.00034 -0.00077
Ni13 -0.00092 -0.00031 -0.00147
Ni14 0.00070 0.00020 -0.00001
Ni15 0.01725 0.00876 -0.00986
Ni16 0.00352 0.01385 -0.00587
Ni17 0.00027 0.00021 -0.00083
Ni18 -0.00069 0.00009 0.00128
Ni19 -0.00076 0.00025 -0.00091
Ni20 -0.00887 -0.01134 -0.01208
Ni21 -0.00032 0.00040 -0.00071
Ni22 -0.00061 -0.00057 -0.00099
Ni23 -0.00157 0.00110 0.00085
Ni24 -0.00036 0.00038 -0.00134
In1 0.00065 -0.00065 0.00061
In2 0.00020 0.00028 -0.00007
In3 0.00041 -0.00054 0.00020
In4 -0.00028 0.00038 0.00078
In5 -0.00043 0.00144 -0.00088
In6 0.00040 0.00032 -0.00136
In7 0.00004 0.00064 -0.00142
In8 0.00040 -0.00018 0.00077
In9 0.00015 0.00010 0.00018
In10 0.00015 -0.00062 -0.00011
In11 0.00054 0.00057 0.00025
In12 -0.00078 0.00010 0.00113
In13 -0.00131 0.00036 -0.00097
In14 0.00047 -0.00034 -0.00118
In15 -0.00030 -0.00029 -0.00192
In16 0.00114 -0.00007 -0.00073

Si9 moved by 0.01500 -0.00001 0.00006; energy -245367.731737
Si1 -0.00009 0.00015 -0.00077
Si2 0.00005 0.00022 0.00087
Si3 0.00003 -0.00030 0.00066
Si4 0.00102 -0.00084 0.00225
Si5 -0.00039 -0.00014 -0.00080
Si6 0.00013 0.00044 0.00005
Si7 0.00083 -0.00075 0.00037
Si8 -0.00139 -0.00374 -0.00125
Si9 -0.16727 0.02533 -0.00662
Si10 0.00117 -0.00011 0.00015
Si11 0.00020 -0.00021 0.00071
Si12 -0.00268 0.00168 -0.00112
Si13 0.00015 0.00039 0.00112
Si14 -0.00046 0.00031 -0.00011
Si15 0.00026 -0.00064 0.00101
Si16 0.00048 -0.00004 -0.00233
Si17 -0.00099 0.00033 -0.00033
Si18 0.00048 0.00009 0.00027
Si19 0.00039 -0.00010 0.00059
Si20 0.00853 0.00184 0.00055
Si21 0.01253 0.00018 0.00175
Si22 0.00023 -0.00095 0.00010
Si23 -0.00102 0.00032 -0.00038
Si24 0.03949 0.01682 0.01987
Ni1 0.00079 -0.00022 -0.00047
Ni2 0.00047 -0.00024 0.00094
Ni3 0.00718 -0.00425 0.01579
Ni4 0.00181 -0.00074 0.00065
Ni5 0.00017 -0.00015 -0.00059
Ni6 -0.00080 0.00030 0.00083
Ni7 -0.00104 0.00067 0.00117
Ni8 0.01952 -0.01617 -0.00487
Ni9 0.00013 0.00004 -0.00052
Ni10 -0.00042 -0.00057 -0.00103
Ni11 0.00057 -0.00046 0.00121
Ni12 -0.00063 0.00027 -0.00077
Ni13 0.00096 0.00008 0.00127
Ni14 0.00071 0.00019 0.00017
Ni15 0.00179 -0.00066 -0.00246
Ni16 0.00729 0.00006 -0.00436
Ni17 0.00023 0.00026 -0.00081
Ni18 -0.00062 0.00014 0.00113
Ni19 -0.00071 0.00037 -0.00096
Ni20 0.03047 -0.03491 -0.00102
Ni21 -0.00027 0.00033 -0.00065
Ni22 -0.00058 -0.00055 -0.00084
Ni23 0.03473 0.01562 -0.01678
Ni24 -0.00021 0.00039 -0.00142
In1 0.00051 -0.00063 0.00013
In2 0.00008 0.00012 -0.00040
In3 0.00004 -0.00063 0.00057
In4 -0.00079 0.00003 -0.00029
In5 0.00224 0.00035 -0.00006
In6 0.00061 0.00012 -0.00115
In7 0.00001 0.00084 -0.00136
In8 0.00092 -0.00029 0.00091
In9 0.00017 0.00020 -0.00014
In10 0.00028 -0.00072 -0.00057
In11 0.00080 0.00118 0.00019
In12 -0.00034 0.00027 0.00142
In13 0.00221 -0.00069 0.00198
In14 0.00072 -0.00041 -0.00082
In15 -0.00032 -0.00037 -0.00197
In16 -0.00034 0.00049 -0.00063

Si9 moved by -0.01500 0.00001 -0.00006; energy -245367.731748
Si1 0.00081 -0.00093 0.00080
Si2 0.00003 0.00014 0.00067
Si3 0.00004 -0.00036 0.00065
Si4 -0.00198 0.00181 -0.00371
Si5 -0.00047 -0.00027 0.00029
Si6 0.00010 0.00045 0.00024
Si7 0.00083 -0.00071 0.00051
Si8 0.00087 0.00552 0.00101
Si9 0.16714 -0.02521 0.00545
Si10 0.00100 0.00003 0.00007
Si11 0.00002 -0.00044 0.00103
Si12 0.00290 -0.00203 0.00056
Si13 0.00113 -0.00104 -0.00087
Si14 -0.00029 0.00030 -0.00020
Si15 0.00028 -0.00057 0.00094
Si16 -0.00094 0.00088 0.00108
Si17 -0.00091 0.00065 0.00051
Si18 0.00040 0.00012 0.00008
Si19 0.00030 0.00000 0.00069
Si20 -0.01018 -0.00171 0.00025
Si21 -0.01263 0.00008 0.00025
Si22 0.00027 -0.00104 0.00020
Si23 -0.00071 0.00043 -0.00059
Si24 -0.03750 -0.01700 -0.01997
Ni1 -0.00030 0.00000 0.00047
Ni2 0.00041 -0.00017 0.00112
Ni3 -0.00777 0.00488 -0.01843
Ni4 -0.00077 0.00134 0.00081
Ni5 0.00015 0.00001 -0.00098
Ni6 -0.00050 0.00040 0.00033
Ni7 -0.00110 0.00057 0.00094
Ni8 -0.01990 0.01385 0.00338
Ni9 0.00014 -0.00005 -0.00053
Ni10 -0.00042 -0.00059 -0.00098
Ni11 0.00020 -0.00042 0.00082
Ni12 -0.00074 0.00037 -0.00057
Ni13 -0.00129 -0.00043 0.00000
Ni14 0.00064 0.00019 0.00041
Ni15 -0.00187 0.00201 -0.00054
Ni16 -0.00686 0.00113 0.00527
Ni17 0.00037 0.00013 -0.00077
Ni18 -0.00036 -0.00045 0.00069
Ni19 -0.00063 0.00026 -0.00100
Ni20 -0.02934 0.03160 -0.00130
Ni21 -0.00022 0.00044 -0.00066
Ni22 -0.00067 -0.00055 -0.00099
Ni23 -0.03640 -0.01704 0.01847
Ni24 -0.00022 0.00044 -0.00122
In1 0.00065 -0.00064 0.00012
In2 0.00011 0.00024 -0.00034
In3 0.00039 -0.00004 0.00099
In4 -0.00005 0.00039 0.00212
In5 -0.00266 0.00118 0.00422
In6 0.00060 0.00070 -0.00131
In7 -0.00002 0.00080 -0.00167
In8 -0.00051 -0.00006 -0.00044
In9 0.00014 0.00005 -0.00017
In10 0.00018 -0.00036 -0.00021
In11 0.00067 -0.00004 0.00023
In12 -0.00068 -0.00007 0.00104
In13 -0.00313 0.00131 0.00186
In14 0.00061 -0.00058 -0.00076
In15 -0.00028 -0.00036 -0.00168
In16 0.00089 0.00044 0.00129

Si9 moved by -0.00337 0.01462 -0.00001; energy -245367.732113
Si1 0.00151 -0.00084 -0.00125
Si2 0.00002 0.00019 0.00075
Si3 0.00004 -0.00029 0.00070
Si4 -0.00202 0.00148 -0.00362
Si5 -0.00056 -0.00035 0.00013
Si6 0.00015 0.00046 0.00033
Si7 0.00077 -0.00071 0.00042
Si8 -0.00104 0.01159 0.00393
Si9 0.06227 -0.11001 0.02969
Si10 0.00110 -0.00013 0.00014
Si11 0.00018 -0.00024 0.00064
Si12 0.00450 0.03630 -0.01737
Si13 0.00157 -0.00055 0.00119
Si14 -0.00034 0.00030 -0.00009
Si15 0.00025 -0.00061 0.00101
Si16 -0.00084 0.00111 0.00111
Si17 -0.00085 0.00054 0.00026
Si18 0.00040 0.00010 0.00010
Si19 0.00036 -0.00010 0.00059
Si20 -0.00511 -0.00398 0.00136
Si21 -0.00271 0.01279 0.00197
Si22 0.00026 -0.00092 0.00008
Si23 -0.00079 0.00022 -0.00036
Si24 -0.00524 -0.00297 -0.00252
Ni1 0.00051 0.00023 -0.00026
Ni2 0.00037 -0.00015 0.00104
Ni3 -0.00554 0.00721 -0.01792
Ni4 -0.00047 0.00140 -0.00005
Ni5 0.00012 -0.00004 -0.00092
Ni6 -0.00034 0.00034 0.00020
Ni7 -0.00114 0.00063 0.00126
Ni8 -0.01843 0.00958 0.00353
Ni9 0.00017 -0.00003 -0.00056
Ni10 -0.00051 -0.00056 -0.00097
Ni11 0.00038 -0.00033 0.00095
Ni12 -0.00064 0.00034 -0.00057
Ni13 -0.00052 0.00117 0.00043
Ni14 0.00067 0.00018 0.00032
Ni15 -0.00124 0.00161 -0.00173
Ni16 -0.00172 0.00664 0.00606
Ni17 0.00036 0.00013 -0.00082
Ni18 -0.00052 -0.00031 0.00090
Ni19 -0.00064 0.00029 -0.00093
Ni20 -0.02662 0.01836 -0.00523
Ni21 -0.00016 0.00030 -0.00066
Ni22 -0.00063 -0.00046 -0.00101
Ni23 0.00364 0.00521 -0.00064
Ni24 -0.00030 0.00038 -0.00140
In1 0.00060 -0.00064 0.00003
In2 0.00016 0.00017 -0.00048
In3 0.00028 -0.00043 0.00094
In4 -0.00028 0.00035 0.00162
In5 -0.00021 0.00322 0.00405
In6 0.00060 0.00053 -0.00111
In7 0.00001 0.00085 -0.00145
In8 0.00032 0.00014 0.00088
In9 0.00011 0.00009 -0.00024
In10 0.00006 -0.00056 -0.00043
In11 0.00040 0.00067 0.00030
In12 -0.00042 -0.00017 0.00060
In13 -0.00220 0.00053 -0.00181
In14 0.00055 -0.00039 -0.00073
In15 -0.00027 -0.00034 -0.00183
In16 -0.00041 0.00048 -0.00054

Si9 moved by 0.00337 -0.01462 0.00001; energy -245367.732046
Si1 -0.00077 0.00002 0.00127
Si2 0.00006 0.00017 0.00079
Si3 0.00003 -0.00036 0.00062
Si4 0.00105 -0.00051 0.00215
Si5 -0.00030 -0.00003 -0.00063
Si6 0.00008 0.00042 -0.00004
Si7 0.00089 -0.00076 0.00046
Si8 0.00044 -0.00986 -0.00424
Si9 -0.06188 0.11221 -0.02864
Si10 0.00107 0.00006 0.00008
Si11 0.00003 -0.00041 0.00110
Si12 -0.00471 -0.03892 0.01795
Si13 -0.00034 -0.00006 -0.00095
Si14 -0.00041 0.00031 -0.00022
Si15 0.00028 -0.00060 0.00094
Si16 0.00040 -0.00025 -0.00237
Si17 -0.00104 0.00043 -0.00008
Si18 0.00048 0.00012 0.00025
Si19 0.00034 0.00000 0.00069
Si20 0.00354 0.00409 -0.00054
Si21 0.00256 -0.01258 0.00006
Si22 0.00024 -0.00107 0.00022
Si23 -0.00094 0.00053 -0.00060
Si24 0.00452 0.00171 0.00082
Ni1 -0.00002 -0.00046 0.00025
Ni2 0.00051 -0.00026 0.00101
Ni3 0.00478 -0.00682 0.01507
Ni4 0.00149 -0.00079 0.00151
Ni5 0.00021 -0.00009 -0.00066
Ni6 -0.00097 0.00035 0.00098
Ni7 -0.00100 0.00062 0.00086
Ni8 0.01778 -0.01218 -0.00501
Ni9 0.00009 0.00003 -0.00049
Ni10 -0.00034 -0.00060 -0.00104
Ni11 0.00039 -0.00055 0.00107
Ni12 -0.00073 0.00031 -0.00077
Ni13 0.00019 -0.00152 0.00084
Ni14 0.00069 0.00021 0.00025
Ni15 0.00116 -0.00023 -0.00123
Ni16 0.00209 -0.00544 -0.00516
Ni17 0.00024 0.00026 -0.00076
Ni18 -0.00046 0.00000 0.00090
Ni19 -0.00070 0.00034 -0.00102
Ni20 0.02844 -0.02115 0.00302
Ni21 -0.00032 0.00047 -0.00065
Ni22 -0.00063 -0.00065 -0.00083
Ni23 -0.00283 -0.00530 0.00071
Ni24 -0.00013 0.00045 -0.00124
In1 0.00055 -0.00062 0.00023
In2 0.00004 0.00020 -0.00026
In3 0.00015 -0.00024 0.00063
In4 -0.00057 0.00007 0.00020
In5 -0.00024 -0.00173 0.00012
In6 0.00061 0.00029 -0.00135
In7 -0.00001 0.00080 -0.00158
In8 0.00009 -0.00050 -0.00044
In9 0.00020 0.00016 -0.00007
In10 0.00039 -0.00052 -0.00036
In11 0.00107 0.00049 0.00012
In12 -0.00060 0.00037 0.00184
In13 0.00136 0.00013 0.00564
In14 0.00079 -0.00059 -0.00085
In15 -0.00033 -0.00039 -0.00181
In16 0.00095 0.00046 0.00120

Si9 moved by -0.00113 -0.00077 0.01494; energy -245367.732082
Si1 -0.00344 -0.00492 0.00659
Si2 0.00010 0.00017 0.00098
Si3 -0.00002 -0.00035 0.00062
Si4 0.00239 -0.00169 0.00614
Si5 -0.00046 0.00001 0.00025
Si6 0.00003 0.00050 0.00026
Si7 0.00090 -0.00066 0.00031
Si8 0.00030 -0.00058 -0.00440
Si9 0.00671 0.03205 -0.12407
Si10 0.00109 -0.00004 0.00003
Si11 0.00006 -0.00046 0.00092
Si12 -0.00075 -0.01857 0.00677
Si13 0.00379 0.00369 0.00582
Si14 -0.00034 0.00029 0.00000
Si15 0.00031 -0.00060 0.00097
Si16 -0.00204 0.00206 0.00412
Si17 -0.00130 0.00034 0.00068
Si18 0.00041 0.00016 0.00022
Si19 0.00026 -0.00011 0.00050
Si20 -0.00194 0.00051 -0.00427
Si21 -0.00212 -0.00134 -0.00080
Si22 0.00025 -0.00093 0.00011
Si23 -0.00082 0.00039 -0.00068
Si24 0.00895 0.00591 0.00977
Ni1 -0.00011 -0.00012 0.00111
Ni2 0.00045 -0.00019 0.00086
Ni3 0.01215 -0.01313 0.03772
Ni4 -0.00074 0.00178 0.00106
Ni5 0.00014 -0.00007 -0.00075
Ni6 -0.00071 0.00044 0.00034
Ni7 -0.00111 0.00056 0.00110
Ni8 -0.00069 -0.00078 0.00141
Ni9 0.00015 0.00001 -0.00051
Ni10 -0.00037 -0.00059 -0.00098
Ni11 0.00033 -0.00053 0.00113
Ni12 -0.00075 0.00035 -0.00063
Ni13 -0.00047 0.00031 0.00171
Ni14 0.00071 0.00012 0.00011
Ni15 0.00099 -0.00017 -0.00120
Ni16 -0.00317 0.00442 0.01731
Ni17 0.00030 0.00016 -0.00087
Ni18 -0.00057 -0.00002 0.00068
Ni19 -0.00061 0.00025 -0.00088
Ni20 0.00114 -0.00355 -0.00029
Ni21 -0.00034 0.00043 -0.00068
Ni22 -0.00067 -0.00052 -0.00110
Ni23 -0.02002 -0.00659 0.01611
Ni24 -0.00021 0.00042 -0.00128
In1 0.00056 -0.00063 -0.00001
In2 0.00018 0.00011 -0.00063
In3 0.00032 -0.00026 0.00103
In4 -0.00023 0.00037 0.00186
In5 -0.00232 0.00328 0.00842
In6 0.00077 0.00049 -0.00094
In7 -0.00010 0.00074 -0.00162
In8 0.00118 0.00061 0.00222
In9 0.00021 0.00016 -0.00024
In10 0.00034 -0.00066 -0.00096
In11 0.00060 0.00053 0.00023
In12 -0.00055 0.00030 0.00161
In13 0.00070 -0.00169 0.00495
In14 0.00081 -0.00066 -0.00072
In15 -0.00032 -0.00042 -0.00170
In16 -0.00027 -0.00113 0.00417

Si9 moved by 0.00113 0.00077 -0.01494; energy -245367.731979
Si1 0.00427 0.00423 -0.00665
Si2 -0.00002 0.00020 0.00055
Si3 0.00009 -0.00031 0.00069
Si4 -0.00343 0.00271 -0.00778
Si5 -0.00039 -0.00040 -0.00078
Si6 0.00020 0.00039 0.00003
Si7 0.00076 -0.00080 0.00058
Si8 -0.00083 0.00236 0.00423
Si9 -0.00494 -0.03217 0.13045
Si10 0.00108 -0.00003 0.00020
Si11 0.00015 -0.00019 0.00082
Si12 0.00076 0.01739 -0.00731
Si13 -0.00261 -0.00443 -0.00566
Si14 -0.00041 0.00032 -0.00032
Si15 0.00023 -0.00061 0.00099
Si16 0.00165 -0.00125 -0.00549
Si17 -0.00059 0.00063 -0.00050
Si18 0.00047 0.00006 0.00013
Si19 0.00044 0.00002 0.00077
Si20 0.00029 -0.00039 0.00518
Si21 0.00197 0.00154 0.00290
Si22 0.00024 -0.00106 0.00019
Si23 -0.00092 0.00036 -0.00028
Si24 -0.00910 -0.00694 -0.01141
Ni1 0.00060 -0.00011 -0.00115
Ni2 0.00043 -0.00022 0.00120
Ni3 -0.01426 0.01487 -0.04299
Ni4 0.00175 -0.00117 0.00036
Ni5 0.00019 -0.00007 -0.00083
Ni6 -0.00059 0.00024 0.00084
Ni7 -0.00103 0.00069 0.00102
Ni8 0.00205 -0.00312 -0.00332
Ni9 0.00012 -0.00002 -0.00055
Ni10 -0.00048 -0.00057 -0.00103
Ni11 0.00044 -0.00035 0.00090
Ni12 -0.00062 0.00029 -0.00072
Ni13 0.00015 -0.00067 -0.00044
Ni14 0.00065 0.00026 0.00046
Ni15 -0.00107 0.00155 -0.00182
Ni16 0.00432 -0.00387 -0.01779
Ni17 0.00031 0.00023 -0.00071
Ni18 -0.00039 -0.00029 0.00114
Ni19 -0.00072 0.00037 -0.00107
Ni20 -0.00184 0.00242 -0.00229
Ni21 -0.00014 0.00035 -0.00063
Ni22 -0.00059 -0.00059 -0.00073
Ni23 0.01980 0.00599 -0.01571
Ni24 -0.00023 0.00041 -0.00137
In1 0.00059 -0.00063 0.00026
In2 0.00002 0.00025 -0.00011
In3 0.00010 -0.00041 0.00054
In4 -0.00061 0.00004 -0.00004
In5 0.00180 -0.00166 -0.00417
In6 0.00045 0.00033 -0.00151
In7 0.00009 0.00090 -0.00141
In8 -0.00075 -0.00094 -0.00170
In9 0.00010 0.00009 -0.00008
In10 0.00012 -0.00042 0.00019
In11 0.00087 0.00063 0.00020
In12 -0.00047 -0.00011 0.00084
In13 -0.00156 0.00232 -0.00114
In14 0.00053 -0.00033 -0.00085
In15 -0.00028 -0.00031 -0.00194
In16 0.00080 0.00202 -0.00340

Si10 moved by 0.01500 -0.00001 0.00006; energy -245367.731762
Si1 0.00040 -0.00041 0.00006
Si2 -0.00038 0.00056 -0.00027
Si3 0.00177 -0.00193 0.00376
Si4 -0.00046 0.00048 -0.00073
Si5 -0.00039 -0.00020 -0.00032
Si6 0.00044 0.00090 0.00001
Si7 -0.00078 -0.00561 -0.00036
Si8 -0.00027 0.00091 -0.00015
Si9 0.00034 -0.00013 0.00081
Si10 -0.16614 0.02661 0.00040
Si11 -0.00207 -0.00177 0.00043
Si12 0.00009 -0.00029 -0.00031
Si13 0.00062 -0.00034 0.00010
Si14 -0.00060 0.00117 0.00134
Si15 0.00063 -0.00066 -0.00064
Si16 -0.00021 0.00043 -0.00056
Si17 -0.00094 0.00043 0.00019
Si18 0.00018 -0.00035 0.00017
Si19 0.01062 0.00180 0.00066
Si20 -0.00082 0.00004 0.00030
Si21 -0.00006 0.00007 0.00095
Si22 0.00935 -0.00079 0.00124
Si23 0.02959 0.00748 0.01369
Si24 -0.00050 -0.00048 -0.00066
Ni1 0.00025 -0.00017 -0.00004
Ni2 0.00078 0.00002 -0.00006
Ni3 -0.00037 0.00032 -0.00109
Ni4 0.00045 0.00033 0.00064
Ni5 -0.00006 -0.00031 -0.00075
Ni6 -0.00062 0.00026 0.00056
Ni7 0.02014 -0.01923 -0.00485
Ni8 0.00050 -0.00192 -0.00086
Ni9 0.00435 -0.00201 0.01477
Ni10 0.00000 -0.00146 -0.00145
Ni11 0.00196 0.00005 0.00164
Ni12 0.00302 0.00785 0.00002
Ni13 -0.00007 -0.00018 0.00062
Ni14 0.00179 0.00022 0.00065
Ni15 -0.00003 0.00065 -0.00141
Ni16 0.00014 0.00063 0.00055
Ni17 0.00030 0.00047 -0.00085
Ni18 -0.00055 -0.00007 0.00073
Ni19 0.03196 -0.02843 0.00252
Ni20 -0.00016 -0.00071 -0.00118
Ni21 0.00220 -0.00114 -0.00123
Ni22 0.00753 -0.00120 -0.00720
Ni23 0.00035 -0.00010 0.00018
Ni24 0.04010 0.01783 -0.02101
In1 0.00058 -0.00071 0.00035
In2 0.00006 0.00017 -0.00029
In3 0.00007 -0.00026 0.00047
In4 -0.00063 -0.00001 0.00074
In5 -0.00022 0.00088 0.00215
In6 0.00140 0.00054 -0.00107
In7 0.00104 0.00035 -0.00420
In8 0.00033 -0.00039 0.00025
In9 0.00016 -0.00001 -0.00013
In10 0.00020 -0.00046 -0.00040
In11 0.00097 0.00075 0.00024
In12 -0.00029 0.00031 0.00130
In13 -0.00053 0.00030 0.00173
In14 0.00057 -0.00052 -0.00145
In15 0.00157 -0.00103 -0.00100
In16 0.00037 0.00044 0.00028

Si10 moved by -0.01500 0.00001 -0.00006; energy -245367.731728
Si1 0.00033 -0.00039 -0.00005
Si2 0.00047 -0.00021 0.00180
Si3 -0.00169 0.00126 -0.00245
Si4 -0.00050 0.00049 -0.00075
Si5 -0.00046 -0.00018 -0.00019
Si6 -0.00020 0.00000 0.00029
Si7 0.00245 0.00410 0.00125
Si8 -0.00026 0.00083 -0.00008
Si9 0.00017 -0.00020 0.00080
Si10 0.16807 -0.02806 0.00213
Si11 0.00219 0.00099 0.00136
Si12 -0.00003 -0.00028 -0.00021
Si13 0.00063 -0.00029 0.00011
Si14 -0.00018 -0.00055 -0.00166
Si15 -0.00010 -0.00053 0.00261
Si16 -0.00025 0.00043 -0.00070
Si17 -0.00096 0.00054 0.00000
Si18 0.00071 0.00055 0.00018
Si19 -0.00989 -0.00192 0.00069
Si20 -0.00079 0.00007 0.00052
Si21 -0.00005 0.00019 0.00115
Si22 -0.00887 -0.00117 -0.00089
Si23 -0.03288 -0.00729 -0.01570
Si24 -0.00004 -0.00062 -0.00089
Ni1 0.00024 -0.00006 -0.00001
Ni2 0.00010 -0.00043 0.00205
Ni3 -0.00032 0.00024 -0.00128
Ni4 0.00058 0.00029 0.00082
Ni5 0.00039 0.00017 -0.00083
Ni6 -0.00068 0.00044 0.00061
Ni7 -0.02077 0.01891 0.00670
Ni8 0.00062 -0.00183 -0.00087
Ni9 -0.00419 0.00198 -0.01555
Ni10 -0.00086 0.00029 -0.00057
Ni11 -0.00114 -0.00095 0.00040
Ni12 -0.00427 -0.00705 -0.00125
Ni13 -0.00027 -0.00017 0.00067
Ni14 -0.00043 0.00017 -0.00009
Ni15 -0.00005 0.00071 -0.00156
Ni16 0.00014 0.00060 0.00064
Ni17 0.00030 -0.00009 -0.00075
Ni18 -0.00043 -0.00024 0.00108
Ni19 -0.03536 0.03119 -0.00466
Ni20 -0.00023 -0.00078 -0.00129
Ni21 -0.00267 0.00190 -0.00007
Ni22 -0.00887 0.00016 0.00569
Ni23 0.00032 -0.00009 0.00002
Ni24 -0.03806 -0.01565 0.01683
In1 0.00057 -0.00055 -0.00010
In2 0.00014 0.00019 -0.00044
In3 0.00036 -0.00041 0.00108
In4 -0.00022 0.00044 0.00106
In5 -0.00020 0.00064 0.00199
In6 -0.00019 0.00029 -0.00138
In7 -0.00107 0.00127 0.00117
In8 0.00009 0.00005 0.00022
In9 0.00015 0.00027 -0.00018
In10 0.00025 -0.00062 -0.00039
In11 0.00050 0.00040 0.00017
In12 -0.00073 -0.00011 0.00113
In13 -0.00035 0.00035 0.00206
In14 0.00075 -0.00046 -0.00013
In15 -0.00215 0.00034 -0.00270
In16 0.00016 0.00048 0.00040

Si10 moved by -0.00337 0.01462 -0.00001; energy -245367.731752
Si1 0.00035 -0.00038 -0.00008
Si2 0.00091 0.00030 -0.00067
Si3 -0.00198 0.00106 -0.00257
Si4 -0.00050 0.00053 -0.00078
Si5 -0.00045 -0.00017 -0.00017
Si6 -0.00028 0.00006 0.00021
Si7 0.00036 0.00967 0.00062
Si8 -0.00027 0.00093 -0.00002
Si9 0.00017 -0.00028 0.00079
Si10 0.06589 -0.15540 0.00169
Si11 0.00045 0.03181 -0.01415
Si12 0.00013 -0.00020 -0.00030
Si13 0.00064 -0.00035 0.00009
Si14 0.00004 0.00002 0.00087
Si15 0.00014 -0.00041 0.00266
Si16 -0.00020 0.00039 -0.00065
Si17 -0.00097 0.00052 0.00004
Si18 0.00081 0.00057 0.00038
Si19 -0.00379 -0.00274 0.00126
Si20 -0.00085 0.00004 0.00043
Si21 0.00000 0.00024 0.00109
Si22 -0.00155 0.00782 -0.00075
Si23 -0.00177 -0.00155 -0.00004
Si24 -0.00017 -0.00069 -0.00075
Ni1 0.00021 -0.00004 0.00005
Ni2 0.00059 0.00019 0.00199
Ni3 -0.00030 0.00025 -0.00116
Ni4 0.00054 0.00027 0.00088
Ni5 0.00044 0.00003 -0.00076
Ni6 -0.00072 0.00041 0.00057
Ni7 -0.02340 0.01520 0.00661
Ni8 0.00050 -0.00189 -0.00084
Ni9 -0.00270 0.00370 -0.01574
Ni10 -0.00131 -0.00042 -0.00044
Ni11 0.00056 0.00125 0.00051
Ni12 0.00682 0.04103 0.01805
Ni13 -0.00021 -0.00019 0.00061
Ni14 0.00039 0.00131 -0.00024
Ni15 -0.00002 0.00072 -0.00153
Ni16 0.00012 0.00063 0.00049
Ni17 0.00016 -0.00010 -0.00086
Ni18 -0.00043 -0.00026 0.00103
Ni19 -0.03820 0.02742 -0.00480
Ni20 -0.00015 -0.00070 -0.00125
Ni21 -0.00236 0.00262 0.00011
Ni22 -0.00322 0.00718 0.00562
Ni23 0.00024 -0.00006 -0.00003
Ni24 0.00588 0.00543 -0.00169
In1 0.00055 -0.00063 -0.00002
In2 0.00016 0.00017 -0.00038
In3 0.00017 -0.00031 0.00089
In4 -0.00046 0.00019 0.00095
In5 -0.00013 0.00088 0.00212
In6 0.00058 0.00058 -0.00067
In7 -0.00071 0.00186 0.00133
In8 0.00006 0.00004 0.00028
In9 0.00003 0.00013 -0.00015
In10 0.00021 -0.00063 -0.00044
In11 0.00065 0.00042 0.00027
In12 -0.00059 0.00007 0.00144
In13 -0.00050 0.00012 0.00188
In14 0.00089 -0.00007 -0.00080
In15 -0.00172 0.00093 -0.00323
In16 0.00030 0.00051 0.00017

Si10 moved by 0.00337 -0.01462 0.00001; energy -245367.731754
Si1 0.00038 -0.00042 0.00009
Si2 -0.00085 0.00008 0.00221
Si3 0.00207 -0.00173 0.00388
Si4 -0.00046 0.00043 -0.00070
Si5 -0.00041 -0.00021 -0.00033
Si6 0.00052 0.00083 0.00009
Si7 0.00133 -0.01115 0.00033
Si8 -0.00025 0.00081 -0.00020
Si9 0.00034 -0.00005 0.00082
Si10 -0.06241 0.15590 0.00080
Si11 -0.00006 -0.03085 0.01489
Si12 -0.00007 -0.00037 -0.00022
Si13 0.00061 -0.00028 0.00013
Si14 -0.00078 0.00058 -0.00120
Si15 0.00037 -0.00080 -0.00070
Si16 -0.00025 0.00048 -0.00061
Si17 -0.00092 0.00045 0.00014
Si18 0.00006 -0.00037 -0.00001
Si19 0.00453 0.00264 0.00001
Si20 -0.00076 0.00007 0.00039
Si21 -0.00012 0.00002 0.00101
Si22 0.00200 -0.00981 0.00110
Si23 0.00013 0.00242 -0.00087
Si24 -0.00037 -0.00042 -0.00080
Ni1 0.00029 -0.00019 -0.00011
Ni2 0.00030 -0.00059 -0.00001
Ni3 -0.00039 0.00031 -0.00121
Ni4 0.00049 0.00034 0.00059
Ni5 -0.00011 -0.00017 -0.00083
Ni6 -0.00058 0.00029 0.00060
Ni7 0.02312 -0.01508 -0.00476
Ni8 0.00062 -0.00186 -0.00089
Ni9 0.00297 -0.00360 0.01497
Ni10 0.00047 -0.00071 -0.00157
Ni11 0.00026 -0.00215 0.00153
Ni12 -0.00894 -0.04310 -0.02094
Ni13 -0.00012 -0.00016 0.00067
Ni14 0.00097 -0.00093 0.00080
Ni15 -0.00006 0.00064 -0.00144
Ni16 0.00015 0.00061 0.00071
Ni17 0.00045 0.00048 -0.00073
Ni18 -0.00055 -0.00006 0.00078
Ni19 0.03433 -0.02524 0.00265
Ni20 -0.00024 -0.00078 -0.00122
Ni21 0.00189 -0.00186 -0.00140
Ni22 0.00188 -0.00822 -0.00714
Ni23 0.00042 -0.00012 0.00024
Ni24 -0.00644 -0.00476 -0.00083
In1 0.00060 -0.00063 0.00027
In2 0.00003 0.00019 -0.00036
In3 0.00026 -0.00036 0.00067
In4 -0.00039 0.00024 0.00085
In5 -0.00028 0.00064 0.00202
In6 0.00063 0.00024 -0.00180
In7 0.00072 -0.00019 -0.00437
In8 0.00036 -0.00038 0.00019
In9 0.00027 0.00013 -0.00016
In10 0.00025 -0.00045 -0.00035
In11 0.00082 0.00073 0.00014
In12 -0.00043 0.00013 0.00100
In13 -0.00038 0.00054 0.00190
In14 0.00044 -0.00091 -0.00078
In15 0.00109 -0.00168 -0.00046
In16 0.00022 0.00041 0.00051

Si10 moved by -0.00113 -0.00077 0.01494; energy -245367.731987
Si1 0.00038 -0.00041 0.00019
Si2 -0.00305 -0.00426 0.00670
Si3 0.00306 -0.00274 0.00767
Si4 -0.00051 0.00047 -0.00074
Si5 -0.00045 -0.00015 -0.00020
Si6 0.00015 0.00098 0.00093
Si7 -0.00002 -0.00068 -0.00219
Si8 -0.00019 0.00086 -0.00016
Si9 0.00029 -0.00012 0.00073
Si10 0.01142 0.00596 -0.12749
Si11 -0.00085 -0.01510 0.00881
Si12 0.00003 -0.00036 -0.00026
Si13 0.00064 -0.00034 0.00013
Si14 0.00320 0.00429 0.00545
Si15 -0.00162 0.00084 0.00529
Si16 -0.00020 0.00046 -0.00063
Si17 -0.00095 0.00048 0.00020
Si18 -0.00005 -0.00004 0.00085
Si19 -0.00063 0.00083 -0.00210
Si20 -0.00082 0.00003 0.00035
Si21 -0.00013 0.00014 0.00095
Si22 0.00032 -0.00203 -0.00281
Si23 0.00987 0.00389 0.00585
Si24 -0.00029 -0.00060 -0.00086
Ni1 0.00027 -0.00016 -0.00029
Ni2 0.00034 -0.00017 0.00212
Ni3 -0.00045 0.00040 -0.00112
Ni4 0.00056 0.00029 0.00063
Ni5 0.00012 -0.00018 -0.00118
Ni6 -0.00059 0.00034 0.00055
Ni7 -0.00478 0.00410 0.00044
Ni8 0.00060 -0.00196 -0.00081
Ni9 0.01140 -0.00933 0.03718
Ni10 -0.00191 0.00066 -0.00140
Ni11 0.00152 -0.00178 0.00124
Ni12 -0.00033 0.01643 0.01106
Ni13 -0.00011 -0.00021 0.00037
Ni14 0.00041 0.00033 0.00135
Ni15 -0.00017 0.00077 -0.00142
Ni16 0.00019 0.00056 0.00042
Ni17 0.00038 0.00027 -0.00118
Ni18 -0.00058 -0.00011 0.00070
Ni19 -0.00027 0.00018 0.00105
Ni20 -0.00012 -0.00081 -0.00116
Ni21 0.00057 -0.00039 -0.00062
Ni22 -0.00619 0.00312 0.01809
Ni23 0.00029 -0.00005 0.00005
Ni24 -0.02175 -0.00653 0.01326
In1 0.00065 -0.00072 0.00027
In2 0.00007 0.00012 -0.00036
In3 0.00002 0.00020 0.00127
In4 -0.00013 0.00013 0.00097
In5 -0.00035 0.00075 0.00211
In6 0.00128 0.00044 0.00026
In7 -0.00244 0.00238 0.00391
In8 0.00041 -0.00036 0.00021
In9 0.00028 0.00005 -0.00039
In10 0.00029 -0.00052 -0.00034
In11 0.00035 0.00054 0.00077
In12 -0.00032 0.00020 0.00121
In13 -0.00046 0.00040 0.00196
In14 0.00055 -0.00142 0.00093
In15 0.00033 -0.00075 0.00089
In16 0.00041 0.00039 0.00031

Si10 moved by 0.00113 0.00077 -0.01494; energy -245367.732120
Si1 0.00035 -0.00040 -0.00019
Si2 0.00304 0.00452 -0.00509
Si3 -0.00292 0.00202 -0.00619
Si4 -0.00045 0.00050 -0.00074
Si5 -0.00040 -0.00024 -0.00031
Si6 0.00009 -0.00009 -0.00062
Si7 0.00171 -0.00083 0.00299
Si8 -0.00034 0.00088 -0.00007
Si9 0.00022 -0.00021 0.00088
Si10 -0.01025 -0.00631 0.12297
Si11 0.00107 0.01503 -0.00714
Si12 0.00002 -0.00022 -0.00026
Si13 0.00062 -0.00029 0.00009
Si14 -0.00388 -0.00357 -0.00571
Si15 0.00208 -0.00200 -0.00323
Si16 -0.00027 0.00041 -0.00062
Si17 -0.00095 0.00048 -0.00002
Si18 0.00094 0.00025 -0.00048
Si19 0.00138 -0.00093 0.00329
Si20 -0.00080 0.00008 0.00048
Si21 0.00001 0.00012 0.00115
Si22 0.00016 0.00007 0.00312
Si23 -0.01188 -0.00323 -0.00676
Si24 -0.00025 -0.00050 -0.00069
Ni1 0.00023 -0.00007 0.00023
Ni2 0.00054 -0.00024 -0.00009
Ni3 -0.00025 0.00016 -0.00125
Ni4 0.00046 0.00032 0.00083
Ni5 0.00021 0.00006 -0.00041
Ni6 -0.00070 0.00035 0.00061
Ni7 0.00237 -0.00266 0.00194
Ni8 0.00052 -0.00179 -0.00093
Ni9 -0.00987 0.00835 -0.03560
Ni10 0.00107 -0.00182 -0.00053
Ni11 -0.00072 0.00090 0.00081
Ni12 -0.00112 -0.01605 -0.01235
Ni13 -0.00023 -0.00014 0.00091
Ni14 0.00093 0.00006 -0.00077
Ni15 0.00008 0.00059 -0.00155
Ni16 0.00008 0.00068 0.00078
Ni17 0.00021 0.00011 -0.00042
Ni18 -0.00040 -0.00020 0.00111
Ni19 -0.00071 0.00018 -0.00287
Ni20 -0.00028 -0.00067 -0.00132
Ni21 -0.00107 0.00117 -0.00062
Ni22 0.00399 -0.00348 -0.01813
Ni23 0.00037 -0.00013 0.00016
Ni24 0.02214 0.00774 -0.01609
In1 0.00050 -0.00055 -0.00001
In2 0.00012 0.00025 -0.00037
In3 0.00041 -0.00086 0.00029
In4 -0.00073 0.00030 0.00082
In5 -0.00007 0.00076 0.00204
In6 -0.00009 0.00037 -0.00278
In7 0.00252 -0.00082 -0.00707
In8 0.00002 0.00002 0.00025
In9 0.00002 0.00021 0.00006
In10 0.00017 -0.00057 -0.00044
In11 0.00112 0.00062 -0.00037
In12 -0.00070 0.00000 0.00122
In13 -0.00042 0.00026 0.00183
In14 0.00078 0.00046 -0.00258
In15 -0.00094 0.00004 -0.00457
In16 0.00012 0.00053 0.00037

Si11 moved by 0.01500 -0.00001 0.00006; energy -245367.731578
Si1 0.00032 -0.00037 -0.00015
Si2 0.00021 0.00043 0.00150
Si3 0.00016 -0.00076 0.00049
Si4 -0.00043 0.00048 -0.00074
Si5 -0.00036 -0.00021 -0.00033
Si6 0.00014 0.00064 0.00016
Si7 0.00106 -0.00275 -0.00730
Si8 -0.00019 0.00084 -0.00018
Si9 0.00034 -0.00007 0.00077
Si10 -0.00102 -0.00025 -0.00102
Si11 -0.19697 -0.01706 0.04000
Si12 0.00019 -0.00038 -0.00018
Si13 0.00061 -0.00035 0.00000
Si14 -0.00046 0.00062 -0.00013
Si15 0.00017 -0.00041 0.00066
Si16 -0.00024 0.00044 -0.00059
Si17 -0.00097 0.00043 0.00000
Si18 0.00037 -0.00014 0.00046
Si19 0.00412 0.00275 0.00038
Si20 -0.00076 0.00000 0.00027
Si21 -0.00020 0.00008 0.00098
Si22 0.01926 0.00182 0.01192
Si23 0.01029 0.00454 0.00063
Si24 -0.00059 -0.00059 -0.00056
Ni1 0.00022 -0.00019 -0.00001
Ni2 0.00012 -0.00003 0.00065
Ni3 -0.00050 0.00035 -0.00106
Ni4 0.00050 0.00028 0.00068
Ni5 0.00015 -0.00006 -0.00059
Ni6 -0.00061 0.00036 0.00050
Ni7 0.00203 0.00688 0.00291
Ni8 0.00058 -0.00195 -0.00085
Ni9 0.00003 -0.00023 -0.00022
Ni10 -0.00008 0.00038 -0.00018
Ni11 0.04783 0.02318 -0.02744
Ni12 0.01634 -0.01272 -0.00141
Ni13 -0.00008 -0.00016 0.00073
Ni14 0.00083 0.00027 0.00087
Ni15 -0.00003 0.00070 -0.00131
Ni16 0.00012 0.00058 0.00066
Ni17 0.00040 0.00033 -0.00121
Ni18 -0.00048 -0.00012 0.00078
Ni19 0.04140 0.01614 -0.02283
Ni20 -0.00008 -0.00072 -0.00122
Ni21 0.00090 -0.00089 -0.00093
Ni22 0.00105 -0.00017 -0.00214
Ni23 0.00039 -0.00003 0.00032
Ni24 0.03615 -0.02678 0.00578
In1 0.00055 -0.00061 0.00038
In2 0.00013 0.00021 -0.00031
In3 -0.00006 -0.00027 0.00052
In4 -0.00032 -0.00012 0.00058
In5 -0.00009 0.00092 0.00192
In6 0.00312 0.00197 -0.00247
In7 -0.00152 0.00132 -0.00255
In8 0.00048 -0.00040 0.00018
In9 0.00009 0.00021 -0.00004
In10 0.00020 -0.00060 -0.00043
In11 0.00006 0.00106 0.00093
In12 0.00013 0.00037 0.00130
In13 -0.00047 0.00012 0.00141
In14 -0.00054 -0.00190 -0.00962
In15 0.01564 0.00204 0.00816
In16 0.00037 0.00056 0.00051

Si11 moved by -0.01500 0.00001 -0.00006; energy -245367.731471
Si1 0.00040 -0.00043 0.00015
Si2 -0.00012 -0.00008 0.00003
Si3 -0.00009 0.00011 0.00083
Si4 -0.00053 0.00048 -0.00074
Si5 -0.00050 -0.00017 -0.00017
Si6 0.00009 0.00025 0.00013
Si7 0.00060 0.00130 0.00824
Si8 -0.00034 0.00089 -0.00004
Si9 0.00016 -0.00026 0.00084
Si10 0.00323 0.00036 0.00118
Si11 0.19618 0.01686 -0.03883
Si12 -0.00012 -0.00019 -0.00033
Si13 0.00064 -0.00028 0.00021
Si14 -0.00030 -0.00001 -0.00016
Si15 0.00037 -0.00080 0.00130
Si16 -0.00022 0.00042 -0.00066
Si17 -0.00093 0.00054 0.00019
Si18 0.00051 0.00035 -0.00010
Si19 -0.00347 -0.00298 0.00103
Si20 -0.00085 0.00011 0.00056
Si21 0.00009 0.00018 0.00112
Si22 -0.01805 -0.00352 -0.01096
Si23 -0.01202 -0.00378 -0.00157
Si24 0.00006 -0.00052 -0.00099
Ni1 0.00028 -0.00004 -0.00005
Ni2 0.00077 -0.00037 0.00140
Ni3 -0.00019 0.00021 -0.00131
Ni4 0.00053 0.00033 0.00078
Ni5 0.00017 -0.00007 -0.00099
Ni6 -0.00069 0.00034 0.00067
Ni7 -0.00427 -0.00580 -0.00088
Ni8 0.00054 -0.00179 -0.00089
Ni9 0.00023 0.00024 -0.00084
Ni10 -0.00078 -0.00158 -0.00184
Ni11 -0.04453 -0.02247 0.02778
Ni12 -0.01901 0.01453 0.00031
Ni13 -0.00025 -0.00019 0.00054
Ni14 0.00051 0.00011 -0.00031
Ni15 -0.00006 0.00066 -0.00165
Ni16 0.00016 0.00066 0.00054
Ni17 0.00021 0.00005 -0.00037
Ni18 -0.00050 -0.00019 0.00104
Ni19 -0.04518 -0.01676 0.02259
Ni20 -0.00031 -0.00076 -0.00127
Ni21 -0.00138 0.00166 -0.00034
Ni22 -0.00228 -0.00091 0.00027
Ni23 0.00028 -0.00016 -0.00011
Ni24 -0.03448 0.02565 -0.00809
In1 0.00060 -0.00066 -0.00013
In2 0.00007 0.00015 -0.00042
In3 0.00048 -0.00040 0.00103
In4 -0.00052 0.00056 0.00123
In5 -0.00032 0.00059 0.00223
In6 -0.00188 -0.00110 -0.00007
In7 0.00149 0.00026 -0.00045
In8 -0.00007 0.00007 0.00029
In9 0.00022 0.00005 -0.00028
In10 0.00026 -0.00048 -0.00036
In11 0.00139 0.00011 -0.00051
In12 -0.00115 -0.00018 0.00114
In13 -0.00041 0.00053 0.00238
In14 0.00185 0.00093 0.00800
In15 -0.01672 -0.00298 -0.01243
In16 0.00015 0.00035 0.00016

Si11 moved by -0.00337 0.01462 -0.00001; energy -245367.731970
Si1 0.00035 -0.00042 0.00002
Si2 0.00027 0.00014 0.00016
Si3 0.00057 -0.00064 0.00126
Si4 -0.00043 0.00041 -0.00074
Si5 -0.00040 -0.00013 -0.00026
Si6 0.00042 0.00065 0.00031
Si7 -0.00136 -0.00094 0.00867
Si8 -0.00030 0.00078 -0.00030
Si9 0.00035 -0.00008 0.00069
Si10 0.00021 0.03025 -0.01234
Si11 0.02698 -0.13456 0.00060
Si12 -0.00020 -0.00021 -0.00002
Si13 0.00060 -0.00028 0.00011
Si14 0.00010 0.00039 0.00048
Si15 -0.00022 -0.00024 0.00106
Si16 -0.00026 0.00047 -0.00066
Si17 -0.00099 0.00054 0.00005
Si18 0.00008 -0.00027 0.00001
Si19 0.00184 0.00350 0.00069
Si20 -0.00078 0.00009 0.00040
Si21 -0.00006 -0.00002 0.00097
Si22 0.00157 -0.00372 0.00145
Si23 -0.00030 0.01183 0.00049
Si24 -0.00038 -0.00033 -0.00104
Ni1 0.00025 -0.00017 -0.00012
Ni2 0.00029 0.00010 -0.00011
Ni3 -0.00041 0.00033 -0.00111
Ni4 0.00049 0.00038 0.00065
Ni5 0.00021 -0.00009 -0.00121
Ni6 -0.00063 0.00030 0.00066
Ni7 0.00191 0.03766 0.01589
Ni8 0.00068 -0.00172 -0.00082
Ni9 -0.00268 0.00125 0.00162
Ni10 -0.00092 0.00059 -0.00176
Ni11 0.01064 0.00310 -0.00412
Ni12 -0.01634 0.01246 -0.00203
Ni13 -0.00012 -0.00013 0.00067
Ni14 0.00085 -0.00020 0.00076
Ni15 -0.00007 0.00062 -0.00146
Ni16 0.00022 0.00053 0.00083
Ni17 0.00057 0.00038 -0.00078
Ni18 -0.00048 -0.00016 0.00081
Ni19 0.00847 0.00354 -0.00222
Ni20 -0.00026 -0.00074 -0.00091
Ni21 -0.00034 -0.00070 -0.00079
Ni22 -0.00039 -0.00003 -0.00150
Ni23 0.00056 -0.00017 0.00025
Ni24 -0.03004 0.02322 -0.00498
In1 0.00062 -0.00067 0.00006
In2 0.00011 0.00024 -0.00045
In3 0.00019 -0.00014 0.00099
In4 -0.00079 0.00023 0.00044
In5 -0.00038 0.00063 0.00213
In6 0.00057 0.00116 -0.00295
In7 -0.00218 0.01215 -0.00847
In8 0.00029 -0.00010 0.00054
In9 0.00015 0.00016 -0.00031
In10 0.00015 -0.00053 -0.00041
In11 0.00115 0.00079 -0.00059
In12 -0.00044 -0.00028 0.00103
In13 -0.00044 0.00068 0.00190
In14 -0.00030 -0.00056 0.00585
In15 0.00088 -0.00162 -0.00053
In16 0.00031 0.00032 0.00048

Si11 moved by 0.00337 -0.01462 0.00001; energy -245367.731978
Si1 0.00038 -0.00038 -0.00002
Si2 -0.00018 0.00022 0.00137
Si3 -0.00049 -0.00003 0.00006
Si4 -0.00053 0.00056 -0.00075
Si5 -0.00046 -0.00026 -0.00025
Si6 -0.00018 0.00024 -0.00003
Si7 0.00300 -0.00059 -0.00769
Si8 -0.00023 0.00096 0.00007
Si9 0.00016 -0.00025 0.00091
Si10 0.00181 -0.03193 0.01365
Si11 -0.02822 0.13331 -0.00154
Si12 0.00026 -0.00036 -0.00050
Si13 0.00066 -0.00035 0.00010
Si14 -0.00086 0.00023 -0.00078
Si15 0.00076 -0.00096 0.00089
Si16 -0.00020 0.00040 -0.00059
Si17 -0.00091 0.00043 0.00014
Si18 0.00081 0.00048 0.00035
Si19 -0.00102 -0.00351 0.00068
Si20 -0.00083 0.00003 0.00043
Si21 -0.00005 0.00027 0.00113
Si22 -0.00118 0.00164 -0.00120
Si23 -0.00144 -0.01108 -0.00151
Si24 -0.00016 -0.00077 -0.00051
Ni1 0.00024 -0.00006 0.00006
Ni2 0.00059 -0.00050 0.00216
Ni3 -0.00028 0.00023 -0.00125
Ni4 0.00053 0.00023 0.00081
Ni5 0.00011 -0.00004 -0.00036
Ni6 -0.00067 0.00040 0.00051
Ni7 -0.00351 -0.03405 -0.01240
Ni8 0.00044 -0.00202 -0.00092
Ni9 0.00294 -0.00123 -0.00265
Ni10 0.00006 -0.00176 -0.00030
Ni11 -0.01009 -0.00427 0.00641
Ni12 0.01356 -0.01086 0.00087
Ni13 -0.00021 -0.00022 0.00060
Ni14 0.00051 0.00058 -0.00019
Ni15 -0.00002 0.00074 -0.00150
Ni16 0.00005 0.00071 0.00037
Ni17 0.00004 0.00001 -0.00081
Ni18 -0.00050 -0.00016 0.00101
Ni19 -0.00941 -0.00266 0.00008
Ni20 -0.00014 -0.00074 -0.00157
Ni21 -0.00016 0.00148 -0.00049
Ni22 -0.00084 -0.00109 -0.00031
Ni23 0.00011 -0.00002 -0.00003
Ni24 0.03190 -0.02378 0.00262
In1 0.00052 -0.00060 0.00019
In2 0.00008 0.00013 -0.00028
In3 0.00024 -0.00054 0.00053
In4 -0.00006 0.00021 0.00136
In5 -0.00003 0.00090 0.00202
In6 0.00062 -0.00035 0.00048
In7 0.00216 -0.01016 0.00506
In8 0.00013 -0.00024 -0.00007
In9 0.00015 0.00010 -0.00001
In10 0.00031 -0.00056 -0.00038
In11 0.00031 0.00036 0.00100
In12 -0.00058 0.00048 0.00139
In13 -0.00044 -0.00002 0.00189
In14 0.00160 -0.00041 -0.00744
In15 -0.00140 0.00091 -0.00307
In16 0.00022 0.00060 0.00019

Si11 moved by -0.00113 -0.00077 0.01494; energy -245367.732318
Si1 0.00046 -0.00040 -0.00020
Si2 -0.00077 0.00110 0.00166
Si3 -0.00016 0.00008 0.00128
Si4 -0.00049 0.00055 -0.00083
Si5 -0.00047 -0.00021 -0.00024
Si6 0.00009 0.00029 -0.00015
Si7 -0.00348 0.00323 0.01876
Si8 -0.00031 0.00095 0.00001
Si9 0.00008 -0.00045 0.00084
Si10 0.00083 -0.01692 0.00807
Si11 0.05554 0.01839 -0.08691
Si12 -0.00030 0.00017 0.00050
Si13 0.00067 -0.00047 -0.00003
Si14 -0.00022 -0.00017 0.00059
Si15 0.00024 -0.00101 0.00169
Si16 -0.00024 0.00045 -0.00064
Si17 -0.00102 0.00044 0.00010
Si18 0.00053 0.00023 -0.00012
Si19 0.00009 -0.00088 0.00417
Si20 -0.00088 0.00007 0.00066
Si21 0.00011 0.00032 0.00088
Si22 0.00606 -0.00021 0.00270
Si23 -0.00279 -0.00169 -0.00423
Si24 0.00002 -0.00098 -0.00074
Ni1 0.00024 -0.00013 0.00034
Ni2 0.00127 -0.00041 0.00185
Ni3 -0.00040 0.00038 -0.00101
Ni4 0.00042 0.00029 0.00050
Ni5 0.00038 -0.00031 -0.00150
Ni6 -0.00065 0.00034 0.00032
Ni7 0.00005 0.00875 0.00679
Ni8 0.00060 -0.00183 -0.00123
Ni9 -0.00075 -0.00076 -0.00199
Ni10 0.00125 0.00204 0.00163
Ni11 -0.02450 -0.01062 0.00880
Ni12 -0.00759 0.00558 -0.00033
Ni13 -0.00004 -0.00028 0.00088
Ni14 0.00089 -0.00038 0.00063
Ni15 -0.00010 0.00071 -0.00139
Ni16 0.00013 0.00062 0.00047
Ni17 0.00006 0.00047 -0.00121
Ni18 -0.00042 -0.00012 0.00079
Ni19 -0.02374 -0.00908 0.00972
Ni20 -0.00016 -0.00067 -0.00190
Ni21 -0.00055 0.00248 -0.00159
Ni22 -0.00326 -0.00227 0.00190
Ni23 0.00024 -0.00014 0.00011
Ni24 -0.00054 -0.00033 0.00174
In1 0.00065 -0.00060 -0.00011
In2 0.00018 0.00018 -0.00025
In3 0.00018 -0.00053 -0.00014
In4 -0.00051 0.00115 0.00147
In5 0.00015 0.00074 0.00218
In6 0.00021 0.00093 -0.00041
In7 0.00152 -0.00795 0.00128
In8 -0.00028 0.00024 0.00078
In9 0.00015 0.00002 -0.00032
In10 0.00016 -0.00051 -0.00041
In11 0.00042 0.00046 0.00007
In12 -0.00068 -0.00048 0.00169
In13 -0.00035 0.00027 0.00173
In14 -0.00538 0.00600 0.01840
In15 0.00671 0.00275 0.00246
In16 0.00045 0.00013 -0.00051

Si11 moved by 0.00113 0.00077 -0.01494; energy -245367.732286
Si1 0.00027 -0.00040 0.00020
Si2 0.00085 -0.00074 -0.00011
Si3 0.00023 -0.00073 0.00005
Si4 -0.00047 0.00042 -0.00066
Si5 -0.00039 -0.00018 -0.00027
Si6 0.00014 0.00060 0.00043
Si7 0.00472 -0.00432 -0.01692
Si8 -0.00022 0.00079 -0.00023
Si9 0.00042 0.00012 0.00078
Si10 0.00137 0.01621 -0.00783
Si11 -0.05507 -0.01907 0.08895
Si12 0.00035 -0.00075 -0.00100
Si13 0.00058 -0.00016 0.00024
Si14 -0.00052 0.00076 -0.00084
Si15 0.00030 -0.00020 0.00027
Si16 -0.00022 0.00042 -0.00061
Si17 -0.00088 0.00052 0.00008
Si18 0.00034 -0.00002 0.00047
Si19 0.00061 0.00074 -0.00286
Si20 -0.00073 0.00004 0.00017
Si21 -0.00022 -0.00005 0.00122
Si22 -0.00529 -0.00174 -0.00243
Si23 0.00105 0.00246 0.00327
Si24 -0.00055 -0.00012 -0.00082
Ni1 0.00026 -0.00010 -0.00040
Ni2 -0.00039 0.00001 0.00022
Ni3 -0.00030 0.00018 -0.00136
Ni4 0.00060 0.00032 0.00097
Ni5 -0.00005 0.00017 -0.00009
Ni6 -0.00065 0.00035 0.00084
Ni7 -0.00206 -0.00710 -0.00464
Ni8 0.00053 -0.00190 -0.00052
Ni9 0.00101 0.00071 0.00094
Ni10 -0.00205 -0.00315 -0.00363
Ni11 0.02614 0.01018 -0.00676
Ni12 0.00641 -0.00507 -0.00124
Ni13 -0.00029 -0.00007 0.00041
Ni14 0.00047 0.00077 -0.00004
Ni15 0.00001 0.00065 -0.00158
Ni16 0.00015 0.00061 0.00073
Ni17 0.00054 -0.00009 -0.00040
Ni18 -0.00056 -0.00020 0.00102
Ni19 0.02140 0.00922 -0.01145
Ni20 -0.00024 -0.00081 -0.00059
Ni21 0.00008 -0.00169 0.00030
Ni22 0.00195 0.00113 -0.00373
Ni23 0.00042 -0.00005 0.00012
Ni24 -0.00027 0.00144 -0.00443
In1 0.00050 -0.00067 0.00035
In2 0.00001 0.00019 -0.00048
In3 0.00024 -0.00015 0.00168
In4 -0.00032 -0.00069 0.00039
In5 -0.00057 0.00078 0.00196
In6 0.00100 -0.00011 -0.00208
In7 -0.00156 0.00982 -0.00435
In8 0.00069 -0.00058 -0.00030
In9 0.00016 0.00023 0.00000
In10 0.00030 -0.00058 -0.00037
In11 0.00104 0.00071 0.00036
In12 -0.00033 0.00067 0.00074
In13 -0.00053 0.00039 0.00206
In14 0.00710 -0.00735 -0.02125
In15 -0.00762 -0.00355 -0.00617
In16 0.00009 0.00078 0.00118

Si12 moved by 0.01500 -0.00001 0.00006; energy -245367.731811
Si1 0.00035 -0.00016 0.00079
Si2 0.00008 0.00022 0.00073
Si3 0.00002 -0.00031 0.00063
Si4 -0.00025 0.00020 -0.00085
Si5 -0.00035 0.00001 -0.00042
Si6 0.00023 0.00046 0.00020
Si7 0.00083 -0.00078 0.00038
Si8 0.00057 -0.00236 -0.00617
Si9 -0.00256 0.00367 0.00016
Si10 0.00115 0.00008 0.00013
Si11 0.00027 -0.00053 0.00054
Si12 -0.15435 -0.01998 0.01012
Si13 0.00092 0.00001 -0.00002
Si14 -0.00039 0.00023 -0.00023
Si15 0.00023 -0.00062 0.00101
Si16 -0.00049 0.00070 -0.00101
Si17 -0.00102 0.00022 0.00030
Si18 0.00042 0.00008 0.00028
Si19 0.00032 -0.00005 0.00054
Si20 0.00299 0.00290 0.00052
Si21 0.03433 0.01018 0.01556
Si22 0.00024 -0.00119 0.00011
Si23 -0.00094 0.00056 -0.00031
Si24 0.00676 0.00436 -0.00117
Ni1 -0.00013 0.00002 -0.00035
Ni2 0.00039 -0.00025 0.00101
Ni3 -0.00031 -0.00048 -0.00153
Ni4 0.00061 0.00093 0.00187
Ni5 0.00016 -0.00006 -0.00072
Ni6 -0.00054 0.00038 0.00080
Ni7 -0.00082 0.00052 0.00100
Ni8 0.00293 0.00950 0.00268
Ni9 0.00008 0.00001 -0.00043
Ni10 -0.00051 -0.00048 -0.00108
Ni11 0.00070 -0.00025 0.00149
Ni12 -0.00066 0.00032 -0.00068
Ni13 0.00023 -0.00022 0.00148
Ni14 0.00074 0.00016 0.00024
Ni15 0.00107 -0.00052 -0.00225
Ni16 0.00101 0.00055 -0.00012
Ni17 0.00026 0.00029 -0.00087
Ni18 -0.00051 -0.00009 0.00064
Ni19 -0.00064 0.00045 -0.00051
Ni20 0.05240 0.01805 -0.02364
Ni21 -0.00023 0.00031 -0.00059
Ni22 -0.00055 -0.00052 -0.00085
Ni23 0.03793 -0.02724 0.00257
Ni24 -0.00021 0.00049 -0.00132
In1 0.00061 -0.00067 0.00023
In2 0.00009 0.00026 -0.00033
In3 -0.00036 -0.00091 0.00132
In4 -0.00005 0.00023 -0.00001
In5 -0.00257 0.00038 0.00046
In6 0.00074 0.00007 -0.00134
In7 0.00005 0.00083 -0.00179
In8 0.00194 -0.00033 0.00089
In9 0.00015 0.00013 -0.00027
In10 0.00022 -0.00055 -0.00055
In11 0.00040 0.00158 0.00005
In12 -0.00006 -0.00043 0.00138
In13 0.01677 0.00185 0.01281
In14 0.00059 -0.00012 -0.00066
In15 -0.00015 -0.00053 -0.00183
In16 -0.00112 -0.00158 -0.01100

Si12 moved by -0.01500 0.00001 -0.00006; energy -245367.731867
Si1 0.00037 -0.00065 -0.00077
Si2 0.00000 0.00015 0.00081
Si3 0.00005 -0.00035 0.00070
Si4 -0.00071 0.00077 -0.00063
Si5 -0.00051 -0.00040 -0.00008
Si6 0.00001 0.00042 0.00010
Si7 0.00083 -0.00068 0.00050
Si8 -0.00116 0.00411 0.00589
Si9 0.00302 -0.00431 0.00161
Si10 0.00102 -0.00015 0.00010
Si11 -0.00005 -0.00012 0.00119
Si12 0.15451 0.01606 -0.00844
Si13 0.00034 -0.00063 0.00024
Si14 -0.00036 0.00038 -0.00007
Si15 0.00031 -0.00059 0.00094
Si16 0.00002 0.00016 -0.00024
Si17 -0.00088 0.00075 -0.00012
Si18 0.00046 0.00014 0.00008
Si19 0.00038 -0.00004 0.00073
Si20 -0.00455 -0.00265 0.00021
Si21 -0.03624 -0.01060 -0.01460
Si22 0.00026 -0.00081 0.00019
Si23 -0.00079 0.00018 -0.00066
Si24 -0.00741 -0.00542 -0.00041
Ni1 0.00062 -0.00025 0.00028
Ni2 0.00049 -0.00016 0.00104
Ni3 -0.00036 0.00102 -0.00085
Ni4 0.00044 -0.00027 -0.00037
Ni5 0.00017 -0.00008 -0.00085
Ni6 -0.00075 0.00031 0.00036
Ni7 -0.00132 0.00072 0.00113
Ni8 -0.00157 -0.01295 -0.00424
Ni9 0.00019 -0.00001 -0.00063
Ni10 -0.00034 -0.00068 -0.00094
Ni11 0.00008 -0.00063 0.00055
Ni12 -0.00071 0.00032 -0.00067
Ni13 -0.00056 -0.00012 -0.00021
Ni14 0.00062 0.00023 0.00033
Ni15 -0.00115 0.00188 -0.00076
Ni16 -0.00074 0.00067 0.00136
Ni17 0.00034 0.00010 -0.00072
Ni18 -0.00047 -0.00022 0.00117
Ni19 -0.00070 0.00018 -0.00143
Ni20 -0.04978 -0.01809 0.01932
Ni21 -0.00026 0.00046 -0.00072
Ni22 -0.00071 -0.00059 -0.00099
Ni23 -0.03944 0.02912 -0.00245
Ni24 -0.00023 0.00034 -0.00132
In1 0.00053 -0.00060 0.00002
In2 0.00011 0.00011 -0.00040
In3 0.00078 0.00024 0.00025
In4 -0.00078 0.00019 0.00182
In5 0.00218 0.00132 0.00360
In6 0.00047 0.00075 -0.00112
In7 -0.00006 0.00081 -0.00124
In8 -0.00150 -0.00004 -0.00040
In9 0.00015 0.00012 -0.00005
In10 0.00024 -0.00053 -0.00023
In11 0.00104 -0.00043 0.00036
In12 -0.00093 0.00064 0.00108
In13 -0.01702 -0.00103 -0.00831
In14 0.00075 -0.00085 -0.00091
In15 -0.00045 -0.00020 -0.00181
In16 0.00172 0.00249 0.01169

Si12 moved by -0.00337 0.01462 -0.00001; energy -245367.731810
Si1 0.00054 -0.00024 -0.00082
Si2 0.00007 0.00012 0.00081
Si3 0.00005 -0.00038 0.00061
Si4 -0.00014 0.00035 -0.00033
Si5 -0.00028 -0.00011 -0.00016
Si6 0.00010 0.00043 0.00006
Si7 0.00078 -0.00068 0.00049
Si8 -0.00342 0.00105 0.00562
Si9 0.00290 0.03793 -0.01510
Si10 0.00107 0.00002 0.00004
Si11 -0.00002 -0.00023 0.00139
Si12 0.01882 -0.15644 -0.00554
Si13 0.00082 -0.00003 0.00022
Si14 -0.00038 0.00034 -0.00011
Si15 0.00028 -0.00059 0.00093
Si16 -0.00048 0.00066 -0.00050
Si17 -0.00119 0.00029 -0.00011
Si18 0.00040 0.00017 0.00014
Si19 0.00031 -0.00002 0.00074
Si20 0.00086 0.00425 0.00047
Si21 0.00456 -0.00152 0.00191
Si22 0.00028 -0.00099 0.00035
Si23 -0.00096 0.00039 -0.00064
Si24 0.00305 0.00785 -0.00023
Ni1 0.00004 0.00024 -0.00087
Ni2 0.00042 -0.00021 0.00106
Ni3 -0.00180 0.00099 -0.00010
Ni4 0.00028 0.00130 0.00135
Ni5 0.00020 -0.00014 -0.00072
Ni6 -0.00056 0.00044 0.00026
Ni7 -0.00113 0.00071 0.00080
Ni8 0.00645 0.04914 0.01841
Ni9 0.00016 0.00007 -0.00052
Ni10 -0.00037 -0.00060 -0.00098
Ni11 0.00037 -0.00064 0.00074
Ni12 -0.00068 0.00032 -0.00073
Ni13 0.00011 -0.00061 0.00110
Ni14 0.00065 0.00027 0.00037
Ni15 -0.00102 0.00075 -0.00128
Ni16 0.00088 0.00077 -0.00042
Ni17 0.00034 0.00022 -0.00087
Ni18 -0.00039 -0.00009 0.00118
Ni19 -0.00072 0.00036 -0.00112
Ni20 0.00960 0.00355 -0.00467
Ni21 -0.00031 0.00042 -0.00070
Ni22 -0.00056 -0.00073 -0.00083
Ni23 -0.03734 0.03165 -0.00299
Ni24 -0.00014 0.00044 -0.00134
In1 0.00053 -0.00060 0.00010
In2 0.00012 0.00017 -0.00028
In3 0.00017 0.00018 -0.00070
In4 -0.00107 0.00047 0.00025
In5 -0.00138 0.01794 -0.01029
In6 0.00039 0.00048 -0.00132
In7 0.00001 0.00083 -0.00141
In8 -0.00075 0.00107 -0.00039
In9 0.00012 0.00018 -0.00016
In10 0.00032 -0.00061 -0.00038
In11 0.00125 0.00002 0.00031
In12 -0.00024 0.00046 0.00167
In13 -0.00129 -0.00185 0.00342
In14 0.00079 -0.00075 -0.00103
In15 -0.00035 -0.00018 -0.00202
In16 -0.00113 0.00094 0.01487

Si12 moved by 0.00337 -0.01462 0.00001; energy -245367.731839
Si1 0.00019 -0.00055 0.00083
Si2 0.00001 0.00024 0.00073
Si3 0.00003 -0.00028 0.00071
Si4 -0.00082 0.00062 -0.00114
Si5 -0.00058 -0.00028 -0.00034
Si6 0.00014 0.00046 0.00023
Si7 0.00088 -0.00078 0.00040
Si8 0.00287 0.00075 -0.00591
Si9 -0.00214 -0.03633 0.01555
Si10 0.00110 -0.00010 0.00018
Si11 0.00024 -0.00042 0.00035
Si12 -0.01542 0.15647 0.00696
Si13 0.00043 -0.00061 0.00000
Si14 -0.00038 0.00027 -0.00020
Si15 0.00026 -0.00062 0.00102
Si16 0.00002 0.00021 -0.00076
Si17 -0.00071 0.00067 0.00029
Si18 0.00049 0.00004 0.00021
Si19 0.00039 -0.00007 0.00054
Si20 -0.00259 -0.00423 0.00026
Si21 -0.00439 0.00190 0.00034
Si22 0.00022 -0.00100 -0.00005
Si23 -0.00077 0.00035 -0.00032
Si24 -0.00365 -0.00885 -0.00133
Ni1 0.00045 -0.00047 0.00081
Ni2 0.00046 -0.00019 0.00099
Ni3 0.00110 -0.00045 -0.00231
Ni4 0.00076 -0.00068 0.00016
Ni5 0.00012 0.00000 -0.00086
Ni6 -0.00074 0.00025 0.00090
Ni7 -0.00101 0.00053 0.00132
Ni8 -0.00605 -0.05604 -0.02190
Ni9 0.00011 -0.00007 -0.00054
Ni10 -0.00048 -0.00055 -0.00104
Ni11 0.00040 -0.00023 0.00128
Ni12 -0.00069 0.00033 -0.00062
Ni13 -0.00045 0.00026 0.00017
Ni14 0.00070 0.00012 0.00020
Ni15 0.00095 0.00060 -0.00170
Ni16 -0.00065 0.00043 0.00166
Ni17 0.00027 0.00017 -0.00072
Ni18 -0.00059 -0.00022 0.00063
Ni19 -0.00062 0.00027 -0.00083
Ni20 -0.01022 -0.00534 0.00237
Ni21 -0.00017 0.00035 -0.00061
Ni22 -0.00069 -0.00038 -0.00100
Ni23 0.03550 -0.03022 0.00309
Ni24 -0.00030 0.00039 -0.00130
In1 0.00062 -0.00067 0.00015
In2 0.00008 0.00020 -0.00045
In3 0.00024 -0.00084 0.00226
In4 0.00021 -0.00004 0.00158
In5 0.00091 -0.01717 0.01523
In6 0.00082 0.00035 -0.00113
In7 -0.00002 0.00082 -0.00162
In8 0.00120 -0.00142 0.00088
In9 0.00019 0.00008 -0.00016
In10 0.00014 -0.00048 -0.00040
In11 0.00021 0.00114 0.00010
In12 -0.00076 -0.00027 0.00076
In13 0.00025 0.00246 0.00030
In14 0.00055 -0.00023 -0.00054
In15 -0.00025 -0.00055 -0.00162
In16 0.00168 -0.00006 -0.01406

Si12 moved by -0.00113 -0.00077 0.01494; energy -245367.732084
Si1 -0.00016 0.00005 0.00045
Si2 0.00008 0.00016 0.00061
Si3 0.00003 -0.00026 0.00060
Si4 -0.00062 0.00072 -0.00043
Si5 -0.00044 -0.00025 -0.00023
Si6 0.00008 0.00046 0.00011
Si7 0.00077 -0.00065 0.00061
Si8 -0.00829 0.00773 0.02459
Si9 -0.00053 -0.02042 0.00772
Si10 0.00103 -0.00011 0.00011
Si11 0.00017 -0.00004 0.00163
Si12 0.02182 0.00527 -0.11983
Si13 0.00108 -0.00072 0.00093
Si14 -0.00029 0.00028 -0.00027
Si15 0.00020 -0.00062 0.00097
Si16 -0.00048 0.00033 -0.00024
Si17 -0.00086 0.00058 -0.00023
Si18 0.00035 0.00014 0.00008
Si19 0.00032 0.00000 0.00093
Si20 -0.00069 -0.00102 0.00482
Si21 0.01337 0.00409 0.00581
Si22 0.00035 -0.00100 0.00021
Si23 -0.00057 0.00021 -0.00056
Si24 -0.00034 -0.00184 -0.00223
Ni1 0.00104 -0.00027 0.00061
Ni2 0.00039 -0.00017 0.00129
Ni3 -0.00138 -0.00049 -0.00125
Ni4 0.00201 0.00265 0.00476
Ni5 0.00022 -0.00010 -0.00104
Ni6 -0.00024 0.00000 -0.00014
Ni7 -0.00102 0.00045 0.00039
Ni8 0.00547 0.01622 0.00771
Ni9 0.00008 0.00001 -0.00053
Ni10 -0.00042 -0.00066 -0.00121
Ni11 -0.00014 -0.00047 0.00060
Ni12 -0.00067 0.00026 -0.00041
Ni13 0.00007 -0.00084 0.00118
Ni14 0.00071 0.00014 0.00055
Ni15 0.00016 0.00218 -0.00146
Ni16 -0.00217 -0.00142 0.00453
Ni17 0.00033 0.00018 -0.00098
Ni18 -0.00075 0.00011 0.00032
Ni19 -0.00065 0.00026 -0.00185
Ni20 -0.02647 -0.01303 0.01244
Ni21 -0.00030 0.00044 -0.00065
Ni22 -0.00055 -0.00059 -0.00098
Ni23 -0.00166 0.00106 0.00393
Ni24 -0.00011 0.00021 -0.00105
In1 0.00061 -0.00061 0.00017
In2 0.00018 0.00023 -0.00031
In3 -0.00016 -0.00013 -0.00012
In4 -0.00077 -0.00012 0.00142
In5 -0.00050 -0.01531 0.01003
In6 0.00063 0.00044 -0.00105
In7 -0.00009 0.00073 -0.00115
In8 0.00000 0.00044 0.00082
In9 0.00011 0.00014 -0.00015
In10 0.00021 -0.00062 -0.00034
In11 0.00125 0.00035 0.00013
In12 -0.00030 0.00036 0.00150
In13 0.01083 0.00278 0.00624
In14 0.00051 -0.00096 -0.00156
In15 -0.00016 -0.00029 -0.00222
In16 -0.01270 0.01334 0.03367

Si12 moved by 0.00113 0.00077 -0.01494; energy -245367.732099
Si1 0.00088 -0.00084 -0.00042
Si2 0.00000 0.00020 0.00094
Si3 0.00005 -0.00040 0.00071
Si4 -0.00034 0.00024 -0.00106
Si5 -0.00042 -0.00014 -0.00028
Si6 0.00016 0.00042 0.00018
Si7 0.00089 -0.00081 0.00028
Si8 0.00839 -0.00654 -0.02643
Si9 0.00099 0.02068 -0.00609
Si10 0.00114 0.00003 0.00011
Si11 0.00004 -0.00060 0.00009
Si12 -0.02282 -0.00594 0.11841
Si13 0.00014 0.00012 -0.00079
Si14 -0.00047 0.00033 -0.00004
Si15 0.00034 -0.00059 0.00098
Si16 0.00002 0.00053 -0.00102
Si17 -0.00104 0.00038 0.00041
Si18 0.00054 0.00007 0.00028
Si19 0.00039 -0.00011 0.00034
Si20 -0.00091 0.00114 -0.00404
Si21 -0.01375 -0.00386 -0.00361
Si22 0.00014 -0.00099 0.00009
Si23 -0.00116 0.00052 -0.00039
Si24 -0.00017 0.00073 0.00070
Ni1 -0.00054 0.00004 -0.00069
Ni2 0.00048 -0.00023 0.00076
Ni3 0.00069 0.00109 -0.00115
Ni4 -0.00100 -0.00207 -0.00326
Ni5 0.00010 -0.00003 -0.00053
Ni6 -0.00106 0.00070 0.00133
Ni7 -0.00112 0.00080 0.00174
Ni8 -0.00443 -0.02036 -0.00933
Ni9 0.00019 -0.00002 -0.00053
Ni10 -0.00042 -0.00050 -0.00080
Ni11 0.00092 -0.00040 0.00145
Ni12 -0.00069 0.00039 -0.00092
Ni13 -0.00040 0.00049 0.00007
Ni14 0.00065 0.00024 0.00001
Ni15 -0.00027 -0.00084 -0.00154
Ni16 0.00247 0.00267 -0.00329
Ni17 0.00027 0.00021 -0.00060
Ni18 -0.00024 -0.00042 0.00153
Ni19 -0.00069 0.00037 -0.00010
Ni20 0.02706 0.01195 -0.01496
Ni21 -0.00018 0.00033 -0.00066
Ni22 -0.00071 -0.00052 -0.00086
Ni23 0.00265 -0.00151 -0.00366
Ni24 -0.00033 0.00063 -0.00160
In1 0.00054 -0.00066 0.00008
In2 0.00001 0.00015 -0.00042
In3 0.00059 -0.00058 0.00163
In4 -0.00007 0.00057 0.00043
In5 0.00008 0.01628 -0.00567
In6 0.00057 0.00038 -0.00141
In7 0.00009 0.00090 -0.00187
In8 0.00045 -0.00079 -0.00031
In9 0.00019 0.00011 -0.00017
In10 0.00024 -0.00047 -0.00046
In11 0.00018 0.00082 0.00030
In12 -0.00071 -0.00017 0.00095
In13 -0.01148 -0.00207 -0.00239
In14 0.00082 -0.00001 -0.00002
In15 -0.00044 -0.00044 -0.00143
In16 0.01253 -0.01163 -0.03099

Si13 moved by 0.01500 -0.00001 0.00006; energy -245367.731983
Si1 0.00487 0.00960 0.00001
Si2 0.00003 0.00020 0.00070
Si3 -0.00003 -0.00026 0.00076
Si4 -0.00290 -0.00119 -0.00134
Si5 -0.00113 -0.00252 -0.00577
Si6 0.00015 0.00059 0.00029
Si7 0.00084 -0.00080 0.00054
Si8 0.01210 -0.00082 0.00257
Si9 -0.00027 0.00072 0.00405
Si10 0.00108 -0.00003 0.00013
Si11 0.00009 -0.00036 0.00091
Si12 0.00032 -0.00002 0.00026
Si13 -0.14006 -0.05566 0.01859
Si14 -0.00049 0.00031 -0.00007
Si15 0.00037 -0.00066 0.00103
Si16 0.01114 -0.00088 -0.00125
Si17 0.00313 0.00260 0.00073
Si18 0.00051 0.00026 0.00070
Si19 0.00040 -0.00004 0.00073
Si20 0.01470 -0.00517 -0.00606
Si21 -0.00047 0.00088 -0.00213
Si22 0.00025 -0.00102 0.00018
Si23 -0.00088 0.00039 -0.00033
Si24 0.00010 -0.00047 -0.00180
Ni1 0.00642 0.00653 -0.00864
Ni2 0.00041 -0.00033 0.00104
Ni3 0.00010 0.00645 0.00235
Ni4 0.00237 0.00298 -0.00122
Ni5 0.00009 0.00004 -0.00148
Ni6 -0.00161 -0.00001 0.00016
Ni7 -0.00108 0.00063 0.00101
Ni8 -0.00013 -0.00042 -0.00152
Ni9 0.00014 -0.00002 -0.00058
Ni10 -0.00037 -0.00053 -0.00099
Ni11 0.00040 -0.00039 0.00105
Ni12 -0.00068 0.00026 -0.00071
Ni13 0.00849 0.00707 0.01114
Ni14 0.00066 0.00037 0.00052
Ni15 0.04235 0.01516 -0.01461
Ni16 0.03666 0.01303 0.00999
Ni17 0.00037 0.00002 -0.00119
Ni18 -0.00082 0.00253 -0.00601
Ni19 -0.00074 0.00039 -0.00103
Ni20 0.00118 -0.00133 -0.00132
Ni21 -0.00026 0.00039 -0.00060
Ni22 -0.00065 -0.00050 -0.00097
Ni23 0.00093 -0.00037 0.00012
Ni24 -0.00021 0.00042 -0.00135
In1 0.00109 -0.00085 -0.00060
In2 -0.00051 0.00042 -0.00167
In3 0.00014 -0.00036 0.00083
In4 -0.00043 0.00017 0.00093
In5 -0.00011 0.00098 0.00217
In6 0.00061 0.00045 -0.00120
In7 0.00005 0.00080 -0.00150
In8 0.00029 -0.00022 -0.00005
In9 0.00015 -0.00007 0.00053
In10 0.00026 -0.00002 0.00092
In11 0.00073 0.00070 0.00040
In12 -0.00045 0.00007 0.00118
In13 -0.00030 0.00023 0.00187
In14 0.00073 -0.00052 -0.00078
In15 -0.00032 -0.00035 -0.00183
In16 0.00022 0.00050 0.00022

Si13 moved by -0.01500 0.00001 -0.00006; energy -245367.731900
Si1 -0.00414 -0.01043 0.00000
Si2 0.00005 0.00016 0.00084
Si3 0.00010 -0.00040 0.00056
Si4 0.00193 0.00219 -0.00012
Si5 0.00022 0.00206 0.00522
Si6 0.00009 0.00030 0.00000
Si7 0.00082 -0.00067 0.00035
Si8 -0.01248 0.00210 -0.00245
Si9 0.00073 -0.00103 -0.00244
Si10 0.00109 -0.00005 0.00010
Si11 0.00012 -0.00028 0.00083
Si12 -0.00026 -0.00055 -0.00076
Si13 0.14162 0.05507 -0.02034
Si14 -0.00027 0.00030 -0.00024
Si15 0.00017 -0.00055 0.00093
Si16 -0.01160 0.00170 -0.00017
Si17 -0.00503 -0.00162 -0.00061
Si18 0.00038 -0.00005 -0.00034
Si19 0.00030 -0.00006 0.00055
Si20 -0.01659 0.00589 0.00750
Si21 0.00038 -0.00062 0.00423
Si22 0.00024 -0.00097 0.00012
Si23 -0.00086 0.00035 -0.00063
Si24 -0.00064 -0.00064 0.00024
Ni1 -0.00556 -0.00621 0.00802
Ni2 0.00046 -0.00008 0.00100
Ni3 -0.00095 -0.00632 -0.00484
Ni4 -0.00125 -0.00204 0.00259
Ni5 0.00023 -0.00018 -0.00009
Ni6 0.00033 0.00071 0.00097
Ni7 -0.00106 0.00062 0.00110
Ni8 0.00125 -0.00332 -0.00020
Ni9 0.00013 0.00001 -0.00048
Ni10 -0.00048 -0.00062 -0.00103
Ni11 0.00037 -0.00048 0.00098
Ni12 -0.00069 0.00039 -0.00063
Ni13 -0.00894 -0.00782 -0.01023
Ni14 0.00070 0.00001 0.00005
Ni15 -0.04551 -0.01507 0.01299
Ni16 -0.03356 -0.01075 -0.00772
Ni17 0.00023 0.00036 -0.00040
Ni18 -0.00022 -0.00281 0.00782
Ni19 -0.00059 0.00025 -0.00092
Ni20 -0.00157 -0.00015 -0.00112
Ni21 -0.00022 0.00038 -0.00072
Ni22 -0.00060 -0.00061 -0.00087
Ni23 -0.00025 0.00018 0.00009
Ni24 -0.00022 0.00041 -0.00129
In1 0.00007 -0.00041 0.00086
In2 0.00072 -0.00005 0.00093
In3 0.00028 -0.00031 0.00073
In4 -0.00042 0.00026 0.00088
In5 -0.00032 0.00054 0.00196
In6 0.00060 0.00037 -0.00126
In7 -0.00005 0.00084 -0.00153
In8 0.00014 -0.00013 0.00052
In9 0.00015 0.00032 -0.00084
In10 0.00019 -0.00108 -0.00171
In11 0.00074 0.00045 0.00002
In12 -0.00056 0.00013 0.00126
In13 -0.00059 0.00043 0.00191
In14 0.00060 -0.00046 -0.00079
In15 -0.00028 -0.00037 -0.00181
In16 0.00031 0.00042 0.00046

Si13 moved by -0.00337 0.01462 -0.00001; energy -245367.731922
Si1 0.00912 0.00634 0.00001
Si2 0.00004 0.00006 0.00072
Si3 0.00013 -0.00037 0.00059
Si4 -0.00420 0.01116 -0.00016
Si5 -0.00252 -0.00135 0.00500
Si6 0.00028 0.00053 -0.00034
Si7 0.00076 -0.00068 0.00036
Si8 -0.00426 0.01235 -0.00230
Si9 0.00105 -0.00046 0.00410
Si10 0.00107 -0.00008 0.00008
Si11 0.00007 -0.00029 0.00071
Si12 0.00028 0.00002 -0.00074
Si13 -0.02160 -0.14621 -0.02187
Si14 -0.00033 0.00029 -0.00005
Si15 0.00016 -0.00050 0.00094
Si16 -0.00125 -0.00227 -0.00003
Si17 0.00016 0.00482 -0.00062
Si18 0.00056 0.00010 0.00001
Si19 0.00031 -0.00004 0.00060
Si20 -0.01012 0.01385 0.00761
Si21 0.00075 -0.00011 -0.00221
Si22 0.00030 -0.00097 0.00013
Si23 -0.00083 0.00031 -0.00053
Si24 -0.00013 -0.00003 0.00025
Ni1 0.00545 0.00986 -0.01052
Ni2 0.00035 -0.00021 0.00099
Ni3 0.00450 0.04667 0.01307
Ni4 0.00383 0.03383 -0.00697
Ni5 0.00002 -0.00007 -0.00040
Ni6 -0.00077 -0.00065 0.00100
Ni7 -0.00102 0.00063 0.00107
Ni8 -0.00028 -0.00078 -0.00069
Ni9 0.00012 0.00001 -0.00050
Ni10 -0.00043 -0.00053 -0.00106
Ni11 0.00038 -0.00043 0.00097
Ni12 -0.00072 0.00041 -0.00065
Ni13 0.00454 0.00702 0.00908
Ni14 0.00087 0.00022 0.00003
Ni15 0.00648 0.00291 -0.00526
Ni16 0.00233 0.00282 0.00258
Ni17 0.00043 0.00020 -0.00009
Ni18 0.00211 0.00006 0.00792
Ni19 -0.00064 0.00024 -0.00086
Ni20 0.00136 -0.00098 -0.00064
Ni21 -0.00020 0.00034 -0.00072
Ni22 -0.00058 -0.00054 -0.00088
Ni23 0.00000 0.00046 0.00007
Ni24 -0.00020 0.00036 -0.00131
In1 0.00024 -0.00022 0.00092
In2 0.00064 0.00036 -0.00169
In3 0.00028 -0.00034 0.00072
In4 -0.00032 0.00026 0.00082
In5 -0.00040 0.00085 0.00199
In6 0.00060 0.00038 -0.00121
In7 -0.00005 0.00084 -0.00148
In8 0.00019 -0.00012 0.00046
In9 -0.00005 0.00010 -0.00085
In10 0.00060 -0.00109 0.00090
In11 0.00070 0.00048 0.00007
In12 -0.00053 0.00016 0.00125
In13 -0.00025 0.00043 0.00184
In14 0.00061 -0.00043 -0.00079
In15 -0.00028 -0.00033 -0.00188
In16 0.00032 0.00037 0.00045

Si13 moved by 0.00337 -0.01462 0.00001; energy -245367.732018
Si1 -0.00837 -0.00714 -0.00001
Si2 0.00004 0.00031 0.00082
Si3 -0.00006 -0.00029 0.00074
Si4 0.00329 -0.01018 -0.00148
Si5 0.00172 0.00103 -0.00554
Si6 -0.00005 0.00035 0.00064
Si7 0.00090 -0.00078 0.00053
Si8 0.00420 -0.01065 0.00242
Si9 -0.00053 0.00010 -0.00249
Si10 0.00111 0.00000 0.00014
Si11 0.00014 -0.00036 0.00103
Si12 -0.00022 -0.00059 0.00023
Si13 0.02292 0.14525 0.02020
Si14 -0.00043 0.00032 -0.00026
Si15 0.00038 -0.00071 0.00101
Si16 0.00076 0.00314 -0.00120
Si17 -0.00208 -0.00386 0.00073
Si18 0.00033 0.00011 0.00034
Si19 0.00039 -0.00006 0.00068
Si20 0.00785 -0.01360 -0.00618
Si21 -0.00089 0.00042 0.00431
Si22 0.00020 -0.00102 0.00017
Si23 -0.00090 0.00043 -0.00044
Si24 -0.00041 -0.00107 -0.00182
Ni1 -0.00459 -0.00988 0.01009
Ni2 0.00053 -0.00019 0.00105
Ni3 -0.00467 -0.04291 -0.01410
Ni4 -0.00317 -0.03610 0.00946
Ni5 0.00031 -0.00007 -0.00118
Ni6 -0.00052 0.00134 0.00013
Ni7 -0.00112 0.00062 0.00104
Ni8 0.00140 -0.00297 -0.00101
Ni9 0.00014 -0.00002 -0.00056
Ni10 -0.00041 -0.00063 -0.00095
Ni11 0.00040 -0.00045 0.00106
Ni12 -0.00065 0.00024 -0.00069
Ni13 -0.00534 -0.00785 -0.00838
Ni14 0.00049 0.00016 0.00054
Ni15 -0.00619 -0.00130 0.00217
Ni16 -0.00237 -0.00175 -0.00148
Ni17 0.00017 0.00019 -0.00149
Ni18 -0.00315 -0.00033 -0.00612
Ni19 -0.00069 0.00039 -0.00109
Ni20 -0.00177 -0.00051 -0.00183
Ni21 -0.00029 0.00043 -0.00060
Ni22 -0.00068 -0.00056 -0.00096
Ni23 0.00067 -0.00066 0.00014
Ni24 -0.00024 0.00047 -0.00132
In1 0.00090 -0.00105 -0.00066
In2 -0.00043 0.00002 0.00095
In3 0.00014 -0.00033 0.00084
In4 -0.00053 0.00017 0.00100
In5 -0.00003 0.00067 0.00215
In6 0.00061 0.00044 -0.00125
In7 0.00004 0.00080 -0.00155
In8 0.00023 -0.00023 0.00001
In9 0.00036 0.00016 0.00054
In10 -0.00013 -0.00001 -0.00170
In11 0.00078 0.00067 0.00035
In12 -0.00048 0.00005 0.00119
In13 -0.00064 0.00022 0.00193
In14 0.00072 -0.00056 -0.00079
In15 -0.00032 -0.00040 -0.00176
In16 0.00021 0.00055 0.00023

Si13 moved by -0.00113 -0.00077 0.01494; energy -245367.732366
Si1 -0.00032 -0.00168 -0.00471
Si2 -0.00006 0.00012 0.00122
Si3 0.00009 -0.00033 0.00085
Si4 -0.00157 0.00060 -0.00487
Si5 -0.00674 0.00510 0.01776
Si6 0.00042 0.00044 0.00013
Si7 0.00077 -0.00073 0.00036
Si8 0.00137 -0.00147 0.00515
Si9 0.00123 0.00110 0.00625
Si10 0.00108 -0.00006 0.00013
Si11 0.00001 -0.00034 0.00073
Si12 -0.00012 -0.00025 0.00060
Si13 0.03382 -0.00464 -0.08415
Si14 -0.00032 0.00040 0.00027
Si15 0.00010 -0.00048 0.00126
Si16 -0.00182 0.00202 -0.00481
Si17 -0.00079 -0.00035 0.00337
Si18 0.00045 -0.00023 0.00008
Si19 0.00035 -0.00001 0.00059
Si20 -0.00935 0.00593 0.00770
Si21 -0.00121 -0.00125 0.00725
Si22 0.00038 -0.00103 0.00026
Si23 -0.00094 0.00035 -0.00047
Si24 0.00103 -0.00159 -0.00021
Ni1 -0.00853 -0.00820 0.01228
Ni2 0.00053 -0.00026 0.00052
Ni3 0.00219 0.00994 0.00329
Ni4 -0.00171 -0.00919 0.00710
Ni5 0.00041 0.00016 -0.00127
Ni6 -0.00007 0.00007 -0.00008
Ni7 -0.00106 0.00061 0.00112
Ni8 0.00060 -0.00319 0.00147
Ni9 0.00014 0.00003 -0.00063
Ni10 -0.00024 -0.00074 -0.00108
Ni11 0.00034 -0.00040 0.00103
Ni12 -0.00069 0.00034 -0.00057
Ni13 0.00403 0.00868 0.01086
Ni14 0.00052 0.00029 -0.00069
Ni15 -0.01616 -0.00652 0.00524
Ni16 0.00434 0.00322 0.00567
Ni17 0.00012 -0.00007 -0.00136
Ni18 -0.00209 0.00086 -0.00264
Ni19 -0.00067 0.00032 -0.00094
Ni20 0.00066 -0.00046 0.00117
Ni21 -0.00027 0.00041 -0.00100
Ni22 -0.00062 -0.00057 -0.00087
Ni23 0.00000 0.00022 0.00128
Ni24 -0.00019 0.00037 -0.00129
In1 -0.00070 0.00040 0.00151
In2 -0.00021 -0.00048 0.00131
In3 0.00026 -0.00018 0.00067
In4 -0.00037 0.00014 0.00069
In5 -0.00023 0.00080 0.00245
In6 0.00067 0.00042 -0.00119
In7 -0.00007 0.00075 -0.00157
In8 -0.00006 0.00000 -0.00005
In9 0.00029 0.00003 0.00073
In10 0.00072 -0.00011 0.00102
In11 0.00075 0.00059 0.00019
In12 -0.00056 0.00006 0.00105
In13 -0.00060 0.00044 0.00227
In14 0.00064 -0.00050 -0.00077
In15 -0.00027 -0.00036 -0.00185
In16 0.00031 0.00045 0.00020

Si13 moved by 0.00113 0.00077 -0.01494; energy -245367.732325
Si1 0.00104 0.00088 0.00460
Si2 0.00014 0.00025 0.00031
Si3 -0.00002 -0.00033 0.00047
Si4 0.00064 0.00032 0.00346
Si5 0.00625 -0.00581 -0.01913
Si6 -0.00018 0.00046 0.00017
Si7 0.00089 -0.00073 0.00054
Si8 -0.00168 0.00303 -0.00519
Si9 -0.00071 -0.00142 -0.00460
Si10 0.00109 -0.00002 0.00009
Si11 0.00021 -0.00031 0.00101
Si12 0.00022 -0.00034 -0.00107
Si13 -0.03260 0.00429 0.08675
Si14 -0.00044 0.00021 -0.00058
Si15 0.00044 -0.00073 0.00069
Si16 0.00144 -0.00118 0.00362
Si17 -0.00114 0.00137 -0.00324
Si18 0.00042 0.00043 0.00030
Si19 0.00035 -0.00008 0.00070
Si20 0.00724 -0.00543 -0.00660
Si21 0.00108 0.00150 -0.00509
Si22 0.00011 -0.00096 0.00004
Si23 -0.00080 0.00039 -0.00048
Si24 -0.00153 0.00045 -0.00139
Ni1 0.00987 0.00882 -0.01313
Ni2 0.00034 -0.00014 0.00154
Ni3 -0.00286 -0.00934 -0.00580
Ni4 0.00270 0.00951 -0.00566
Ni5 -0.00008 -0.00030 -0.00031
Ni6 -0.00121 0.00062 0.00121
Ni7 -0.00108 0.00064 0.00098
Ni8 0.00053 -0.00057 -0.00317
Ni9 0.00013 -0.00003 -0.00043
Ni10 -0.00061 -0.00041 -0.00094
Ni11 0.00043 -0.00048 0.00101
Ni12 -0.00068 0.00031 -0.00077
Ni13 -0.00476 -0.00970 -0.01002
Ni14 0.00085 0.00009 0.00125
Ni15 0.01561 0.00769 -0.00829
Ni16 -0.00408 -0.00198 -0.00454
Ni17 0.00048 0.00046 -0.00022
Ni18 0.00092 -0.00101 0.00395
Ni19 -0.00067 0.00031 -0.00101
Ni20 -0.00104 -0.00102 -0.00363
Ni21 -0.00022 0.00036 -0.00032
Ni22 -0.00064 -0.00054 -0.00097
Ni23 0.00067 -0.00042 -0.00107
Ni24 -0.00024 0.00047 -0.00135
In1 0.00186 -0.00169 -0.00126
In2 0.00043 0.00088 -0.00209
In3 0.00016 -0.00050 0.00089
In4 -0.00048 0.00029 0.00112
In5 -0.00019 0.00073 0.00171
In6 0.00054 0.00040 -0.00127
In7 0.00007 0.00090 -0.00145
In8 0.00048 -0.00034 0.00051
In9 0.00001 0.00023 -0.00105
In10 -0.00028 -0.00101 -0.00184
In11 0.00072 0.00057 0.00022
In12 -0.00046 0.00014 0.00139
In13 -0.00029 0.00021 0.00153
In14 0.00069 -0.00048 -0.00081
In15 -0.00032 -0.00037 -0.00178
In16 0.00022 0.00046 0.00049

Si14 moved by 0.01500 -0.00001 0.00006; energy -245367.731945
Si1 0.00032 -0.00041 -0.00015
Si2 0.00455 0.01067 0.00101
Si3 -0.00236 -0.00203 -0.00003
Si4 -0.00049 0.00049 -0.00069
Si5 -0.00047 -0.00007 -0.00010
Si6 -0.00005 -0.00210 -0.00645
Si7 0.00934 0.00176 -0.00068
Si8 -0.00029 0.00080 -0.00007
Si9 0.00017 -0.00015 0.00083
Si10 0.00089 0.00034 0.00369
Si11 0.00003 0.00015 0.00104
Si12 0.00001 -0.00029 -0.00017
Si13 0.00052 -0.00029 0.00016
Si14 -0.14309 -0.06742 0.02274
Si15 0.01144 -0.00210 0.00106
Si16 -0.00010 0.00039 -0.00062
Si17 -0.00090 0.00063 0.00062
Si18 0.00474 0.00220 0.00085
Si19 0.01327 -0.00400 -0.00440
Si20 -0.00069 -0.00002 0.00044
Si21 0.00000 0.00016 0.00104
Si22 -0.00006 0.00009 -0.00355
Si23 -0.00092 0.00044 -0.00145
Si24 -0.00028 -0.00053 -0.00066
Ni1 0.00028 -0.00023 0.00005
Ni2 0.00701 0.00752 -0.00848
Ni3 -0.00031 0.00028 -0.00113
Ni4 0.00052 0.00035 0.00072
Ni5 -0.00069 -0.00026 -0.00129
Ni6 -0.00075 0.00041 -0.00016
Ni7 -0.00100 0.00185 0.00048
Ni8 0.00052 -0.00185 -0.00085
Ni9 -0.00009 0.00863 0.00389
Ni10 0.00164 0.00164 -0.00322
Ni11 0.00047 -0.00035 0.00096
Ni12 -0.00093 0.00035 -0.00030
Ni13 -0.00015 0.00007 0.00089
Ni14 0.00936 0.00925 0.01194
Ni15 -0.00007 0.00067 -0.00134
Ni16 0.00009 0.00070 0.00052
Ni17 0.00069 0.00221 -0.00583
Ni18 -0.00039 -0.00032 0.00058
Ni19 -0.00016 -0.00064 -0.00108
Ni20 -0.00025 -0.00070 -0.00137
Ni21 0.05181 0.01927 -0.01800
Ni22 0.03367 0.00967 0.00878
Ni23 0.00031 -0.00005 0.00004
Ni24 0.00055 0.00058 -0.00165
In1 0.00001 -0.00034 -0.00118
In2 0.00065 -0.00004 -0.00113
In3 0.00020 -0.00028 0.00084
In4 -0.00044 0.00020 0.00093
In5 -0.00015 0.00072 0.00211
In6 0.00064 0.00052 -0.00139
In7 0.00007 0.00095 -0.00141
In8 0.00020 -0.00011 0.00033
In9 0.00025 0.00073 0.00107
In10 0.00023 -0.00073 0.00022
In11 0.00078 0.00050 0.00018
In12 -0.00049 0.00024 0.00135
In13 -0.00035 0.00023 0.00193
In14 0.00053 -0.00047 -0.00088
In15 -0.00008 -0.00027 -0.00186
In16 0.00027 0.00038 0.00028

Si14 moved by -0.01500 0.00001 -0.00006; energy -245367.731915
Si1 0.00040 -0.00039 0.00016
Si2 -0.00448 -0.01028 0.00056
Si3 0.00245 0.00134 0.00134
Si4 -0.00047 0.00048 -0.00080
Si5 -0.00038 -0.00032 -0.00040
Si6 0.00033 0.00305 0.00680
Si7 -0.00764 -0.00293 0.00134
Si8 -0.00023 0.00093 -0.00016
Si9 0.00034 -0.00018 0.00078
Si10 0.00133 -0.00042 -0.00347
Si11 0.00019 -0.00081 0.00070
Si12 0.00005 -0.00028 -0.00035
Si13 0.00074 -0.00034 0.00005
Si14 0.14162 0.06785 -0.02120
Si15 -0.01089 0.00093 0.00107
Si16 -0.00036 0.00047 -0.00064
Si17 -0.00100 0.00033 -0.00044
Si18 -0.00385 -0.00200 -0.00043
Si19 -0.01236 0.00338 0.00515
Si20 -0.00092 0.00012 0.00039
Si21 -0.00011 0.00010 0.00106
Si22 0.00050 -0.00208 0.00385
Si23 -0.00082 0.00031 0.00050
Si24 -0.00026 -0.00058 -0.00089
Ni1 0.00022 0.00000 -0.00010
Ni2 -0.00653 -0.00855 0.01115
Ni3 -0.00039 0.00027 -0.00124
Ni4 0.00051 0.00026 0.00074
Ni5 0.00102 0.00012 -0.00025
Ni6 -0.00054 0.00028 0.00132
Ni7 -0.00115 -0.00061 0.00164
Ni8 0.00060 -0.00189 -0.00088
Ni9 0.00058 -0.00817 -0.00478
Ni10 -0.00253 -0.00309 0.00131
Ni11 0.00031 -0.00053 0.00107
Ni12 -0.00044 0.00029 -0.00102
Ni13 -0.00020 -0.00042 0.00039
Ni14 -0.00793 -0.00845 -0.01104
Ni15 -0.00002 0.00069 -0.00163
Ni16 0.00018 0.00054 0.00068
Ni17 -0.00001 -0.00188 0.00428
Ni18 -0.00059 0.00000 0.00124
Ni19 -0.00118 0.00128 -0.00089
Ni20 -0.00014 -0.00079 -0.00111
Ni21 -0.04887 -0.01706 0.01518
Ni22 -0.03781 -0.01179 -0.01181
Ni23 0.00036 -0.00013 0.00017
Ni24 -0.00100 0.00025 -0.00098
In1 0.00113 -0.00093 0.00145
In2 -0.00045 0.00040 0.00039
In3 0.00022 -0.00038 0.00072
In4 -0.00041 0.00022 0.00087
In5 -0.00026 0.00079 0.00204
In6 0.00057 0.00031 -0.00108
In7 -0.00007 0.00069 -0.00162
In8 0.00022 -0.00023 0.00014
In9 0.00006 -0.00047 -0.00138
In10 0.00023 -0.00035 -0.00101
In11 0.00069 0.00065 0.00024
In12 -0.00053 -0.00004 0.00108
In13 -0.00054 0.00042 0.00185
In14 0.00081 -0.00051 -0.00070
In15 -0.00052 -0.00046 -0.00179
In16 0.00026 0.00054 0.00040

Si14 moved by -0.00337 0.01462 -0.00001; energy -245367.731959
Si1 0.00037 -0.00047 -0.00006
Si2 0.00906 0.00687 0.00106
Si3 -0.00385 0.01021 0.00097
Si4 -0.00044 0.00050 -0.00077
Si5 -0.00020 -0.00015 -0.00079
Si6 -0.00243 -0.00045 0.00645
Si7 0.00070 0.00799 0.00150
Si8 -0.00028 0.00088 -0.00015
Si9 0.00028 -0.00017 0.00078
Si10 0.00195 -0.00019 0.00321
Si11 0.00044 -0.00029 0.00041
Si12 -0.00004 -0.00027 -0.00031
Si13 0.00066 -0.00033 0.00019
Si14 -0.03425 -0.14829 -0.02361
Si15 -0.00069 -0.00337 0.00171
Si16 -0.00036 0.00053 -0.00065
Si17 -0.00082 0.00047 -0.00016
Si18 0.00162 0.00476 -0.00051
Si19 -0.00572 0.01136 0.00550
Si20 -0.00089 0.00009 0.00043
Si21 -0.00003 0.00011 0.00103
Si22 0.00124 -0.00119 -0.00397
Si23 -0.00056 0.00077 0.00026
Si24 -0.00025 -0.00053 -0.00085
Ni1 0.00012 -0.00013 -0.00004
Ni2 0.00658 0.00998 -0.00996
Ni3 -0.00039 0.00028 -0.00124
Ni4 0.00056 0.00033 0.00075
Ni5 0.00007 -0.00094 -0.00025
Ni6 -0.00076 0.00041 0.00103
Ni7 -0.00196 0.00081 0.00124
Ni8 0.00060 -0.00191 -0.00089
Ni9 0.00595 0.05140 0.01621
Ni10 0.00250 0.03359 -0.01054
Ni11 0.00045 -0.00070 0.00147
Ni12 -0.00060 0.00030 -0.00114
Ni13 0.00002 -0.00015 0.00039
Ni14 0.00698 0.00868 0.01046
Ni15 0.00002 0.00071 -0.00161
Ni16 0.00021 0.00056 0.00073
Ni17 0.00245 0.00092 0.00461
Ni18 -0.00035 -0.00019 0.00160
Ni19 0.00060 0.00069 -0.00015
Ni20 -0.00017 -0.00077 -0.00112
Ni21 0.00745 0.00265 -0.00468
Ni22 0.00189 0.00171 0.00132
Ni23 0.00033 -0.00013 0.00006
Ni24 -0.00033 0.00145 -0.00131
In1 0.00116 -0.00043 -0.00128
In2 -0.00020 0.00071 0.00039
In3 0.00024 -0.00038 0.00074
In4 -0.00044 0.00025 0.00087
In5 -0.00019 0.00076 0.00205
In6 0.00065 0.00032 -0.00103
In7 -0.00013 0.00107 -0.00155
In8 0.00018 -0.00023 0.00021
In9 0.00056 -0.00034 0.00116
In10 0.00000 -0.00066 -0.00110
In11 0.00076 0.00062 0.00018
In12 -0.00058 0.00003 0.00113
In13 -0.00048 0.00038 0.00188
In14 0.00071 -0.00057 -0.00063
In15 -0.00019 -0.00041 -0.00189
In16 0.00024 0.00051 0.00029

Si14 moved by 0.00337 -0.01462 0.00001; energy -245367.731970
Si1 0.00036 -0.00033 0.00007
Si2 -0.00901 -0.00650 0.00052
Si3 0.00388 -0.01089 0.00052
Si4 -0.00052 0.00047 -0.00072
Si5 -0.00065 -0.00023 0.00027
Si6 0.00260 0.00127 -0.00610
Si7 0.00069 -0.00955 -0.00083
Si8 -0.00024 0.00086 -0.00008
Si9 0.00023 -0.00016 0.00083
Si10 0.00021 0.00015 -0.00299
Si11 -0.00022 -0.00037 0.00132
Si12 0.00010 -0.00030 -0.00021
Si13 0.00060 -0.00029 0.00003
Si14 0.03349 0.14979 0.02511
Si15 0.00126 0.00215 0.00023
Si16 -0.00010 0.00033 -0.00060
Si17 -0.00108 0.00050 0.00035
Si18 -0.00072 -0.00454 0.00093
Si19 0.00698 -0.01155 -0.00475
Si20 -0.00072 0.00002 0.00039
Si21 -0.00008 0.00015 0.00107
Si22 -0.00073 -0.00085 0.00426
Si23 -0.00118 -0.00003 -0.00120
Si24 -0.00029 -0.00057 -0.00070
Ni1 0.00037 -0.00010 -0.00001
Ni2 -0.00609 -0.01056 0.01236
Ni3 -0.00031 0.00027 -0.00113
Ni4 0.00047 0.00029 0.00071
Ni5 0.00027 0.00082 -0.00129
Ni6 -0.00053 0.00028 0.00014
Ni7 -0.00019 0.00044 0.00087
Ni8 0.00052 -0.00183 -0.00084
Ni9 -0.00631 -0.05501 -0.01886
Ni10 -0.00305 -0.03193 0.00743
Ni11 0.00032 -0.00016 0.00056
Ni12 -0.00076 0.00036 -0.00018
Ni13 -0.00036 -0.00019 0.00089
Ni14 -0.00510 -0.00776 -0.00927
Ni15 -0.00011 0.00065 -0.00135
Ni16 0.00007 0.00067 0.00047
Ni17 -0.00177 -0.00059 -0.00615
Ni18 -0.00063 -0.00013 0.00021
Ni19 -0.00191 -0.00005 -0.00179
Ni20 -0.00022 -0.00071 -0.00136
Ni21 -0.00834 -0.00219 0.00353
Ni22 -0.00285 -0.00268 -0.00305
Ni23 0.00034 -0.00006 0.00014
Ni24 -0.00011 -0.00061 -0.00133
In1 -0.00001 -0.00084 0.00154
In2 0.00040 -0.00034 -0.00113
In3 0.00019 -0.00029 0.00082
In4 -0.00041 0.00018 0.00093
In5 -0.00023 0.00075 0.00209
In6 0.00056 0.00050 -0.00144
In7 0.00012 0.00057 -0.00149
In8 0.00024 -0.00011 0.00026
In9 -0.00026 0.00061 -0.00146
In10 0.00045 -0.00043 0.00031
In11 0.00071 0.00053 0.00024
In12 -0.00044 0.00017 0.00131
In13 -0.00040 0.00027 0.00190
In14 0.00062 -0.00041 -0.00095
In15 -0.00041 -0.00031 -0.00176
In16 0.00029 0.00041 0.00039

Si14 moved by -0.00113 -0.00077 0.01494; energy -245367.732295
Si1 0.00030 -0.00053 0.00057
Si2 -0.00104 -0.00130 -0.00395
Si3 -0.00097 -0.00010 -0.00401
Si4 -0.00040 0.00043 -0.00044
Si5 -0.00016 -0.00020 -0.00045
Si6 -0.00750 0.00680 0.01993
Si7 -0.00031 -0.00040 0.00170
Si8 -0.00028 0.00081 -0.00023
Si9 0.00030 -0.00009 0.00097
Si10 0.00251 0.00133 0.00537
Si11 0.00010 0.00029 0.00160
Si12 -0.00004 -0.00026 -0.00039
Si13 0.00072 -0.00019 0.00054
Si14 0.03606 -0.00585 -0.08962
Si15 -0.00159 0.00107 -0.00351
Si16 -0.00039 0.00059 -0.00020
Si17 -0.00090 0.00017 -0.00018
Si18 0.00069 -0.00085 0.00388
Si19 -0.00568 0.00353 0.00580
Si20 -0.00081 0.00015 0.00031
Si21 0.00000 0.00000 0.00129
Si22 -0.00176 -0.00295 0.00651
Si23 -0.00035 -0.00025 0.00034
Si24 -0.00042 -0.00039 -0.00094
Ni1 0.00032 -0.00017 -0.00059
Ni2 -0.01080 -0.00995 0.01501
Ni3 -0.00031 0.00020 -0.00143
Ni4 0.00062 0.00028 0.00062
Ni5 0.00093 -0.00046 -0.00133
Ni6 -0.00043 0.00046 0.00008
Ni7 -0.00139 0.00030 0.00280
Ni8 0.00054 -0.00186 -0.00075
Ni9 0.00376 0.01227 0.00502
Ni10 -0.00286 -0.00946 0.00660
Ni11 0.00064 -0.00047 0.00063
Ni12 -0.00019 -0.00007 -0.00119
Ni13 -0.00034 -0.00003 -0.00036
Ni14 0.00536 0.01047 0.01093
Ni15 -0.00001 0.00067 -0.00183
Ni16 0.00013 0.00058 0.00063
Ni17 -0.00016 0.00014 -0.00036
Ni18 -0.00054 -0.00042 0.00037
Ni19 -0.00018 0.00056 0.00130
Ni20 -0.00020 -0.00078 -0.00119
Ni21 -0.01844 -0.00858 0.00719
Ni22 0.00486 0.00209 0.00510
Ni23 0.00039 -0.00014 0.00023
Ni24 -0.00038 0.00016 -0.00038
In1 0.00001 -0.00139 0.00221
In2 -0.00121 0.00119 0.00111
In3 0.00024 -0.00027 0.00062
In4 -0.00036 0.00029 0.00089
In5 -0.00020 0.00071 0.00195
In6 0.00025 0.00048 -0.00116
In7 0.00016 0.00066 -0.00105
In8 0.00015 -0.00011 0.00038
In9 0.00072 0.00072 0.00161
In10 0.00048 -0.00067 0.00041
In11 0.00067 0.00053 0.00001
In12 -0.00050 0.00015 0.00117
In13 -0.00037 0.00024 0.00175
In14 0.00070 -0.00036 -0.00081
In15 -0.00040 -0.00029 -0.00153
In16 0.00024 0.00046 0.00042

Si14 moved by 0.00113 0.00077 -0.01494; energy -245367.732351
Si1 0.00043 -0.00027 -0.00056
Si2 0.00111 0.00168 0.00561
Si3 0.00101 -0.00052 0.00525
Si4 -0.00056 0.00054 -0.00104
Si5 -0.00070 -0.00020 -0.00007
Si6 0.00729 -0.00554 -0.01871
Si7 0.00187 -0.00096 -0.00097
Si8 -0.00025 0.00092 -0.00001
Si9 0.00021 -0.00024 0.00064
Si10 -0.00038 -0.00143 -0.00521
Si11 0.00010 -0.00092 0.00009
Si12 0.00010 -0.00031 -0.00014
Si13 0.00053 -0.00044 -0.00032
Si14 -0.03686 0.00623 0.08653
Si15 0.00208 -0.00226 0.00540
Si16 -0.00007 0.00028 -0.00105
Si17 -0.00099 0.00080 0.00035
Si18 0.00021 0.00102 -0.00347
Si19 0.00681 -0.00397 -0.00479
Si20 -0.00080 -0.00004 0.00050
Si21 -0.00011 0.00026 0.00081
Si22 0.00228 0.00102 -0.00629
Si23 -0.00140 0.00101 -0.00128
Si24 -0.00012 -0.00071 -0.00062
Ni1 0.00018 -0.00007 0.00052
Ni2 0.01080 0.00869 -0.01216
Ni3 -0.00038 0.00035 -0.00094
Ni4 0.00041 0.00033 0.00085
Ni5 -0.00061 0.00032 -0.00019
Ni6 -0.00087 0.00023 0.00109
Ni7 -0.00074 0.00096 -0.00071
Ni8 0.00058 -0.00189 -0.00097
Ni9 -0.00353 -0.01233 -0.00591
Ni10 0.00206 0.00867 -0.00863
Ni11 0.00013 -0.00042 0.00142
Ni12 -0.00117 0.00071 -0.00010
Ni13 0.00000 -0.00031 0.00164
Ni14 -0.00364 -0.00946 -0.00998
Ni15 -0.00008 0.00069 -0.00113
Ni16 0.00014 0.00065 0.00058
Ni17 0.00107 -0.00002 -0.00047
Ni18 -0.00043 0.00010 0.00145
Ni19 -0.00116 0.00006 -0.00328
Ni20 -0.00019 -0.00070 -0.00128
Ni21 0.01846 0.00956 -0.00838
Ni22 -0.00614 -0.00322 -0.00688
Ni23 0.00028 -0.00004 -0.00003
Ni24 -0.00007 0.00067 -0.00224
In1 0.00110 0.00009 -0.00190
In2 0.00139 -0.00082 -0.00184
In3 0.00018 -0.00040 0.00093
In4 -0.00049 0.00014 0.00092
In5 -0.00021 0.00080 0.00218
In6 0.00096 0.00034 -0.00130
In7 -0.00017 0.00098 -0.00200
In8 0.00027 -0.00023 0.00010
In9 -0.00039 -0.00044 -0.00187
In10 -0.00002 -0.00042 -0.00119
In11 0.00079 0.00062 0.00040
In12 -0.00051 0.00005 0.00126
In13 -0.00052 0.00041 0.00203
In14 0.00063 -0.00062 -0.00079
In15 -0.00019 -0.00044 -0.00213
In16 0.00030 0.00045 0.00026

Si15 moved by 0.01500 -0.00001 0.00006; energy -245367.731746
Si1 0.00041 -0.00036 0.00008
Si2 -0.00241 -0.00455 -0.00080
Si3 0.01160 0.00303 0.00140
Si4 -0.00043 0.00056 -0.00078
Si5 -0.00030 -0.00018 0.00037
Si6 0.03606 0.00918 0.01834
Si7 0.00034 -0.00027 -0.00108
Si8 -0.00026 0.00092 -0.00017
Si9 0.00024 -0.00018 0.00085
Si10 0.00145 -0.00008 -0.00171
Si11 0.00001 -0.00084 0.00081
Si12 -0.00001 -0.00028 -0.00033
Si13 0.00073 -0.00041 -0.00006
Si14 0.01077 0.00190 -0.00111
Si15 -0.16238 0.02551 -0.00884
Si16 -0.00047 0.00039 -0.00067
Si17 -0.00105 0.00031 -0.00134
Si18 -0.00417 0.00010 -0.00128
Si19 -0.00008 0.00085 0.00180
Si20 -0.00085 0.00010 0.00036
Si21 -0.00008 0.00015 0.00102
Si22 0.00219 -0.00262 0.00368
Si23 -0.00059 0.00064 -0.00031
Si24 -0.00026 -0.00060 -0.00081
Ni1 0.00031 0.00005 0.00006
Ni2 0.03341 -0.02883 0.00641
Ni3 -0.00041 0.00022 -0.00123
Ni4 0.00052 0.00029 0.00084
Ni5 0.00497 0.00443 -0.00077
Ni6 -0.00053 0.00022 0.00099
Ni7 0.00006 0.00063 0.00137
Ni8 0.00063 -0.00187 -0.00093
Ni9 0.00219 -0.00179 -0.00109
Ni10 0.00062 -0.00171 -0.00084
Ni11 0.00024 -0.00030 0.00088
Ni12 -0.00071 0.00013 -0.00055
Ni13 -0.00022 -0.00044 0.00010
Ni14 0.01539 -0.01428 -0.00526
Ni15 -0.00011 0.00069 -0.00157
Ni16 0.00030 0.00055 0.00075
Ni17 0.03201 0.01360 -0.01720
Ni18 -0.00007 0.00013 0.00090
Ni19 -0.00034 0.00087 -0.00167
Ni20 -0.00018 -0.00078 -0.00123
Ni21 0.00588 -0.00349 0.01992
Ni22 0.00852 -0.00169 -0.00863
Ni23 0.00036 -0.00015 0.00017
Ni24 -0.00013 0.00064 -0.00116
In1 0.00316 -0.00139 0.00220
In2 0.00037 -0.00010 0.00093
In3 0.00024 -0.00033 0.00078
In4 -0.00039 0.00023 0.00094
In5 -0.00025 0.00075 0.00204
In6 0.00058 0.00026 -0.00133
In7 0.00004 0.00064 -0.00155
In8 0.00022 -0.00021 0.00019
In9 0.00230 -0.00115 -0.00303
In10 0.00026 0.00007 -0.00201
In11 0.00073 0.00062 0.00027
In12 -0.00052 0.00003 0.00119
In13 -0.00047 0.00041 0.00195
In14 0.00075 -0.00046 -0.00080
In15 -0.00045 -0.00028 -0.00184
In16 0.00028 0.00049 0.00036

Si15 moved by -0.01500 0.00001 -0.00006; energy -245367.731814
Si1 0.00032 -0.00044 -0.00008
Si2 0.00248 0.00495 0.00236
Si3 -0.01151 -0.00370 -0.00014
Si4 -0.00053 0.00040 -0.00070
Si5 -0.00054 -0.00020 -0.00088
Si6 -0.03416 -0.00769 -0.01699
Si7 0.00130 -0.00118 0.00197
Si8 -0.00027 0.00082 -0.00006
Si9 0.00027 -0.00015 0.00076
Si10 0.00072 -0.00002 0.00192
Si11 0.00020 0.00020 0.00093
Si12 0.00007 -0.00029 -0.00019
Si13 0.00053 -0.00022 0.00028
Si14 -0.01157 -0.00126 0.00075
Si15 0.16255 -0.02557 0.00852
Si16 0.00001 0.00048 -0.00059
Si17 -0.00085 0.00064 0.00153
Si18 0.00517 0.00028 0.00155
Si19 0.00080 -0.00097 -0.00053
Si20 -0.00076 0.00001 0.00046
Si21 -0.00003 0.00011 0.00108
Si22 -0.00169 0.00063 -0.00337
Si23 -0.00114 0.00009 -0.00065
Si24 -0.00028 -0.00051 -0.00074
Ni1 0.00018 -0.00028 -0.00012
Ni2 -0.03055 0.02637 -0.00406
Ni3 -0.00028 0.00033 -0.00114
Ni4 0.00051 0.00033 0.00063
Ni5 -0.00474 -0.00469 -0.00089
Ni6 -0.00076 0.00047 0.00019
Ni7 -0.00219 0.00062 0.00075
Ni8 0.00049 -0.00187 -0.00080
Ni9 -0.00192 0.00177 0.00001
Ni10 -0.00145 0.00056 -0.00117
Ni11 0.00053 -0.00058 0.00115
Ni12 -0.00066 0.00052 -0.00079
Ni13 -0.00012 0.00008 0.00117
Ni14 -0.01537 0.01604 0.00606
Ni15 0.00002 0.00067 -0.00140
Ni16 -0.00003 0.00068 0.00045
Ni17 -0.03358 -0.01435 0.01709
Ni18 -0.00092 -0.00045 0.00090
Ni19 -0.00099 -0.00023 -0.00021
Ni20 -0.00021 -0.00070 -0.00125
Ni21 -0.00623 0.00433 -0.02158
Ni22 -0.00969 0.00052 0.00645
Ni23 0.00030 -0.00004 0.00004
Ni24 -0.00030 0.00019 -0.00146
In1 -0.00204 0.00008 -0.00188
In2 -0.00019 0.00046 -0.00167
In3 0.00018 -0.00034 0.00078
In4 -0.00047 0.00020 0.00087
In5 -0.00016 0.00076 0.00210
In6 0.00063 0.00056 -0.00114
In7 -0.00004 0.00100 -0.00148
In8 0.00021 -0.00013 0.00028
In9 -0.00197 0.00144 0.00275
In10 0.00021 -0.00115 0.00123
In11 0.00074 0.00053 0.00015
In12 -0.00050 0.00017 0.00125
In13 -0.00041 0.00024 0.00183
In14 0.00058 -0.00052 -0.00078
In15 -0.00016 -0.00045 -0.00181
In16 0.00025 0.00042 0.00032

Si15 moved by -0.00337 0.01462 -0.00001; energy -245367.731810
Si1 0.00040 -0.00040 -0.00009
Si2 -0.00102 0.01127 0.00179
Si3 0.00075 0.01161 -0.00007
Si4 -0.00045 0.00024 -0.00070
Si5 -0.00045 -0.00009 -0.00092
Si6 0.00102 -0.00425 0.00152
Si7 0.00173 -0.00092 -0.00067
Si8 -0.00023 0.00086 -0.00007
Si9 0.00023 -0.00017 0.00080
Si10 0.00095 0.00015 0.00191
Si11 0.00032 0.00020 0.00052
Si12 0.00002 -0.00028 -0.00026
Si13 0.00055 -0.00021 0.00027
Si14 -0.00439 -0.00315 0.00142
Si15 0.06101 -0.15095 0.00811
Si16 -0.00020 0.00052 -0.00059
Si17 -0.00114 0.00034 0.00159
Si18 0.00065 0.03401 -0.01622
Si19 0.00088 -0.00045 0.00214
Si20 -0.00079 0.00000 0.00047
Si21 -0.00001 0.00016 0.00101
Si22 -0.00175 0.00075 -0.00346
Si23 -0.00131 0.00007 -0.00027
Si24 -0.00025 -0.00059 -0.00069
Ni1 0.00002 -0.00019 0.00042
Ni2 -0.03240 0.02418 -0.00405
Ni3 -0.00035 0.00022 -0.00116
Ni4 0.00043 0.00045 0.00057
Ni5 0.00639 0.03536 0.01686
Ni6 -0.00080 0.00040 0.00019
Ni7 -0.00128 0.00178 0.00075
Ni8 0.00050 -0.00190 -0.00082
Ni9 -0.00209 0.00164 0.00002
Ni10 -0.00174 0.00014 -0.00119
Ni11 0.00055 -0.00055 0.00112
Ni12 -0.00050 0.00045 -0.00079
Ni13 -0.00005 -0.00007 0.00053
Ni14 -0.01833 0.01220 0.00611
Ni15 -0.00011 0.00062 -0.00142
Ni16 0.00016 0.00060 0.00053
Ni17 0.00397 0.00612 -0.00098
Ni18 -0.00027 0.00034 0.00094
Ni19 -0.00021 0.00074 -0.00023
Ni20 -0.00016 -0.00070 -0.00119
Ni21 -0.00530 0.00539 -0.02170
Ni22 -0.00368 0.00811 0.00646
Ni23 0.00035 -0.00011 0.00006
Ni24 -0.00042 0.00029 -0.00137
In1 -0.00071 0.00174 -0.00187
In2 0.00076 0.00033 0.00123
In3 0.00020 -0.00043 0.00083
In4 -0.00046 0.00027 0.00090
In5 -0.00013 0.00077 0.00210
In6 0.00059 0.00050 -0.00117
In7 -0.00025 0.00076 -0.00150
In8 0.00018 -0.00019 0.00017
In9 -0.00164 0.00186 0.00267
In10 -0.00009 -0.00026 -0.00166
In11 0.00073 0.00057 0.00021
In12 -0.00052 0.00009 0.00119
In13 -0.00048 0.00032 0.00184
In14 0.00061 -0.00057 -0.00073
In15 -0.00020 -0.00045 -0.00176
In16 0.00028 0.00044 0.00036

Si15 moved by 0.00337 -0.01462 0.00001; energy -245367.731782
Si1 0.00033 -0.00040 0.00009
Si2 0.00107 -0.01089 -0.00030
Si3 -0.00066 -0.01228 0.00133
Si4 -0.00051 0.00073 -0.00077
Si5 -0.00041 -0.00031 0.00040
Si6 -0.00094 0.00498 -0.00131
Si7 -0.00004 -0.00056 0.00155
Si8 -0.00030 0.00088 -0.00016
Si9 0.00028 -0.00016 0.00081
Si10 0.00124 -0.00023 -0.00170
Si11 -0.00010 -0.00085 0.00122
Si12 0.00004 -0.00030 -0.00026
Si13 0.00071 -0.00042 -0.00006
Si14 0.00360 0.00376 -0.00171
Si15 -0.06166 0.14985 -0.00837
Si16 -0.00026 0.00035 -0.00067
Si17 -0.00074 0.00063 -0.00140
Si18 0.00002 -0.03552 0.01758
Si19 -0.00020 0.00038 -0.00086
Si20 -0.00082 0.00011 0.00036
Si21 -0.00010 0.00010 0.00109
Si22 0.00225 -0.00274 0.00378
Si23 -0.00043 0.00068 -0.00069
Si24 -0.00028 -0.00051 -0.00086
Ni1 0.00048 -0.00003 -0.00048
Ni2 0.03573 -0.02607 0.00640
Ni3 -0.00034 0.00033 -0.00121
Ni4 0.00060 0.00017 0.00089
Ni5 -0.00546 -0.03316 -0.01696
Ni6 -0.00049 0.00030 0.00098
Ni7 -0.00086 -0.00054 0.00137
Ni8 0.00062 -0.00185 -0.00091
Ni9 0.00237 -0.00165 -0.00110
Ni10 0.00089 -0.00132 -0.00082
Ni11 0.00022 -0.00032 0.00090
Ni12 -0.00087 0.00019 -0.00053
Ni13 -0.00029 -0.00028 0.00075
Ni14 0.01805 -0.01082 -0.00530
Ni15 0.00002 0.00073 -0.00155
Ni16 0.00012 0.00063 0.00067
Ni17 -0.00326 -0.00562 -0.00069
Ni18 -0.00071 -0.00065 0.00086
Ni19 -0.00113 -0.00011 -0.00164
Ni20 -0.00023 -0.00078 -0.00128
Ni21 0.00479 -0.00475 0.02004
Ni22 0.00251 -0.00929 -0.00864
Ni23 0.00032 -0.00008 0.00014
Ni24 -0.00001 0.00054 -0.00127
In1 0.00190 -0.00296 0.00219
In2 -0.00056 0.00001 -0.00196
In3 0.00023 -0.00024 0.00073
In4 -0.00039 0.00015 0.00090
In5 -0.00029 0.00075 0.00204
In6 0.00062 0.00032 -0.00129
In7 0.00025 0.00088 -0.00153
In8 0.00024 -0.00015 0.00030
In9 0.00192 -0.00163 -0.00295
In10 0.00055 -0.00080 0.00087
In11 0.00074 0.00058 0.00020
In12 -0.00050 0.00011 0.00124
In13 -0.00040 0.00033 0.00194
In14 0.00072 -0.00041 -0.00085
In15 -0.00040 -0.00028 -0.00188
In16 0.00025 0.00048 0.00032

Si15 moved by -0.00113 -0.00077 0.01494; energy -245367.731860
Si1 0.00038 -0.00043 0.00027
Si2 -0.00043 -0.00008 -0.00342
Si3 -0.00009 -0.00196 -0.00360
Si4 -0.00050 0.00051 -0.00068
Si5 -0.00036 -0.00027 0.00083
Si6 0.01141 0.00545 0.00621
Si7 -0.00231 -0.00510 0.00661
Si8 -0.00020 0.00083 -0.00001
Si9 0.00029 -0.00012 0.00080
Si10 -0.00054 0.00127 0.00433
Si11 -0.00022 -0.00029 0.00157
Si12 0.00007 -0.00033 -0.00025
Si13 0.00067 -0.00034 0.00040
Si14 -0.00115 0.00110 -0.00452
Si15 0.00385 0.01156 -0.14639
Si16 -0.00025 0.00047 -0.00053
Si17 -0.00131 0.00077 0.00217
Si18 -0.00125 -0.01640 0.00857
Si19 0.00381 0.00400 0.00653
Si20 -0.00076 0.00001 0.00041
Si21 -0.00008 0.00008 0.00106
Si22 0.00350 -0.00371 0.00832
Si23 -0.00102 0.00067 0.00007
Si24 -0.00034 -0.00051 -0.00081
Ni1 0.00035 -0.00033 -0.00049
Ni2 0.00121 -0.00051 0.00694
Ni3 -0.00040 0.00026 -0.00130
Ni4 0.00049 0.00032 0.00052
Ni5 -0.00013 0.01382 0.01181
Ni6 -0.00067 0.00036 0.00077
Ni7 -0.00120 0.00061 0.00165
Ni8 0.00059 -0.00190 -0.00086
Ni9 0.00084 -0.00062 0.00018
Ni10 -0.00197 0.00076 -0.00068
Ni11 0.00055 -0.00060 0.00087
Ni12 -0.00081 0.00051 -0.00098
Ni13 0.00009 -0.00023 0.00025
Ni14 -0.00164 0.00234 0.00210
Ni15 -0.00003 0.00074 -0.00158
Ni16 0.00009 0.00063 0.00036
Ni17 -0.01883 -0.00567 0.01454
Ni18 -0.00053 -0.00021 -0.00077
Ni19 -0.00085 0.00042 0.00029
Ni20 -0.00016 -0.00078 -0.00125
Ni21 0.01569 -0.01283 0.04690
Ni22 -0.00705 0.00366 0.01797
Ni23 0.00030 -0.00010 0.00008
Ni24 -0.00042 0.00052 -0.00176
In1 0.00147 -0.00162 0.00375
In2 0.00152 0.00116 0.00259
In3 0.00022 -0.00030 0.00075
In4 -0.00044 0.00025 0.00090
In5 -0.00031 0.00079 0.00207
In6 0.00061 0.00041 -0.00127
In7 0.00010 0.00076 -0.00149
In8 0.00028 -0.00017 0.00027
In9 -0.00230 0.00199 0.00497
In10 -0.00032 -0.00228 0.00292
In11 0.00078 0.00055 0.00017
In12 -0.00048 0.00013 0.00115
In13 -0.00048 0.00033 0.00192
In14 0.00050 -0.00042 -0.00082
In15 -0.00014 -0.00038 -0.00178
In16 0.00031 0.00044 0.00038

Si15 moved by 0.00113 0.00077 -0.01494; energy -245367.731883
Si1 0.00035 -0.00037 -0.00027
Si2 0.00050 0.00048 0.00506
Si3 0.00017 0.00127 0.00490
Si4 -0.00046 0.00046 -0.00081
Si5 -0.00049 -0.00011 -0.00134
Si6 -0.01088 -0.00446 -0.00601
Si7 0.00405 0.00375 -0.00578
Si8 -0.00033 0.00091 -0.00021
Si9 0.00022 -0.00021 0.00082
Si10 0.00278 -0.00140 -0.00421
Si11 0.00043 -0.00036 0.00015
Si12 -0.00001 -0.00025 -0.00026
Si13 0.00058 -0.00029 -0.00019
Si14 0.00035 -0.00050 0.00431
Si15 -0.00194 -0.01281 0.15349
Si16 -0.00020 0.00040 -0.00073
Si17 -0.00058 0.00018 -0.00194
Si18 0.00212 0.01599 -0.00821
Si19 -0.00320 -0.00420 -0.00529
Si20 -0.00085 0.00010 0.00042
Si21 -0.00003 0.00018 0.00104
Si22 -0.00308 0.00178 -0.00820
Si23 -0.00072 0.00006 -0.00103
Si24 -0.00020 -0.00059 -0.00074
Ni1 0.00014 0.00010 0.00047
Ni2 -0.00068 0.00037 -0.00498
Ni3 -0.00029 0.00029 -0.00106
Ni4 0.00054 0.00030 0.00095
Ni5 0.00057 -0.01357 -0.01335
Ni6 -0.00062 0.00033 0.00041
Ni7 -0.00093 0.00063 0.00045
Ni8 0.00053 -0.00184 -0.00088
Ni9 -0.00056 0.00061 -0.00131
Ni10 0.00114 -0.00192 -0.00139
Ni11 0.00021 -0.00026 0.00115
Ni12 -0.00056 0.00012 -0.00034
Ni13 -0.00042 -0.00013 0.00106
Ni14 0.00321 -0.00212 -0.00177
Ni15 -0.00006 0.00062 -0.00139
Ni16 0.00018 0.00060 0.00084
Ni17 0.01854 0.00563 -0.01582
Ni18 -0.00045 -0.00011 0.00253
Ni19 -0.00049 0.00022 -0.00224
Ni20 -0.00023 -0.00070 -0.00123
Ni21 -0.01783 0.01486 -0.05151
Ni22 0.00679 -0.00558 -0.02163
Ni23 0.00036 -0.00009 0.00013
Ni24 0.00000 0.00031 -0.00086
In1 -0.00031 0.00033 -0.00345
In2 -0.00128 -0.00077 -0.00325
In3 0.00021 -0.00037 0.00081
In4 -0.00041 0.00019 0.00091
In5 -0.00011 0.00073 0.00207
In6 0.00060 0.00041 -0.00120
In7 -0.00010 0.00088 -0.00154
In8 0.00014 -0.00017 0.00020
In9 0.00249 -0.00163 -0.00520
In10 0.00077 0.00113 -0.00361
In11 0.00068 0.00060 0.00024
In12 -0.00053 0.00007 0.00129
In13 -0.00041 0.00032 0.00186
In14 0.00083 -0.00057 -0.00077
In15 -0.00047 -0.00035 -0.00187
In16 0.00023 0.00048 0.00030

Si16 moved by 0.01500 -0.00001 0.00006; energy -245367.731806
Si1 -0.00218 -0.00493 -0.00162
Si2 0.00005 0.00019 0.00081
Si3 0.00013 -0.00025 0.00058
Si4 0.01111 0.00357 0.00003
Si5 0.03284 0.00762 0.01624
Si6 0.00024 0.00043 0.00078
Si7 0.00081 -0.00064 0.00042
Si8 -0.00037 0.00152 -0.00151
Si9 0.00097 -0.00063 -0.00100
Si10 0.00110 -0.00001 0.00015
Si11 0.00010 -0.00036 0.00085
Si12 -0.00022 -0.00061 -0.00054
Si13 0.01202 0.00126 -0.00059
Si14 -0.00025 0.00020 -0.00031
Si15 0.00003 -0.00063 0.00093
Si16 -0.16053 0.02562 0.00095
Si17 -0.00576 0.00002 -0.00113
Si18 0.00032 -0.00012 -0.00129
Si19 0.00028 -0.00003 0.00057
Si20 -0.00122 0.00079 0.00178
Si21 0.00124 -0.00117 0.00394
Si22 0.00025 -0.00099 0.00010
Si23 -0.00091 0.00040 -0.00060
Si24 -0.00017 -0.00027 -0.00083
Ni1 0.02816 -0.02375 0.00514
Ni2 0.00051 -0.00001 0.00106
Ni3 0.00125 -0.00108 -0.00203
Ni4 0.00124 -0.00070 0.00092
Ni5 0.00023 -0.00020 -0.00048
Ni6 0.00422 0.00495 0.00054
Ni7 -0.00106 0.00060 0.00096
Ni8 0.00185 -0.00203 -0.00058
Ni9 0.00009 -0.00006 -0.00055
Ni10 -0.00045 -0.00060 -0.00094
Ni11 0.00039 -0.00038 0.00105
Ni12 -0.00065 0.00033 -0.00061
Ni13 0.01837 -0.01797 -0.00524
Ni14 0.00071 -0.00008 -0.00011
Ni15 0.00615 -0.00251 0.01498
Ni16 0.01051 -0.00190 -0.01039
Ni17 0.00074 0.00049 -0.00083
Ni18 0.03217 0.01395 -0.01638
Ni19 -0.00062 0.00028 -0.00092
Ni20 0.00002 -0.00039 -0.00179
Ni21 -0.00029 0.00040 -0.00066
Ni22 -0.00050 -0.00063 -0.00077
Ni23 0.00038 0.00026 0.00016
Ni24 -0.00024 0.00041 -0.00130
In1 0.00083 -0.00090 0.00135
In2 0.00270 -0.00045 0.00161
In3 0.00022 -0.00032 0.00076
In4 -0.00039 0.00021 0.00088
In5 -0.00015 0.00063 0.00207
In6 0.00061 0.00038 -0.00121
In7 0.00001 0.00083 -0.00157
In8 0.00018 -0.00029 0.00026
In9 0.00017 0.00072 -0.00181
In10 0.00241 -0.00190 -0.00336
In11 0.00066 0.00056 0.00018
In12 -0.00053 0.00009 0.00120
In13 -0.00050 0.00044 0.00181
In14 0.00071 -0.00051 -0.00080
In15 -0.00031 -0.00038 -0.00176
In16 0.00034 0.00051 0.00042

Si16 moved by -0.01500 0.00001 -0.00006; energy -245367.731782
Si1 0.00291 0.00409 0.00160
Si2 0.00003 0.00017 0.00073
Si3 -0.00005 -0.00041 0.00075
Si4 -0.01209 -0.00259 -0.00146
Si5 -0.03531 -0.00857 -0.01776
Si6 -0.00002 0.00045 -0.00049
Si7 0.00086 -0.00082 0.00046
Si8 -0.00014 0.00019 0.00128
Si9 -0.00046 0.00032 0.00262
Si10 0.00107 -0.00007 0.00007
Si11 0.00012 -0.00029 0.00088
Si12 0.00029 0.00003 0.00003
Si13 -0.01073 -0.00192 0.00084
Si14 -0.00050 0.00041 0.00000
Si15 0.00051 -0.00058 0.00102
Si16 0.16023 -0.02568 0.00009
Si17 0.00374 0.00077 0.00141
Si18 0.00057 0.00034 0.00163
Si19 0.00042 -0.00007 0.00071
Si20 -0.00042 -0.00066 -0.00095
Si21 -0.00136 0.00142 -0.00185
Si22 0.00025 -0.00100 0.00019
Si23 -0.00083 0.00034 -0.00036
Si24 -0.00037 -0.00082 -0.00073
Ni1 -0.02955 0.02543 -0.00549
Ni2 0.00037 -0.00039 0.00099
Ni3 -0.00194 0.00163 -0.00032
Ni4 -0.00022 0.00131 0.00055
Ni5 0.00009 0.00007 -0.00111
Ni6 -0.00542 -0.00414 0.00070
Ni7 -0.00108 0.00065 0.00115
Ni8 -0.00074 -0.00172 -0.00115
Ni9 0.00017 0.00006 -0.00051
Ni10 -0.00039 -0.00055 -0.00107
Ni11 0.00038 -0.00050 0.00099
Ni12 -0.00073 0.00032 -0.00072
Ni13 -0.01725 0.01613 0.00624
Ni14 0.00065 0.00047 0.00069
Ni15 -0.00632 0.00383 -0.01767
Ni16 -0.01030 0.00324 0.01199
Ni17 -0.00013 -0.00011 -0.00074
Ni18 -0.03108 -0.01315 0.01673
Ni19 -0.00072 0.00036 -0.00103
Ni20 -0.00043 -0.00110 -0.00076
Ni21 -0.00020 0.00037 -0.00065
Ni22 -0.00076 -0.00048 -0.00106
Ni23 0.00029 -0.00045 0.00004
Ni24 -0.00020 0.00042 -0.00134
In1 0.00034 -0.00037 -0.00110
In2 -0.00247 0.00086 -0.00240
In3 0.00020 -0.00035 0.00079
In4 -0.00045 0.00022 0.00093
In5 -0.00027 0.00089 0.00207
In6 0.00060 0.00044 -0.00124
In7 -0.00002 0.00081 -0.00146
In8 0.00024 -0.00005 0.00020
In9 0.00012 -0.00047 0.00148
In10 -0.00197 0.00078 0.00255
In11 0.00081 0.00059 0.00023
In12 -0.00048 0.00011 0.00123
In13 -0.00038 0.00022 0.00198
In14 0.00063 -0.00047 -0.00078
In15 -0.00029 -0.00034 -0.00188
In16 0.00019 0.00041 0.00026

Si16 moved by -0.00337 0.01462 -0.00001; energy -245367.731796
Si1 -0.00057 0.01059 0.00115
Si2 0.00007 0.00018 0.00071
Si3 0.00009 -0.00055 0.00066
Si4 0.00027 0.01252 -0.00132
Si5 0.00039 -0.00466 0.00108
Si6 0.00015 0.00054 -0.00055
Si7 0.00089 -0.00071 0.00049
Si8 0.00046 0.00042 -0.00112
Si9 -0.00036 0.00052 0.00283
Si10 0.00108 -0.00009 0.00012
Si11 0.00012 -0.00028 0.00089
Si12 0.00035 0.00007 -0.00026
Si13 -0.00318 -0.00367 0.00156
Si14 -0.00045 0.00042 0.00004
Si15 0.00028 -0.00053 0.00102
Si16 0.06121 -0.14683 0.00132
Si17 -0.00089 0.03523 -0.01744
Si18 0.00025 -0.00004 0.00162
Si19 0.00037 -0.00009 0.00073
Si20 -0.00009 -0.00013 0.00167
Si21 -0.00153 0.00136 -0.00198
Si22 0.00026 -0.00095 0.00013
Si23 -0.00088 0.00028 -0.00045
Si24 -0.00060 -0.00083 -0.00035
Ni1 -0.03138 0.02242 -0.00561
Ni2 0.00018 -0.00023 0.00137
Ni3 -0.00195 0.00170 -0.00077
Ni4 -0.00061 0.00086 0.00060
Ni5 0.00001 -0.00009 -0.00110
Ni6 0.00481 0.03188 0.01651
Ni7 -0.00117 0.00063 0.00110
Ni8 0.00017 -0.00069 -0.00120
Ni9 0.00013 -0.00003 -0.00056
Ni10 -0.00051 -0.00047 -0.00116
Ni11 0.00039 -0.00044 0.00099
Ni12 -0.00070 0.00036 -0.00065
Ni13 -0.02029 0.01294 0.00646
Ni14 0.00081 0.00031 0.00018
Ni15 -0.00465 0.00617 -0.01833
Ni16 -0.00417 0.00989 0.01139
Ni17 0.00051 0.00066 -0.00070
Ni18 0.00307 0.00573 0.00089
Ni19 -0.00070 0.00037 -0.00091
Ni20 0.00039 -0.00054 -0.00074
Ni21 -0.00029 0.00033 -0.00058
Ni22 -0.00063 -0.00059 -0.00104
Ni23 0.00005 -0.00027 0.00009
Ni24 -0.00019 0.00039 -0.00136
In1 0.00117 -0.00047 0.00172
In2 -0.00105 0.00254 -0.00243
In3 0.00020 -0.00029 0.00076
In4 -0.00040 0.00017 0.00092
In5 -0.00039 0.00074 0.00211
In6 0.00059 0.00042 -0.00124
In7 0.00003 0.00086 -0.00146
In8 0.00023 -0.00009 0.00020
In9 -0.00024 0.00042 -0.00134
In10 -0.00152 0.00118 0.00238
In11 0.00073 0.00056 0.00017
In12 -0.00048 0.00016 0.00123
In13 -0.00036 0.00027 0.00196
In14 0.00070 -0.00055 -0.00077
In15 -0.00030 -0.00038 -0.00188
In16 0.00015 0.00038 0.00024

Si16 moved by 0.00337 -0.01462 0.00001; energy -245367.731840
Si1 0.00132 -0.01142 -0.00110
Si2 0.00001 0.00018 0.00083
Si3 -0.00001 -0.00011 0.00065
Si4 -0.00125 -0.01154 -0.00011
Si5 -0.00110 0.00444 -0.00149
Si6 0.00008 0.00035 0.00085
Si7 0.00078 -0.00076 0.00039
Si8 -0.00100 0.00134 0.00088
Si9 0.00086 -0.00085 -0.00121
Si10 0.00109 0.00001 0.00010
Si11 0.00010 -0.00037 0.00085
Si12 -0.00029 -0.00065 -0.00026
Si13 0.00446 0.00304 -0.00138
Si14 -0.00031 0.00019 -0.00034
Si15 0.00026 -0.00068 0.00094
Si16 -0.06078 0.14785 -0.00050
Si17 -0.00083 -0.03262 0.01665
Si18 0.00062 0.00025 -0.00128
Si19 0.00033 0.00000 0.00055
Si20 -0.00151 0.00022 -0.00086
Si21 0.00143 -0.00109 0.00407
Si22 0.00024 -0.00104 0.00017
Si23 -0.00086 0.00046 -0.00051
Si24 0.00007 -0.00029 -0.00121
Ni1 0.02961 -0.02130 0.00526
Ni2 0.00070 -0.00017 0.00069
Ni3 0.00125 -0.00115 -0.00158
Ni4 0.00165 -0.00022 0.00086
Ni5 0.00031 -0.00005 -0.00049
Ni6 -0.00669 -0.03344 -0.01678
Ni7 -0.00097 0.00062 0.00102
Ni8 0.00095 -0.00306 -0.00052
Ni9 0.00014 0.00003 -0.00050
Ni10 -0.00034 -0.00069 -0.00086
Ni11 0.00038 -0.00044 0.00105
Ni12 -0.00068 0.00029 -0.00069
Ni13 0.02172 -0.01437 -0.00546
Ni14 0.00055 0.00007 0.00039
Ni15 0.00461 -0.00474 0.01572
Ni16 0.00432 -0.00859 -0.00975
Ni17 0.00010 -0.00028 -0.00087
Ni18 -0.00412 -0.00617 0.00099
Ni19 -0.00064 0.00026 -0.00104
Ni20 -0.00077 -0.00094 -0.00179
Ni21 -0.00019 0.00044 -0.00073
Ni22 -0.00063 -0.00052 -0.00079
Ni23 0.00062 0.00008 0.00013
Ni24 -0.00024 0.00045 -0.00127
In1 -0.00002 -0.00079 -0.00148
In2 0.00121 -0.00222 0.00164
In3 0.00022 -0.00038 0.00080
In4 -0.00045 0.00026 0.00089
In5 -0.00002 0.00078 0.00203
In6 0.00062 0.00040 -0.00122
In7 -0.00004 0.00079 -0.00157
In8 0.00019 -0.00025 0.00027
In9 0.00054 -0.00019 0.00103
In10 0.00200 -0.00223 -0.00319
In11 0.00074 0.00059 0.00024
In12 -0.00053 0.00004 0.00121
In13 -0.00052 0.00038 0.00183
In14 0.00064 -0.00044 -0.00080
In15 -0.00030 -0.00034 -0.00177
In16 0.00038 0.00054 0.00044

Si16 moved by -0.00113 -0.00077 0.01494; energy -245367.731910
Si1 -0.00012 -0.00062 -0.00475
Si2 0.00007 0.00013 0.00107
Si3 -0.00001 -0.00026 0.00073
Si4 -0.00084 -0.00096 -0.00515
Si5 0.00999 0.00445 0.00593
Si6 0.00026 0.00029 0.00126
Si7 0.00087 -0.00075 0.00053
Si8 -0.00388 -0.00392 0.00665
Si9 -0.00152 0.00125 0.00566
Si10 0.00115 -0.00005 0.00011
Si11 0.00014 -0.00035 0.00085
Si12 -0.00035 -0.00024 0.00013
Si13 -0.00067 0.00020 -0.00419
Si14 -0.00037 0.00028 0.00028
Si15 0.00025 -0.00058 0.00108
Si16 0.01111 0.00690 -0.15042
Si17 -0.00225 -0.01472 0.00814
Si18 0.00010 0.00044 0.00227
Si19 0.00038 -0.00012 0.00063
Si20 0.00294 0.00446 0.00654
Si21 0.00267 -0.00227 0.00809
Si22 0.00025 -0.00102 0.00013
Si23 -0.00093 0.00036 -0.00051
Si24 -0.00058 -0.00016 -0.00036
Ni1 0.00102 -0.00054 0.00658
Ni2 0.00055 -0.00047 0.00038
Ni3 0.00033 -0.00046 -0.00044
Ni4 -0.00057 0.00141 0.00113
Ni5 0.00012 -0.00002 -0.00065
Ni6 -0.00130 0.01340 0.01291
Ni7 -0.00112 0.00063 0.00123
Ni8 0.00055 -0.00215 -0.00040
Ni9 0.00007 -0.00002 -0.00056
Ni10 -0.00042 -0.00060 -0.00124
Ni11 0.00041 -0.00040 0.00106
Ni12 -0.00066 0.00028 -0.00062
Ni13 -0.00332 0.00249 0.00265
Ni14 0.00097 0.00019 -0.00028
Ni15 0.01367 -0.01111 0.04217
Ni16 -0.01001 0.00902 0.02603
Ni17 0.00026 0.00014 -0.00243
Ni18 -0.01863 -0.00570 0.01625
Ni19 -0.00064 0.00032 -0.00089
Ni20 -0.00020 -0.00091 -0.00016
Ni21 -0.00026 0.00049 -0.00074
Ni22 -0.00071 -0.00048 -0.00124
Ni23 0.00023 -0.00013 -0.00019
Ni24 -0.00022 0.00041 -0.00134
In1 0.00193 0.00035 0.00293
In2 0.00091 -0.00085 0.00321
In3 0.00017 -0.00033 0.00073
In4 -0.00037 0.00020 0.00082
In5 -0.00014 0.00076 0.00207
In6 0.00068 0.00037 -0.00114
In7 -0.00004 0.00081 -0.00160
In8 0.00023 -0.00014 0.00003
In9 -0.00045 -0.00152 0.00314
In10 -0.00212 0.00116 0.00473
In11 0.00060 0.00065 0.00015
In12 -0.00046 0.00009 0.00112
In13 -0.00034 0.00014 0.00205
In14 0.00075 -0.00052 -0.00085
In15 -0.00037 -0.00032 -0.00177
In16 0.00021 0.00060 0.00047

Si16 moved by 0.00113 0.00077 -0.01494; energy -245367.731864
Si1 0.00086 -0.00021 0.00465
Si2 0.00001 0.00024 0.00047
Si3 0.00008 -0.00040 0.00059
Si4 -0.00014 0.00195 0.00369
Si5 -0.01114 -0.00494 -0.00635
Si6 -0.00002 0.00060 -0.00096
Si7 0.00079 -0.00071 0.00035
Si8 0.00326 0.00554 -0.00682
Si9 0.00197 -0.00153 -0.00394
Si10 0.00102 -0.00003 0.00011
Si11 0.00007 -0.00030 0.00088
Si12 0.00042 -0.00034 -0.00065
Si13 0.00195 -0.00083 0.00430
Si14 -0.00038 0.00032 -0.00058
Si15 0.00029 -0.00064 0.00088
Si16 -0.01248 -0.00634 0.14423
Si17 0.00036 0.01629 -0.00797
Si18 0.00077 -0.00022 -0.00196
Si19 0.00032 0.00002 0.00065
Si20 -0.00446 -0.00424 -0.00567
Si21 -0.00271 0.00246 -0.00583
Si22 0.00025 -0.00097 0.00017
Si23 -0.00081 0.00038 -0.00045
Si24 0.00004 -0.00094 -0.00118
Ni1 -0.00021 0.00008 -0.00656
Ni2 0.00032 0.00007 0.00164
Ni3 -0.00104 0.00101 -0.00188
Ni4 0.00159 -0.00079 0.00040
Ni5 0.00020 -0.00012 -0.00094
Ni6 -0.00011 -0.01310 -0.01181
Ni7 -0.00102 0.00062 0.00088
Ni8 0.00055 -0.00159 -0.00132
Ni9 0.00020 0.00002 -0.00050
Ni10 -0.00043 -0.00056 -0.00077
Ni11 0.00037 -0.00048 0.00098
Ni12 -0.00071 0.00037 -0.00072
Ni13 0.00276 -0.00267 -0.00114
Ni14 0.00038 0.00020 0.00081
Ni15 -0.01237 0.01134 -0.04221
Ni16 0.00914 -0.00679 -0.02276
Ni17 0.00035 0.00024 0.00089
Ni18 0.01857 0.00582 -0.01478
Ni19 -0.00069 0.00031 -0.00106
Ni20 -0.00019 -0.00059 -0.00233
Ni21 -0.00022 0.00029 -0.00058
Ni22 -0.00055 -0.00062 -0.00060
Ni23 0.00042 -0.00007 0.00039
Ni24 -0.00022 0.00042 -0.00129
In1 -0.00082 -0.00164 -0.00275
In2 -0.00073 0.00124 -0.00398
In3 0.00025 -0.00034 0.00083
In4 -0.00048 0.00022 0.00099
In5 -0.00027 0.00076 0.00207
In6 0.00053 0.00045 -0.00132
In7 0.00004 0.00083 -0.00143
In8 0.00020 -0.00020 0.00044
In9 0.00077 0.00183 -0.00354
In10 0.00268 -0.00234 -0.00560
In11 0.00087 0.00050 0.00026
In12 -0.00055 0.00011 0.00132
In13 -0.00055 0.00052 0.00175
In14 0.00059 -0.00047 -0.00073
In15 -0.00023 -0.00040 -0.00187
In16 0.00032 0.00032 0.00021

Si17 moved by 0.01500 -0.00001 0.00006; energy -245367.731641
Si1 0.00046 -0.00343 -0.00839
Si2 0.00001 0.00034 0.00109
Si3 0.00012 -0.00029 0.00083
Si4 0.03465 0.00955 0.01368
Si5 0.01400 0.00264 0.00062
Si6 0.00147 0.00084 0.00299
Si7 0.00073 -0.00065 0.00046
Si8 -0.00022 0.00144 0.00063
Si9 0.00022 -0.00008 0.00045
Si10 0.00109 -0.00006 0.00011
Si11 0.00008 -0.00037 0.00080
Si12 -0.00004 -0.00055 -0.00019
Si13 0.00468 0.00171 0.00077
Si14 -0.00033 0.00045 -0.00010
Si15 0.00017 -0.00082 0.00060
Si16 -0.00495 -0.00065 -0.00236
Si17 -0.17776 0.01950 0.01264
Si18 0.00148 0.00046 -0.00179
Si19 0.00039 -0.00006 0.00066
Si20 -0.00085 0.00049 0.00025
Si21 0.00000 -0.00002 0.00106
Si22 0.00033 -0.00101 0.00006
Si23 -0.00077 0.00038 -0.00051
Si24 -0.00021 -0.00038 -0.00086
Ni1 0.04340 0.01412 -0.01690
Ni2 0.00118 0.00029 0.00174
Ni3 -0.00018 -0.00112 -0.00267
Ni4 0.00081 0.00034 0.00142
Ni5 -0.00164 -0.00098 -0.00020
Ni6 0.01300 -0.01183 0.00272
Ni7 -0.00102 0.00070 0.00130
Ni8 0.00091 -0.00209 0.00004
Ni9 0.00027 0.00004 -0.00053
Ni10 -0.00063 -0.00053 -0.00128
Ni11 0.00032 -0.00042 0.00104
Ni12 -0.00067 0.00024 -0.00077
Ni13 0.00295 0.00796 -0.00002
Ni14 0.00076 -0.00024 -0.00043
Ni15 0.00023 0.00009 -0.00187
Ni16 0.00141 0.00048 -0.00025
Ni17 0.00129 0.00083 -0.00139
Ni18 0.04516 -0.03702 0.00339
Ni19 -0.00069 0.00034 -0.00070
Ni20 -0.00065 -0.00052 -0.00150
Ni21 -0.00022 0.00036 -0.00052
Ni22 -0.00035 -0.00039 -0.00094
Ni23 0.00041 0.00002 -0.00003
Ni24 -0.00025 0.00050 -0.00133
In1 0.00164 -0.00206 0.00201
In2 0.01763 0.00467 0.01221
In3 0.00017 -0.00032 0.00077
In4 -0.00042 0.00023 0.00088
In5 -0.00017 0.00081 0.00198
In6 0.00059 0.00037 -0.00123
In7 0.00001 0.00084 -0.00161
In8 0.00021 -0.00019 0.00033
In9 0.00139 -0.00257 -0.01815
In10 -0.00197 -0.00307 -0.00204
In11 0.00068 0.00060 0.00020
In12 -0.00046 0.00012 0.00117
In13 -0.00042 0.00040 0.00187
In14 0.00068 -0.00052 -0.00076
In15 -0.00033 -0.00038 -0.00182
In16 0.00023 0.00050 0.00033

Si17 moved by -0.01500 0.00001 -0.00006; energy -245367.731697
Si1 0.00034 0.00262 0.00842
Si2 0.00008 0.00002 0.00046
Si3 -0.00005 -0.00037 0.00050
Si4 -0.03405 -0.00800 -0.01410
Si5 -0.01485 -0.00309 -0.00115
Si6 -0.00125 0.00005 -0.00274
Si7 0.00093 -0.00081 0.00042
Si8 -0.00031 0.00029 -0.00088
Si9 0.00030 -0.00026 0.00116
Si10 0.00108 -0.00002 0.00011
Si11 0.00013 -0.00028 0.00094
Si12 0.00010 -0.00003 -0.00033
Si13 -0.00348 -0.00246 -0.00045
Si14 -0.00043 0.00016 -0.00021
Si15 0.00037 -0.00037 0.00135
Si16 0.00454 0.00179 0.00102
Si17 0.17654 -0.01611 -0.01444
Si18 -0.00060 -0.00027 0.00215
Si19 0.00031 -0.00003 0.00062
Si20 -0.00078 -0.00038 0.00058
Si21 -0.00011 0.00028 0.00104
Si22 0.00016 -0.00097 0.00024
Si23 -0.00096 0.00036 -0.00045
Si24 -0.00032 -0.00073 -0.00069
Ni1 -0.04562 -0.01566 0.01844
Ni2 -0.00029 -0.00068 0.00029
Ni3 -0.00053 0.00168 0.00035
Ni4 0.00020 0.00023 0.00003
Ni5 0.00199 0.00084 -0.00139
Ni6 -0.01544 0.01374 -0.00148
Ni7 -0.00111 0.00054 0.00082
Ni8 0.00020 -0.00166 -0.00178
Ni9 0.00000 -0.00004 -0.00054
Ni10 -0.00021 -0.00063 -0.00073
Ni11 0.00045 -0.00046 0.00100
Ni12 -0.00070 0.00041 -0.00057
Ni13 -0.00339 -0.00854 0.00118
Ni14 0.00061 0.00062 0.00098
Ni15 -0.00033 0.00128 -0.00108
Ni16 -0.00114 0.00075 0.00142
Ni17 -0.00070 -0.00043 -0.00017
Ni18 -0.04375 0.03429 -0.00148
Ni19 -0.00065 0.00029 -0.00124
Ni20 0.00025 -0.00096 -0.00097
Ni21 -0.00026 0.00040 -0.00080
Ni22 -0.00091 -0.00071 -0.00090
Ni23 0.00025 -0.00021 0.00024
Ni24 -0.00018 0.00033 -0.00131
In1 -0.00051 0.00079 -0.00178
In2 -0.01797 -0.00444 -0.01361
In3 0.00026 -0.00035 0.00078
In4 -0.00043 0.00020 0.00093
In5 -0.00025 0.00071 0.00216
In6 0.00062 0.00045 -0.00123
In7 -0.00001 0.00081 -0.00142
In8 0.00021 -0.00015 0.00014
In9 -0.00120 0.00284 0.01774
In10 0.00240 0.00181 0.00133
In11 0.00079 0.00055 0.00021
In12 -0.00056 0.00009 0.00126
In13 -0.00047 0.00026 0.00192
In14 0.00065 -0.00047 -0.00082
In15 -0.00027 -0.00035 -0.00182
In16 0.00030 0.00042 0.00035

Si17 moved by -0.00337 0.01462 -0.00001; energy -245367.731705
Si1 -0.00241 -0.00113 0.00825
Si2 0.00016 0.00024 0.00072
Si3 0.00002 -0.00023 0.00050
Si4 -0.00080 -0.00447 0.00091
Si5 -0.00083 0.01450 -0.00108
Si6 0.00023 0.00152 0.00216
Si7 0.00079 -0.00071 0.00043
Si8 0.00024 0.00110 -0.00091
Si9 0.00011 -0.00016 0.00074
Si10 0.00103 -0.00001 0.00011
Si11 0.00006 -0.00027 0.00084
Si12 -0.00021 -0.00048 -0.00020
Si13 0.00183 0.00407 -0.00041
Si14 -0.00024 0.00028 -0.00046
Si15 0.00012 -0.00074 0.00133
Si16 0.00044 0.03375 -0.01319
Si17 0.05512 -0.16622 -0.01533
Si18 0.00056 0.00152 -0.00264
Si19 0.00044 -0.00012 0.00060
Si20 -0.00045 0.00014 0.00057
Si21 0.00007 0.00009 0.00134
Si22 0.00024 -0.00092 0.00021
Si23 -0.00085 0.00040 -0.00045
Si24 -0.00016 -0.00047 -0.00084
Ni1 0.00794 0.00502 0.00045
Ni2 0.00076 0.00063 0.00028
Ni3 -0.00093 0.00037 -0.00073
Ni4 0.00014 0.00153 0.00162
Ni5 0.00052 0.00105 -0.00013
Ni6 -0.01698 0.01160 -0.00143
Ni7 -0.00097 0.00066 0.00078
Ni8 0.00087 -0.00226 -0.00058
Ni9 0.00018 0.00010 -0.00053
Ni10 -0.00034 -0.00077 -0.00076
Ni11 0.00043 -0.00054 0.00104
Ni12 -0.00060 0.00033 -0.00065
Ni13 0.00429 0.04715 0.01882
Ni14 0.00027 0.00020 0.00091
Ni15 -0.00149 0.00054 0.00002
Ni16 0.00011 0.00096 -0.00010
Ni17 -0.00019 -0.00182 -0.00145
Ni18 -0.04372 0.03445 -0.00149
Ni19 -0.00069 0.00029 -0.00117
Ni20 -0.00049 -0.00045 -0.00216
Ni21 -0.00028 0.00040 -0.00082
Ni22 -0.00054 -0.00023 -0.00085
Ni23 0.00045 0.00005 0.00032
Ni24 -0.00029 0.00041 -0.00117
In1 -0.00107 0.00011 -0.00180
In2 -0.00166 -0.00255 0.00134
In3 0.00020 -0.00036 0.00084
In4 -0.00048 0.00024 0.00090
In5 -0.00009 0.00081 0.00214
In6 0.00062 0.00040 -0.00121
In7 -0.00002 0.00085 -0.00154
In8 0.00018 -0.00017 0.00015
In9 -0.00291 0.00085 0.01788
In10 0.00072 0.01793 -0.01333
In11 0.00078 0.00061 0.00025
In12 -0.00049 0.00007 0.00127
In13 -0.00046 0.00033 0.00194
In14 0.00068 -0.00049 -0.00081
In15 -0.00030 -0.00043 -0.00180
In16 0.00034 0.00045 0.00035

Si17 moved by 0.00337 -0.01462 0.00001; energy -245367.731670
Si1 0.00317 0.00026 -0.00822
Si2 -0.00008 0.00013 0.00082
Si3 0.00006 -0.00042 0.00082
Si4 -0.00042 0.00533 -0.00248
Si5 0.00003 -0.01489 0.00055
Si6 0.00002 -0.00062 -0.00185
Si7 0.00087 -0.00075 0.00045
Si8 -0.00076 0.00064 0.00067
Si9 0.00040 -0.00017 0.00087
Si10 0.00114 -0.00006 0.00011
Si11 0.00015 -0.00038 0.00089
Si12 0.00028 -0.00010 -0.00031
Si13 -0.00046 -0.00462 0.00073
Si14 -0.00051 0.00032 0.00016
Si15 0.00040 -0.00047 0.00063
Si16 -0.00111 -0.03448 0.01294
Si17 -0.05921 0.16599 0.01358
Si18 0.00031 -0.00129 0.00295
Si19 0.00026 0.00002 0.00068
Si20 -0.00117 -0.00001 0.00026
Si21 -0.00018 0.00016 0.00076
Si22 0.00025 -0.00107 0.00009
Si23 -0.00089 0.00035 -0.00051
Si24 -0.00037 -0.00063 -0.00072
Ni1 -0.00725 -0.00508 -0.00062
Ni2 0.00011 -0.00104 0.00175
Ni3 0.00022 0.00020 -0.00162
Ni4 0.00089 -0.00091 -0.00018
Ni5 -0.00021 -0.00117 -0.00142
Ni6 0.01424 -0.01006 0.00266
Ni7 -0.00117 0.00059 0.00134
Ni8 0.00025 -0.00148 -0.00115
Ni9 0.00009 -0.00011 -0.00053
Ni10 -0.00051 -0.00039 -0.00126
Ni11 0.00035 -0.00033 0.00099
Ni12 -0.00076 0.00032 -0.00069
Ni13 -0.00399 -0.04461 -0.01594
Ni14 0.00109 0.00018 -0.00037
Ni15 0.00139 0.00083 -0.00293
Ni16 0.00019 0.00031 0.00129
Ni17 0.00080 0.00218 -0.00015
Ni18 0.04564 -0.03658 0.00340
Ni19 -0.00064 0.00034 -0.00078
Ni20 0.00010 -0.00103 -0.00032
Ni21 -0.00020 0.00037 -0.00050
Ni22 -0.00072 -0.00087 -0.00099
Ni23 0.00022 -0.00024 -0.00012
Ni24 -0.00015 0.00042 -0.00147
In1 0.00223 -0.00136 0.00202
In2 0.00203 0.00298 -0.00200
In3 0.00022 -0.00031 0.00071
In4 -0.00037 0.00019 0.00091
In5 -0.00033 0.00070 0.00200
In6 0.00059 0.00042 -0.00125
In7 0.00001 0.00079 -0.00149
In8 0.00024 -0.00017 0.00032
In9 0.00318 -0.00050 -0.01830
In10 -0.00024 -0.01846 0.01188
In11 0.00069 0.00053 0.00016
In12 -0.00053 0.00013 0.00117
In13 -0.00043 0.00032 0.00184
In14 0.00065 -0.00049 -0.00077
In15 -0.00030 -0.00030 -0.00184
In16 0.00019 0.00047 0.00033

Si17 moved by -0.00113 -0.00077 0.01494; energy -245367.732244
Si1 -0.00764 0.00636 0.02157
Si2 0.00032 -0.00031 0.00055
Si3 0.00055 -0.00078 0.00175
Si4 0.01424 0.00539 0.00538
Si5 -0.00085 -0.00180 -0.00229
Si6 0.00263 0.00302 0.00225
Si7 0.00070 -0.00047 0.00008
Si8 -0.00095 0.00131 0.00038
Si9 -0.00016 -0.00010 0.00140
Si10 0.00118 -0.00007 0.00024
Si11 0.00001 -0.00039 0.00087
Si12 0.00026 -0.00041 -0.00058
Si13 0.00086 -0.00126 0.00340
Si14 0.00015 0.00015 -0.00038
Si15 -0.00116 0.00062 0.00301
Si16 -0.00112 -0.01930 0.00723
Si17 0.02565 -0.00372 -0.10378
Si18 -0.00171 -0.00324 0.00290
Si19 0.00002 0.00002 0.00029
Si20 -0.00026 -0.00051 0.00139
Si21 -0.00018 0.00054 0.00153
Si22 0.00034 -0.00112 0.00034
Si23 -0.00086 0.00043 -0.00032
Si24 -0.00034 -0.00055 -0.00046
Ni1 -0.02075 -0.00854 0.01032
Ni2 -0.00005 -0.00001 0.00289
Ni3 -0.00023 0.00155 -0.00198
Ni4 0.00193 0.00274 0.00387
Ni5 0.00083 0.00018 -0.00494
Ni6 -0.00460 0.00368 -0.00104
Ni7 -0.00075 0.00040 0.00079
Ni8 0.00091 -0.00271 -0.00040
Ni9 -0.00009 0.00019 -0.00038
Ni10 -0.00032 -0.00068 -0.00071
Ni11 0.00025 -0.00031 0.00101
Ni12 -0.00071 0.00029 -0.00087
Ni13 0.00218 0.01415 0.00846
Ni14 0.00126 -0.00032 -0.00361
Ni15 -0.00106 0.00035 -0.00253
Ni16 -0.00198 -0.00151 0.00383
Ni17 0.00017 -0.00026 -0.00485
Ni18 -0.00549 0.00385 -0.00039
Ni19 -0.00053 0.00023 -0.00069
Ni20 0.00068 -0.00091 -0.00061
Ni21 -0.00028 0.00039 -0.00071
Ni22 -0.00059 -0.00063 -0.00065
Ni23 0.00000 0.00019 -0.00033
Ni24 -0.00016 0.00041 -0.00158
In1 0.00197 -0.00169 0.00093
In2 0.01063 0.00503 0.00425
In3 0.00023 -0.00027 0.00094
In4 -0.00039 0.00027 0.00086
In5 -0.00006 0.00066 0.00218
In6 0.00080 0.00036 -0.00126
In7 -0.00005 0.00088 -0.00161
In8 0.00022 -0.00014 0.00005
In9 -0.01402 0.01164 0.03453
In10 -0.00191 -0.01374 0.00607
In11 0.00065 0.00064 0.00040
In12 -0.00058 0.00010 0.00121
In13 -0.00035 0.00019 0.00196
In14 0.00072 -0.00055 -0.00069
In15 -0.00032 -0.00032 -0.00183
In16 0.00013 0.00040 0.00037

Si17 moved by 0.00113 0.00077 -0.01494; energy -245367.732158
Si1 0.00782 -0.00669 -0.02054
Si2 -0.00023 0.00067 0.00099
Si3 -0.00049 0.00013 -0.00041
Si4 -0.01485 -0.00439 -0.00701
Si5 -0.00003 0.00141 0.00181
Si6 -0.00243 -0.00216 -0.00203
Si7 0.00096 -0.00099 0.00081
Si8 0.00042 0.00042 -0.00061
Si9 0.00066 -0.00023 0.00021
Si10 0.00099 -0.00001 0.00000
Si11 0.00020 -0.00026 0.00086
Si12 -0.00020 -0.00016 0.00007
Si13 0.00038 0.00063 -0.00321
Si14 -0.00090 0.00045 0.00007
Si15 0.00168 -0.00182 -0.00104
Si16 0.00073 0.01952 -0.00853
Si17 -0.02708 0.00512 0.10562
Si18 0.00262 0.00350 -0.00264
Si19 0.00068 -0.00011 0.00099
Si20 -0.00130 0.00057 -0.00048
Si21 0.00007 -0.00027 0.00057
Si22 0.00015 -0.00087 -0.00004
Si23 -0.00088 0.00031 -0.00064
Si24 -0.00020 -0.00055 -0.00106
Ni1 0.02034 0.00786 -0.01025
Ni2 0.00093 -0.00039 -0.00087
Ni3 -0.00043 -0.00097 -0.00032
Ni4 -0.00089 -0.00212 -0.00245
Ni5 -0.00049 -0.00031 0.00333
Ni6 0.00351 -0.00315 0.00205
Ni7 -0.00139 0.00084 0.00131
Ni8 0.00022 -0.00104 -0.00134
Ni9 0.00034 -0.00018 -0.00070
Ni10 -0.00051 -0.00049 -0.00128
Ni11 0.00052 -0.00057 0.00102
Ni12 -0.00066 0.00035 -0.00047
Ni13 -0.00237 -0.01409 -0.00720
Ni14 0.00011 0.00069 0.00417
Ni15 0.00096 0.00096 -0.00038
Ni16 0.00224 0.00273 -0.00268
Ni17 0.00043 0.00063 0.00324
Ni18 0.00398 -0.00375 0.00226
Ni19 -0.00081 0.00041 -0.00128
Ni20 -0.00107 -0.00058 -0.00187
Ni21 -0.00021 0.00039 -0.00061
Ni22 -0.00066 -0.00049 -0.00118
Ni23 0.00066 -0.00037 0.00052
Ni24 -0.00027 0.00042 -0.00106
In1 -0.00081 0.00042 -0.00070
In2 -0.01065 -0.00469 -0.00503
In3 0.00019 -0.00040 0.00062
In4 -0.00046 0.00016 0.00095
In5 -0.00035 0.00085 0.00197
In6 0.00041 0.00047 -0.00120
In7 0.00005 0.00076 -0.00142
In8 0.00021 -0.00020 0.00041
In9 0.01525 -0.01218 -0.03700
In10 0.00234 0.01303 -0.00701
In11 0.00082 0.00051 0.00002
In12 -0.00043 0.00010 0.00122
In13 -0.00053 0.00046 0.00183
In14 0.00061 -0.00043 -0.00089
In15 -0.00028 -0.00040 -0.00182
In16 0.00040 0.00052 0.00031

Si18 moved by 0.01500 -0.00001 0.00006; energy -245367.731691
Si1 0.00031 -0.00021 0.00027
Si2 -0.00025 -0.00239 -0.00669
Si3 0.03341 0.00815 0.01408
Si4 -0.00041 0.00051 -0.00055
Si5 0.00083 0.00032 0.00249
Si6 0.01451 0.00359 0.00095
Si7 0.00091 -0.00044 0.00103
Si8 -0.00031 0.00092 -0.00009
Si9 0.00029 -0.00020 0.00077
Si10 0.00082 0.00029 -0.00039
Si11 0.00003 -0.00072 0.00094
Si12 0.00001 -0.00034 -0.00036
Si13 0.00070 -0.00018 0.00013
Si14 0.00394 0.00256 0.00049
Si15 -0.00442 -0.00159 -0.00103
Si16 -0.00036 0.00021 -0.00098
Si17 0.00009 0.00085 -0.00198
Si18 -0.17699 0.01164 0.01459
Si19 0.00045 0.00058 0.00034
Si20 -0.00077 0.00000 0.00037
Si21 -0.00006 0.00010 0.00095
Si22 0.00051 -0.00143 0.00011
Si23 -0.00083 0.00066 -0.00047
Si24 -0.00026 -0.00056 -0.00073
Ni1 0.00098 0.00035 0.00091
Ni2 0.04933 0.01673 -0.01868
Ni3 -0.00017 0.00035 -0.00121
Ni4 0.00026 0.00030 0.00053
Ni5 0.01380 -0.01243 0.00083
Ni6 -0.00247 -0.00056 0.00121
Ni7 -0.00076 0.00050 0.00186
Ni8 0.00062 -0.00186 -0.00059
Ni9 0.00066 -0.00180 -0.00195
Ni10 0.00003 -0.00057 -0.00015
Ni11 0.00039 -0.00024 0.00092
Ni12 -0.00051 0.00031 -0.00030
Ni13 -0.00020 -0.00057 -0.00010
Ni14 0.00361 0.00930 0.00027
Ni15 0.00004 0.00063 -0.00136
Ni16 0.00041 0.00080 0.00063
Ni17 0.04225 -0.03321 0.00197
Ni18 0.00048 0.00044 0.00044
Ni19 -0.00112 0.00050 -0.00128
Ni20 -0.00018 -0.00071 -0.00103
Ni21 -0.00045 0.00002 -0.00082
Ni22 0.00067 -0.00070 -0.00174
Ni23 0.00029 -0.00005 0.00011
Ni24 -0.00012 0.00051 -0.00141
In1 0.01841 0.00393 0.01338
In2 0.00120 -0.00128 0.00155
In3 0.00021 -0.00039 0.00076
In4 -0.00041 0.00025 0.00093
In5 -0.00021 0.00077 0.00200
In6 0.00061 0.00035 -0.00122
In7 0.00004 0.00087 -0.00150
In8 0.00022 -0.00024 0.00030
In9 -0.00215 -0.00205 -0.00179
In10 0.00179 -0.00339 -0.01867
In11 0.00073 0.00065 0.00011
In12 -0.00053 0.00005 0.00114
In13 -0.00049 0.00039 0.00192
In14 0.00061 -0.00050 -0.00088
In15 -0.00028 -0.00030 -0.00181
In16 0.00026 0.00051 0.00049

Si18 moved by -0.01500 0.00001 -0.00006; energy -245367.731650
Si1 0.00041 -0.00058 -0.00027
Si2 0.00026 0.00277 0.00820
Si3 -0.03490 -0.00940 -0.01382
Si4 -0.00055 0.00047 -0.00094
Si5 -0.00166 -0.00071 -0.00295
Si6 -0.01429 -0.00265 -0.00064
Si7 0.00076 -0.00103 -0.00013
Si8 -0.00022 0.00082 -0.00014
Si9 0.00021 -0.00013 0.00084
Si10 0.00135 -0.00037 0.00061
Si11 0.00018 0.00007 0.00080
Si12 0.00005 -0.00024 -0.00016
Si13 0.00056 -0.00045 0.00008
Si14 -0.00465 -0.00181 -0.00091
Si15 0.00491 0.00010 0.00306
Si16 -0.00010 0.00064 -0.00028
Si17 -0.00199 0.00014 0.00215
Si18 0.17706 -0.01392 -0.01214
Si19 0.00027 -0.00068 0.00093
Si20 -0.00084 0.00011 0.00046
Si21 -0.00005 0.00016 0.00115
Si22 -0.00002 -0.00056 0.00019
Si23 -0.00090 0.00008 -0.00048
Si24 -0.00028 -0.00054 -0.00082
Ni1 -0.00049 -0.00060 -0.00095
Ni2 -0.04564 -0.01577 0.01905
Ni3 -0.00052 0.00020 -0.00115
Ni4 0.00077 0.00032 0.00094
Ni5 -0.01238 0.01113 -0.00248
Ni6 0.00115 0.00126 -0.00002
Ni7 -0.00138 0.00075 0.00027
Ni8 0.00050 -0.00188 -0.00114
Ni9 -0.00037 0.00179 0.00084
Ni10 -0.00086 -0.00054 -0.00185
Ni11 0.00037 -0.00064 0.00112
Ni12 -0.00086 0.00034 -0.00104
Ni13 -0.00014 0.00022 0.00139
Ni14 -0.00212 -0.00866 0.00043
Ni15 -0.00013 0.00074 -0.00161
Ni16 -0.00013 0.00044 0.00057
Ni17 -0.04398 0.03595 -0.00368
Ni18 -0.00145 -0.00077 0.00134
Ni19 -0.00022 0.00013 -0.00068
Ni20 -0.00021 -0.00077 -0.00145
Ni21 -0.00001 0.00073 -0.00052
Ni22 -0.00192 -0.00041 -0.00006
Ni23 0.00037 -0.00013 0.00010
Ni24 -0.00032 0.00033 -0.00123
In1 -0.01673 -0.00506 -0.01245
In2 -0.00099 0.00166 -0.00225
In3 0.00022 -0.00028 0.00079
In4 -0.00044 0.00017 0.00087
In5 -0.00021 0.00074 0.00215
In6 0.00060 0.00047 -0.00124
In7 -0.00005 0.00077 -0.00153
In8 0.00020 -0.00010 0.00017
In9 0.00248 0.00248 0.00141
In10 -0.00121 0.00229 0.01798
In11 0.00074 0.00050 0.00030
In12 -0.00048 0.00015 0.00129
In13 -0.00039 0.00027 0.00187
In14 0.00073 -0.00049 -0.00070
In15 -0.00033 -0.00043 -0.00184
In16 0.00027 0.00041 0.00019

Si18 moved by -0.00337 0.01462 -0.00001; energy -245367.731653
Si1 0.00052 -0.00038 -0.00006
Si2 -0.00242 -0.00060 0.00811
Si3 0.00024 -0.00496 0.00258
Si4 -0.00048 0.00062 -0.00091
Si5 -0.00030 0.00091 0.00181
Si6 -0.00012 0.01514 -0.00070
Si7 0.00121 -0.00061 -0.00012
Si8 -0.00029 0.00090 -0.00010
Si9 0.00023 -0.00017 0.00086
Si10 0.00071 0.00026 0.00007
Si11 -0.00012 -0.00066 0.00093
Si12 0.00001 -0.00022 -0.00020
Si13 0.00076 -0.00031 -0.00021
Si14 0.00065 0.00490 -0.00086
Si15 0.00142 0.03516 -0.01314
Si16 -0.00042 0.00029 -0.00025
Si17 -0.00081 0.00188 -0.00261
Si18 0.05379 -0.16845 -0.01300
Si19 0.00091 0.00018 0.00095
Si20 -0.00073 -0.00003 0.00042
Si21 -0.00006 0.00017 0.00113
Si22 0.00044 -0.00132 0.00073
Si23 -0.00058 0.00049 -0.00059
Si24 -0.00022 -0.00057 -0.00076
Ni1 0.00052 0.00080 -0.00087
Ni2 0.00866 0.00459 0.00107
Ni3 -0.00027 0.00042 -0.00120
Ni4 0.00061 0.00010 0.00092
Ni5 -0.01354 0.00936 -0.00244
Ni6 -0.00033 0.00138 0.00110
Ni7 -0.00085 0.00023 0.00135
Ni8 0.00063 -0.00178 -0.00117
Ni9 -0.00021 -0.00019 -0.00040
Ni10 -0.00079 0.00052 -0.00004
Ni11 0.00032 -0.00042 0.00118
Ni12 -0.00074 0.00031 -0.00084
Ni13 -0.00054 -0.00021 0.00139
Ni14 0.00511 0.04814 0.01862
Ni15 -0.00007 0.00077 -0.00163
Ni16 0.00020 0.00087 0.00064
Ni17 -0.04444 0.03557 -0.00371
Ni18 -0.00089 -0.00208 0.00036
Ni19 -0.00098 0.00065 -0.00202
Ni20 -0.00027 -0.00082 -0.00141
Ni21 -0.00203 0.00089 0.00057
Ni22 -0.00056 -0.00033 -0.00164
Ni23 0.00032 -0.00009 0.00024
Ni24 -0.00014 0.00047 -0.00114
In1 -0.00122 -0.00339 0.00165
In2 -0.00152 0.00093 -0.00223
In3 0.00017 -0.00027 0.00074
In4 -0.00045 0.00016 0.00092
In5 -0.00022 0.00077 0.00207
In6 0.00067 0.00042 -0.00129
In7 0.00010 0.00093 -0.00158
In8 0.00018 -0.00011 0.00025
In9 0.00053 0.01811 -0.01270
In10 -0.00288 0.00016 0.01816
In11 0.00079 0.00051 0.00023
In12 -0.00047 0.00016 0.00124
In13 -0.00043 0.00025 0.00191
In14 0.00062 -0.00047 -0.00072
In15 -0.00026 -0.00038 -0.00189
In16 0.00033 0.00044 0.00026

Si18 moved by 0.00337 -0.01462 0.00001; energy -245367.731694
Si1 0.00021 -0.00042 0.00006
Si2 0.00247 0.00103 -0.00659
Si3 0.00010 0.00441 -0.00118
Si4 -0.00048 0.00035 -0.00058
Si5 -0.00057 -0.00130 -0.00233
Si6 0.00029 -0.01424 0.00102
Si7 0.00045 -0.00085 0.00101
Si8 -0.00024 0.00084 -0.00013
Si9 0.00028 -0.00016 0.00075
Si10 0.00146 -0.00033 0.00015
Si11 0.00033 0.00001 0.00080
Si12 0.00005 -0.00036 -0.00031
Si13 0.00049 -0.00031 0.00042
Si14 -0.00152 -0.00437 0.00044
Si15 -0.00065 -0.03471 0.01405
Si16 -0.00003 0.00058 -0.00101
Si17 -0.00108 -0.00094 0.00284
Si18 -0.05069 0.16996 0.01543
Si19 -0.00020 -0.00029 0.00032
Si20 -0.00088 0.00013 0.00040
Si21 -0.00005 0.00009 0.00097
Si22 0.00005 -0.00067 -0.00043
Si23 -0.00116 0.00025 -0.00037
Si24 -0.00032 -0.00053 -0.00079
Ni1 -0.00001 -0.00102 0.00083
Ni2 -0.00800 -0.00518 0.00111
Ni3 -0.00042 0.00013 -0.00116
Ni4 0.00042 0.00052 0.00054
Ni5 0.01524 -0.01030 0.00080
Ni6 -0.00095 -0.00070 0.00004
Ni7 -0.00129 0.00102 0.00077
Ni8 0.00049 -0.00197 -0.00055
Ni9 0.00049 0.00017 -0.00068
Ni10 -0.00006 -0.00168 -0.00195
Ni11 0.00046 -0.00046 0.00085
Ni12 -0.00063 0.00034 -0.00050
Ni13 0.00020 -0.00013 -0.00009
Ni14 -0.00442 -0.05078 -0.01975
Ni15 -0.00002 0.00059 -0.00133
Ni16 0.00007 0.00036 0.00056
Ni17 0.04221 -0.03341 0.00201
Ni18 -0.00010 0.00179 0.00147
Ni19 -0.00035 -0.00002 0.00008
Ni20 -0.00012 -0.00066 -0.00107
Ni21 0.00156 -0.00014 -0.00193
Ni22 -0.00074 -0.00081 -0.00019
Ni23 0.00034 -0.00010 -0.00003
Ni24 -0.00030 0.00036 -0.00150
In1 0.00220 0.00206 -0.00147
In2 0.00171 -0.00058 0.00153
In3 0.00026 -0.00041 0.00082
In4 -0.00040 0.00027 0.00089
In5 -0.00020 0.00075 0.00207
In6 0.00054 0.00040 -0.00117
In7 -0.00011 0.00072 -0.00146
In8 0.00024 -0.00023 0.00022
In9 -0.00024 -0.01841 0.01305
In10 0.00338 -0.00134 -0.01884
In11 0.00068 0.00064 0.00019
In12 -0.00055 0.00004 0.00120
In13 -0.00045 0.00040 0.00187
In14 0.00072 -0.00051 -0.00086
In15 -0.00034 -0.00034 -0.00175
In16 0.00020 0.00048 0.00042

Si18 moved by -0.00113 -0.00077 0.01494; energy -245367.732144
Si1 0.00057 -0.00085 -0.00013
Si2 -0.00593 0.00537 0.01976
Si3 0.01395 0.00443 0.00733
Si4 0.00021 -0.00009 0.00038
Si5 0.00222 0.00240 0.00181
Si6 -0.00023 -0.00114 -0.00207
Si7 0.00019 -0.00022 0.00123
Si8 -0.00019 0.00120 -0.00052
Si9 0.00035 -0.00022 0.00085
Si10 0.00113 0.00012 0.00083
Si11 0.00041 -0.00038 0.00057
Si12 0.00013 -0.00030 -0.00035
Si13 0.00113 -0.00037 0.00004
Si14 -0.00018 -0.00072 0.00351
Si15 -0.00086 -0.01964 0.00926
Si16 -0.00166 0.00160 0.00144
Si17 -0.00303 -0.00296 0.00291
Si18 0.02669 -0.00377 -0.10743
Si19 0.00058 -0.00034 0.00141
Si20 -0.00112 0.00005 -0.00008
Si21 -0.00018 0.00021 0.00122
Si22 0.00005 -0.00100 0.00065
Si23 -0.00121 0.00026 -0.00073
Si24 -0.00033 -0.00060 -0.00076
Ni1 -0.00039 0.00015 0.00183
Ni2 -0.02109 -0.00883 0.01171
Ni3 -0.00051 0.00034 -0.00110
Ni4 0.00050 0.00027 0.00094
Ni5 -0.00390 0.00344 -0.00211
Ni6 0.00000 0.00049 -0.00363
Ni7 -0.00091 -0.00012 0.00193
Ni8 0.00076 -0.00207 -0.00101
Ni9 0.00022 0.00156 -0.00130
Ni10 0.00105 0.00184 0.00245
Ni11 0.00069 -0.00015 0.00101
Ni12 -0.00049 0.00011 -0.00137
Ni13 0.00054 -0.00070 -0.00326
Ni14 0.00307 0.01532 0.00857
Ni15 0.00001 0.00063 -0.00143
Ni16 0.00004 0.00066 0.00071
Ni17 -0.00369 0.00347 -0.00155
Ni18 -0.00068 -0.00057 -0.00322
Ni19 0.00007 0.00035 0.00000
Ni20 -0.00002 -0.00079 -0.00081
Ni21 -0.00116 -0.00017 -0.00165
Ni22 -0.00305 -0.00284 0.00245
Ni23 0.00032 -0.00012 -0.00014
Ni24 -0.00061 0.00064 -0.00177
In1 0.01143 0.00428 0.00481
In2 0.00133 -0.00088 0.00066
In3 0.00020 -0.00037 0.00080
In4 -0.00030 0.00020 0.00084
In5 -0.00020 0.00078 0.00209
In6 0.00060 0.00052 -0.00123
In7 0.00014 0.00085 -0.00169
In8 0.00030 -0.00021 0.00020
In9 -0.00183 -0.01387 0.00650
In10 -0.01537 0.01232 0.03767
In11 0.00058 0.00068 0.00029
In12 -0.00050 0.00002 0.00126
In13 -0.00050 0.00033 0.00183
In14 0.00077 -0.00063 -0.00079
In15 -0.00039 -0.00049 -0.00203
In16 0.00026 0.00051 0.00040

Si18 moved by 0.00113 0.00077 -0.01494; energy -245367.732229
Si1 0.00015 0.00005 0.00012
Si2 0.00650 -0.00542 -0.01917
Si3 -0.01423 -0.00512 -0.00587
Si4 -0.00116 0.00106 -0.00190
Si5 -0.00304 -0.00276 -0.00224
Si6 0.00048 0.00203 0.00233
Si7 0.00146 -0.00124 -0.00034
Si8 -0.00034 0.00054 0.00029
Si9 0.00016 -0.00011 0.00075
Si10 0.00105 -0.00019 -0.00061
Si11 -0.00019 -0.00027 0.00115
Si12 -0.00007 -0.00027 -0.00017
Si13 0.00012 -0.00025 0.00016
Si14 -0.00056 0.00134 -0.00382
Si15 0.00133 0.01909 -0.00727
Si16 0.00122 -0.00075 -0.00272
Si17 0.00111 0.00387 -0.00263
Si18 -0.02620 0.00345 0.10598
Si19 0.00007 0.00028 -0.00021
Si20 -0.00049 0.00006 0.00090
Si21 0.00007 0.00005 0.00088
Si22 0.00045 -0.00100 -0.00036
Si23 -0.00053 0.00048 -0.00024
Si24 -0.00021 -0.00051 -0.00079
Ni1 0.00088 -0.00038 -0.00185
Ni2 0.02288 0.00888 -0.00979
Ni3 -0.00018 0.00021 -0.00125
Ni4 0.00051 0.00035 0.00050
Ni5 0.00402 -0.00341 0.00070
Ni6 -0.00131 0.00020 0.00483
Ni7 -0.00123 0.00136 0.00018
Ni8 0.00036 -0.00168 -0.00071
Ni9 0.00002 -0.00159 0.00017
Ni10 -0.00191 -0.00303 -0.00443
Ni11 0.00007 -0.00072 0.00103
Ni12 -0.00088 0.00053 0.00005
Ni13 -0.00089 0.00036 0.00455
Ni14 -0.00186 -0.01535 -0.00798
Ni15 -0.00009 0.00073 -0.00153
Ni16 0.00022 0.00059 0.00049
Ni17 0.00482 -0.00350 -0.00005
Ni18 -0.00030 0.00027 0.00507
Ni19 -0.00140 0.00028 -0.00195
Ni20 -0.00038 -0.00070 -0.00167
Ni21 0.00069 0.00099 0.00029
Ni22 0.00181 0.00175 -0.00424
Ni23 0.00033 -0.00007 0.00035
Ni24 0.00016 0.00019 -0.00085
In1 -0.01007 -0.00552 -0.00450
In2 -0.00115 0.00125 -0.00137
In3 0.00023 -0.00030 0.00076
In4 -0.00055 0.00023 0.00096
In5 -0.00021 0.00074 0.00205
In6 0.00060 0.00030 -0.00123
In7 -0.00014 0.00080 -0.00135
In8 0.00012 -0.00013 0.00027
In9 0.00216 0.01374 -0.00666
In10 0.01488 -0.01258 -0.03624
In11 0.00089 0.00047 0.00013
In12 -0.00052 0.00018 0.00118
In13 -0.00038 0.00033 0.00195
In14 0.00056 -0.00035 -0.00079
In15 -0.00021 -0.00023 -0.00162
In16 0.00027 0.00041 0.00028

Si19 moved by 0.01500 -0.00001 0.00006; energy -245367.731956
Si1 0.00033 -0.00042 -0.00001
Si2 0.00888 0.00221 0.00013
Si3 -0.00034 0.00062 -0.00268
Si4 -0.00045 0.00057 -0.00070
Si5 -0.00047 -0.00026 -0.00025
Si6 0.00018 0.00073 -0.00064
Si7 0.00489 0.00881 0.00056
Si8 -0.00027 0.00085 -0.00014
Si9 0.00030 -0.00015 0.00072
Si10 0.01134 -0.00196 -0.00030
Si11 0.00390 0.00202 0.00101
Si12 0.00000 -0.00034 -0.00030
Si13 0.00068 -0.00035 0.00011
Si14 0.01233 -0.00299 -0.00536
Si15 -0.00020 -0.00015 0.00451
Si16 -0.00030 0.00044 -0.00060
Si17 -0.00091 0.00059 -0.00023
Si18 0.00052 0.00070 0.00048
Si19 -0.13647 -0.06887 0.02086
Si20 -0.00086 0.00013 0.00045
Si21 -0.00007 0.00006 0.00106
Si22 -0.00142 -0.00190 -0.00081
Si23 -0.00043 -0.00106 -0.00516
Si24 -0.00029 -0.00053 -0.00087
Ni1 0.00027 -0.00008 -0.00018
Ni2 0.00062 -0.00124 0.00108
Ni3 -0.00039 0.00029 -0.00124
Ni4 0.00058 0.00025 0.00073
Ni5 0.00021 0.00012 -0.00040
Ni6 -0.00058 0.00034 0.00059
Ni7 0.00795 0.01071 0.01355
Ni8 0.00055 -0.00187 -0.00085
Ni9 0.04674 0.01583 -0.01732
Ni10 0.00168 0.00248 -0.00338
Ni11 -0.00036 -0.00045 0.00191
Ni12 -0.00068 -0.00001 -0.00144
Ni13 -0.00024 -0.00015 0.00073
Ni14 0.00054 0.00176 -0.00024
Ni15 -0.00002 0.00075 -0.00149
Ni16 0.00016 0.00056 0.00063
Ni17 0.00106 0.00016 -0.00044
Ni18 -0.00054 -0.00019 0.00106
Ni19 0.00809 0.01191 -0.01339
Ni20 -0.00015 -0.00078 -0.00115
Ni21 -0.00065 0.00704 0.00297
Ni22 0.03202 0.00972 0.00915
Ni23 0.00040 -0.00010 0.00021
Ni24 -0.00017 0.00243 -0.00433
In1 0.00073 -0.00056 -0.00005
In2 -0.00002 0.00012 -0.00045
In3 0.00030 -0.00053 0.00090
In4 -0.00042 0.00030 0.00096
In5 -0.00021 0.00075 0.00202
In6 0.00038 0.00003 -0.00124
In7 0.00056 0.00111 -0.00092
In8 0.00029 -0.00022 0.00009
In9 0.00033 0.00030 0.00002
In10 0.00026 -0.00052 -0.00039
In11 0.00066 0.00071 0.00030
In12 -0.00069 -0.00013 0.00095
In13 -0.00050 0.00043 0.00196
In14 0.00080 -0.00048 -0.00086
In15 -0.00068 -0.00011 -0.00231
In16 0.00023 0.00056 0.00042

Si19 moved by -0.01500 0.00001 -0.00006; energy -245367.731983
Si1 0.00040 -0.00039 0.00002
Si2 -0.00882 -0.00214 0.00164
Si3 0.00046 -0.00127 0.00401
Si4 -0.00051 0.00040 -0.00078
Si5 -0.00039 -0.00013 -0.00025
Si6 0.00006 0.00015 0.00092
Si7 -0.00321 -0.01029 0.00030
Si8 -0.00026 0.00088 -0.00009
Si9 0.00021 -0.00018 0.00089
Si10 -0.00917 0.00184 0.00038
Si11 -0.00368 -0.00266 0.00068
Si12 0.00006 -0.00024 -0.00022
Si13 0.00058 -0.00028 0.00011
Si14 -0.01331 0.00410 0.00557
Si15 0.00070 -0.00107 -0.00255
Si16 -0.00016 0.00043 -0.00066
Si17 -0.00099 0.00038 0.00041
Si18 0.00035 -0.00048 -0.00012
Si19 0.13793 0.06884 -0.02135
Si20 -0.00075 -0.00002 0.00038
Si21 -0.00004 0.00021 0.00104
Si22 0.00190 -0.00006 0.00113
Si23 -0.00136 0.00175 0.00415
Si24 -0.00025 -0.00058 -0.00068
Ni1 0.00023 -0.00014 0.00012
Ni2 0.00027 0.00083 0.00101
Ni3 -0.00030 0.00026 -0.00113
Ni4 0.00045 0.00036 0.00073
Ni5 0.00012 -0.00025 -0.00120
Ni6 -0.00072 0.00035 0.00057
Ni7 -0.01018 -0.00994 -0.01184
Ni8 0.00057 -0.00187 -0.00088
Ni9 -0.04972 -0.01719 0.01778
Ni10 -0.00246 -0.00335 0.00128
Ni11 0.00111 -0.00044 0.00014
Ni12 -0.00069 0.00068 0.00007
Ni13 -0.00010 -0.00020 0.00055
Ni14 0.00081 -0.00135 0.00081
Ni15 -0.00007 0.00062 -0.00147
Ni16 0.00012 0.00067 0.00057
Ni17 -0.00044 0.00021 -0.00114
Ni18 -0.00044 -0.00013 0.00076
Ni19 -0.00903 -0.01055 0.01076
Ni20 -0.00024 -0.00070 -0.00133
Ni21 -0.00004 -0.00669 -0.00445
Ni22 -0.03065 -0.00988 -0.00986
Ni23 0.00026 -0.00009 0.00000
Ni24 -0.00031 -0.00153 0.00165
In1 0.00041 -0.00071 0.00031
In2 0.00022 0.00024 -0.00028
In3 0.00012 -0.00014 0.00064
In4 -0.00043 0.00013 0.00085
In5 -0.00020 0.00076 0.00212
In6 0.00082 0.00080 -0.00122
In7 -0.00056 0.00052 -0.00213
In8 0.00013 -0.00012 0.00038
In9 -0.00002 -0.00005 -0.00033
In10 0.00021 -0.00056 -0.00040
In11 0.00081 0.00044 0.00012
In12 -0.00033 0.00034 0.00148
In13 -0.00038 0.00023 0.00183
In14 0.00054 -0.00050 -0.00072
In15 0.00008 -0.00062 -0.00134
In16 0.00030 0.00036 0.00026

Si19 moved by -0.00337 0.01462 -0.00001; energy -245367.732016
Si1 0.00031 -0.00040 -0.00004
Si2 0.00001 0.00907 0.00112
Si3 0.00049 -0.00054 -0.00309
Si4 -0.00041 0.00047 -0.00072
Si5 -0.00036 -0.00014 0.00002
Si6 0.00043 0.00055 0.00094
Si7 0.00969 0.00550 0.00090
Si8 -0.00029 0.00089 -0.00002
Si9 0.00020 -0.00023 0.00076
Si10 0.00058 -0.00188 0.00108
Si11 0.00205 0.00329 0.00044
Si12 0.00004 -0.00025 -0.00019
Si13 0.00063 -0.00030 0.00014
Si14 -0.00713 0.01178 0.00527
Si15 0.00125 -0.00094 0.00425
Si16 -0.00019 0.00039 -0.00070
Si17 -0.00098 0.00038 0.00022
Si18 0.00103 0.00036 -0.00013
Si19 -0.03587 -0.14503 -0.01737
Si20 -0.00072 0.00002 0.00041
Si21 -0.00001 0.00020 0.00097
Si22 -0.00463 0.00828 0.00065
Si23 -0.00318 0.00005 0.00367
Si24 -0.00034 -0.00060 -0.00062
Ni1 0.00027 -0.00005 0.00009
Ni2 0.00207 0.00012 0.00173
Ni3 -0.00029 0.00028 -0.00109
Ni4 0.00042 0.00031 0.00069
Ni5 0.00027 0.00012 -0.00117
Ni6 -0.00071 0.00030 0.00035
Ni7 0.00702 0.00951 0.01193
Ni8 0.00049 -0.00186 -0.00071
Ni9 0.00753 0.00119 -0.00483
Ni10 0.00279 0.03273 -0.01044
Ni11 0.00052 0.00012 0.00048
Ni12 -0.00163 0.00001 -0.00001
Ni13 -0.00018 -0.00023 0.00052
Ni14 -0.00047 0.00035 0.00034
Ni15 -0.00003 0.00066 -0.00144
Ni16 0.00007 0.00069 0.00051
Ni17 -0.00009 0.00085 -0.00096
Ni18 -0.00051 -0.00011 0.00100
Ni19 0.00804 0.01228 -0.01431
Ni20 -0.00021 -0.00068 -0.00131
Ni21 0.00607 0.04797 0.01678
Ni22 0.00146 0.00165 0.00142
Ni23 0.00025 -0.00009 0.00008
Ni24 0.00163 0.00090 0.00106
In1 0.00070 -0.00039 -0.00002
In2 0.00006 0.00003 -0.00024
In3 0.00013 -0.00016 0.00072
In4 -0.00040 0.00014 0.00076
In5 -0.00023 0.00087 0.00214
In6 0.00077 0.00078 -0.00117
In7 0.00017 0.00057 -0.00088
In8 0.00022 -0.00007 0.00023
In9 0.00018 0.00023 -0.00015
In10 0.00029 -0.00045 -0.00038
In11 0.00077 0.00048 0.00016
In12 -0.00036 0.00029 0.00149
In13 -0.00038 0.00017 0.00180
In14 0.00085 -0.00039 -0.00072
In15 -0.00047 -0.00032 -0.00261
In16 0.00035 0.00026 0.00018

Si19 moved by 0.00337 -0.01462 0.00001; energy -245367.731984
Si1 0.00042 -0.00040 0.00004
Si2 0.00035 -0.00862 0.00064
Si3 -0.00042 -0.00008 0.00441
Si4 -0.00055 0.00050 -0.00077
Si5 -0.00049 -0.00025 -0.00053
Si6 -0.00019 0.00034 -0.00067
Si7 -0.00801 -0.00697 -0.00002
Si8 -0.00024 0.00085 -0.00021
Si9 0.00032 -0.00010 0.00086
Si10 0.00157 0.00181 -0.00083
Si11 -0.00183 -0.00394 0.00125
Si12 0.00003 -0.00032 -0.00032
Si13 0.00063 -0.00033 0.00007
Si14 0.00585 -0.01107 -0.00508
Si15 -0.00070 -0.00032 -0.00229
Si16 -0.00027 0.00047 -0.00055
Si17 -0.00092 0.00058 -0.00004
Si18 -0.00015 -0.00013 0.00049
Si19 0.03662 0.14455 0.01688
Si20 -0.00089 0.00009 0.00042
Si21 -0.00010 0.00006 0.00113
Si22 0.00516 -0.01024 -0.00050
Si23 0.00146 0.00069 -0.00463
Si24 -0.00020 -0.00051 -0.00093
Ni1 0.00022 -0.00018 -0.00015
Ni2 -0.00121 -0.00053 0.00034
Ni3 -0.00041 0.00027 -0.00128
Ni4 0.00060 0.00030 0.00077
Ni5 0.00005 -0.00026 -0.00044
Ni6 -0.00059 0.00039 0.00082
Ni7 -0.00970 -0.00876 -0.01045
Ni8 0.00063 -0.00188 -0.00103
Ni9 -0.00687 -0.00090 0.00359
Ni10 -0.00400 -0.03678 0.00961
Ni11 0.00024 -0.00101 0.00154
Ni12 0.00024 0.00064 -0.00135
Ni13 -0.00015 -0.00012 0.00076
Ni14 0.00183 0.00003 0.00026
Ni15 -0.00006 0.00070 -0.00152
Ni16 0.00021 0.00054 0.00069
Ni17 0.00071 -0.00048 -0.00062
Ni18 -0.00047 -0.00021 0.00081
Ni19 -0.00893 -0.01144 0.01195
Ni20 -0.00019 -0.00081 -0.00117
Ni21 -0.00599 -0.04405 -0.01661
Ni22 -0.00298 -0.00288 -0.00338
Ni23 0.00041 -0.00010 0.00013
Ni24 -0.00214 -0.00002 -0.00376
In1 0.00045 -0.00088 0.00027
In2 0.00013 0.00034 -0.00048
In3 0.00029 -0.00051 0.00082
In4 -0.00045 0.00029 0.00105
In5 -0.00018 0.00065 0.00200
In6 0.00044 0.00006 -0.00128
In7 -0.00018 0.00108 -0.00215
In8 0.00020 -0.00027 0.00024
In9 0.00012 0.00003 -0.00016
In10 0.00017 -0.00063 -0.00041
In11 0.00070 0.00066 0.00025
In12 -0.00065 -0.00009 0.00095
In13 -0.00050 0.00049 0.00198
In14 0.00048 -0.00061 -0.00086
In15 -0.00012 -0.00039 -0.00105
In16 0.00019 0.00066 0.00049

Si19 moved by -0.00113 -0.00077 0.01494; energy -245367.732332
Si1 0.00041 -0.00044 -0.00013
Si2 -0.00152 0.00020 0.00251
Si3 -0.00139 -0.00212 0.00731
Si4 -0.00053 0.00046 -0.00065
Si5 -0.00041 -0.00016 -0.00061
Si6 0.00065 -0.00003 0.00105
Si7 -0.00043 -0.00194 -0.00318
Si8 -0.00034 0.00099 -0.00005
Si9 0.00021 -0.00023 0.00067
Si10 0.00023 0.00085 -0.00253
Si11 -0.00067 -0.00077 0.00433
Si12 -0.00006 -0.00021 0.00003
Si13 0.00071 -0.00033 0.00006
Si14 -0.00614 0.00432 0.00535
Si15 0.00141 0.00118 0.00663
Si16 -0.00030 0.00051 -0.00064
Si17 -0.00092 0.00044 -0.00024
Si18 0.00011 0.00029 0.00100
Si19 0.03575 0.00101 -0.09112
Si20 -0.00080 0.00002 0.00056
Si21 -0.00001 0.00021 0.00098
Si22 -0.00011 -0.00182 -0.00198
Si23 -0.00876 0.00602 0.01723
Si24 -0.00021 -0.00072 -0.00061
Ni1 0.00024 -0.00015 -0.00001
Ni2 0.00089 0.00000 0.00251
Ni3 -0.00039 0.00032 -0.00114
Ni4 0.00050 0.00032 0.00078
Ni5 0.00067 -0.00055 -0.00094
Ni6 -0.00062 0.00032 0.00064
Ni7 0.00609 0.01203 0.01118
Ni8 0.00062 -0.00190 -0.00104
Ni9 -0.01843 -0.00855 0.00786
Ni10 -0.00294 -0.01169 0.00614
Ni11 0.00090 -0.00011 0.00139
Ni12 -0.00183 0.00024 -0.00152
Ni13 -0.00012 -0.00016 0.00044
Ni14 0.00082 -0.00062 0.00202
Ni15 -0.00013 0.00065 -0.00144
Ni16 0.00012 0.00064 0.00056
Ni17 0.00023 0.00023 -0.00019
Ni18 -0.00047 -0.00017 0.00089
Ni19 -0.01333 -0.01213 0.01215
Ni20 -0.00022 -0.00073 -0.00167
Ni21 0.00264 0.01056 0.00416
Ni22 0.00498 0.00188 0.00461
Ni23 0.00020 -0.00015 0.00007
Ni24 0.00094 -0.00056 0.00209
In1 0.00071 -0.00056 0.00022
In2 0.00012 0.00025 -0.00058
In3 0.00006 -0.00039 0.00085
In4 -0.00051 0.00026 0.00099
In5 -0.00036 0.00075 0.00211
In6 0.00059 0.00083 -0.00102
In7 0.00002 0.00136 -0.00054
In8 0.00030 -0.00010 0.00052
In9 0.00001 0.00000 -0.00014
In10 0.00008 -0.00046 -0.00062
In11 0.00109 0.00036 0.00005
In12 -0.00030 0.00032 0.00160
In13 -0.00034 0.00033 0.00192
In14 0.00049 -0.00061 -0.00101
In15 -0.00046 -0.00017 -0.00037
In16 0.00030 0.00033 0.00050

Si19 moved by 0.00113 0.00077 -0.01494; energy -245367.732234
Si1 0.00032 -0.00035 0.00014
Si2 0.00172 0.00005 -0.00079
Si3 0.00144 0.00144 -0.00589
Si4 -0.00043 0.00051 -0.00083
Si5 -0.00044 -0.00023 0.00010
Si6 -0.00039 0.00089 -0.00078
Si7 0.00210 0.00046 0.00401
Si8 -0.00018 0.00074 -0.00019
Si9 0.00030 -0.00010 0.00094
Si10 0.00198 -0.00095 0.00284
Si11 0.00087 0.00016 -0.00266
Si12 0.00012 -0.00037 -0.00056
Si13 0.00054 -0.00029 0.00016
Si14 0.00496 -0.00337 -0.00536
Si15 -0.00084 -0.00237 -0.00459
Si16 -0.00016 0.00035 -0.00062
Si17 -0.00097 0.00052 0.00042
Si18 0.00078 -0.00009 -0.00059
Si19 -0.03484 -0.00107 0.09500
Si20 -0.00081 0.00009 0.00026
Si21 -0.00011 0.00005 0.00112
Si22 0.00061 -0.00016 0.00232
Si23 0.00745 -0.00564 -0.01910
Si24 -0.00032 -0.00038 -0.00095
Ni1 0.00025 -0.00007 -0.00005
Ni2 0.00000 -0.00039 -0.00042
Ni3 -0.00030 0.00023 -0.00123
Ni4 0.00052 0.00030 0.00069
Ni5 -0.00035 0.00042 -0.00067
Ni6 -0.00067 0.00037 0.00053
Ni7 -0.00867 -0.01144 -0.00946
Ni8 0.00050 -0.00184 -0.00068
Ni9 0.01815 0.00832 -0.00902
Ni10 0.00205 0.01014 -0.00813
Ni11 -0.00012 -0.00077 0.00062
Ni12 0.00049 0.00040 0.00014
Ni13 -0.00021 -0.00019 0.00084
Ni14 0.00052 0.00098 -0.00143
Ni15 0.00004 0.00071 -0.00153
Ni16 0.00016 0.00060 0.00064
Ni17 0.00038 0.00015 -0.00136
Ni18 -0.00051 -0.00014 0.00092
Ni19 0.01289 0.01370 -0.01485
Ni20 -0.00017 -0.00075 -0.00079
Ni21 -0.00308 -0.00970 -0.00562
Ni22 -0.00620 -0.00293 -0.00649
Ni23 0.00046 -0.00004 0.00014
Ni24 -0.00176 0.00173 -0.00561
In1 0.00043 -0.00070 0.00005
In2 0.00008 0.00011 -0.00014
In3 0.00037 -0.00028 0.00070
In4 -0.00033 0.00017 0.00082
In5 -0.00005 0.00077 0.00204
In6 0.00062 -0.00002 -0.00145
In7 -0.00003 0.00025 -0.00255
In8 0.00012 -0.00023 -0.00006
In9 0.00030 0.00026 -0.00016
In10 0.00039 -0.00063 -0.00015
In11 0.00037 0.00079 0.00037
In12 -0.00072 -0.00013 0.00082
In13 -0.00055 0.00032 0.00186
In14 0.00084 -0.00038 -0.00058
In15 -0.00013 -0.00054 -0.00333
In16 0.00023 0.00059 0.00018

Si20 moved by 0.01500 -0.00001 0.00006; energy -245367.731898
Si1 0.00847 0.00246 -0.00182
Si2 0.00007 0.00013 0.00073
Si3 0.00006 -0.00026 0.00073
Si4 -0.00085 0.00120 -0.00406
Si5 -0.00032 0.00016 -0.00103
Si6 0.00003 0.00033 0.00010
Si7 0.00075 -0.00063 0.00041
Si8 0.00365 0.01058 -0.00003
Si9 0.00962 -0.00242 0.00034
Si10 0.00107 -0.00009 0.00010
Si11 0.00015 -0.00029 0.00080
Si12 0.00380 0.00235 0.00032
Si13 0.01644 -0.00622 -0.00760
Si14 -0.00027 0.00024 -0.00016
Si15 0.00022 -0.00060 0.00102
Si16 -0.00062 0.00108 0.00312
Si17 -0.00098 0.00084 0.00063
Si18 0.00048 0.00019 -0.00013
Si19 0.00029 0.00003 0.00065
Si20 -0.14325 -0.06855 0.02279
Si21 -0.00303 -0.00112 0.00051
Si22 0.00031 -0.00103 0.00020
Si23 -0.00089 0.00034 -0.00053
Si24 0.00119 -0.00282 -0.00566
Ni1 0.00072 -0.00081 -0.00043
Ni2 0.00048 -0.00019 0.00095
Ni3 0.04824 0.01959 -0.01845
Ni4 0.00170 0.00222 -0.00099
Ni5 0.00024 -0.00003 -0.00097
Ni6 -0.00060 0.00070 0.00092
Ni7 -0.00106 0.00063 0.00102
Ni8 0.00979 0.00669 0.01057
Ni9 0.00014 0.00003 -0.00050
Ni10 -0.00039 -0.00066 -0.00095
Ni11 0.00036 -0.00046 0.00076
Ni12 -0.00073 0.00042 -0.00066
Ni13 -0.00035 0.00141 0.00029
Ni14 0.00062 0.00020 0.00043
Ni15 0.00024 0.00942 0.00264
Ni16 0.03295 0.01074 0.01091
Ni17 0.00025 0.00016 -0.00071
Ni18 0.00031 -0.00023 0.00106
Ni19 -0.00054 0.00026 -0.00110
Ni20 0.00875 0.00960 -0.01195
Ni21 -0.00027 0.00043 -0.00065
Ni22 -0.00063 -0.00056 -0.00098
Ni23 0.00140 0.00188 -0.00270
Ni24 -0.00015 0.00041 -0.00116
In1 0.00049 -0.00072 0.00009
In2 0.00025 0.00028 -0.00032
In3 0.00027 -0.00026 0.00084
In4 -0.00052 0.00035 0.00129
In5 -0.00001 0.00092 0.00281
In6 0.00072 0.00046 -0.00137
In7 -0.00003 0.00086 -0.00152
In8 0.00025 -0.00024 -0.00045
In9 0.00023 0.00011 -0.00014
In10 0.00041 -0.00026 -0.00016
In11 0.00087 0.00025 -0.00010
In12 -0.00049 0.00016 0.00115
In13 -0.00100 0.00079 0.00121
In14 0.00052 -0.00051 -0.00078
In15 -0.00030 -0.00030 -0.00181
In16 0.00051 0.00034 0.00048

Si20 moved by -0.01500 0.00001 -0.00006; energy -245367.731967
Si1 -0.00765 -0.00302 0.00167
Si2 0.00002 0.00023 0.00081
Si3 0.00002 -0.00040 0.00059
Si4 -0.00016 -0.00022 0.00258
Si5 -0.00054 -0.00054 0.00054
Si6 0.00021 0.00056 0.00020
Si7 0.00091 -0.00083 0.00048
Si8 -0.00419 -0.00882 -0.00021
Si9 -0.00909 0.00212 0.00143
Si10 0.00110 0.00001 0.00013
Si11 0.00006 -0.00035 0.00093
Si12 -0.00374 -0.00294 -0.00078
Si13 -0.01485 0.00497 0.00723
Si14 -0.00049 0.00036 -0.00016
Si15 0.00032 -0.00061 0.00093
Si16 0.00020 -0.00021 -0.00436
Si17 -0.00091 0.00012 -0.00045
Si18 0.00041 0.00002 0.00049
Si19 0.00041 -0.00012 0.00064
Si20 0.14087 0.06871 -0.02008
Si21 0.00292 0.00134 0.00157
Si22 0.00018 -0.00096 0.00011
Si23 -0.00084 0.00040 -0.00043
Si24 -0.00170 0.00177 0.00419
Ni1 -0.00023 0.00059 0.00033
Ni2 0.00040 -0.00022 0.00110
Ni3 -0.04576 -0.01760 0.01467
Ni4 -0.00071 -0.00189 0.00255
Ni5 0.00009 -0.00011 -0.00061
Ni6 -0.00070 -0.00002 0.00027
Ni7 -0.00108 0.00062 0.00110
Ni8 -0.00856 -0.01001 -0.01198
Ni9 0.00013 -0.00003 -0.00056
Ni10 -0.00045 -0.00050 -0.00106
Ni11 0.00042 -0.00041 0.00127
Ni12 -0.00063 0.00023 -0.00069
Ni13 0.00001 -0.00179 0.00099
Ni14 0.00074 0.00019 0.00013
Ni15 -0.00008 -0.00766 -0.00547
Ni16 -0.03548 -0.01045 -0.01095
Ni17 0.00035 0.00022 -0.00087
Ni18 -0.00131 -0.00008 0.00074
Ni19 -0.00079 0.00037 -0.00086
Ni20 -0.00954 -0.01179 0.01011
Ni21 -0.00021 0.00034 -0.00067
Ni22 -0.00063 -0.00055 -0.00085
Ni23 -0.00068 -0.00213 0.00297
Ni24 -0.00028 0.00042 -0.00148
In1 0.00066 -0.00055 0.00015
In2 -0.00005 0.00008 -0.00042
In3 0.00016 -0.00041 0.00072
In4 -0.00033 0.00008 0.00052
In5 -0.00041 0.00060 0.00133
In6 0.00049 0.00036 -0.00110
In7 0.00002 0.00078 -0.00151
In8 0.00017 -0.00011 0.00091
In9 0.00007 0.00015 -0.00017
In10 0.00005 -0.00082 -0.00062
In11 0.00060 0.00090 0.00053
In12 -0.00052 0.00003 0.00129
In13 0.00012 -0.00013 0.00257
In14 0.00081 -0.00047 -0.00080
In15 -0.00030 -0.00042 -0.00183
In16 0.00001 0.00058 0.00019

Si20 moved by -0.00337 0.01462 -0.00001; energy -245367.732001
Si1 0.00119 0.00778 0.00175
Si2 -0.00004 0.00025 0.00082
Si3 0.00006 -0.00034 0.00065
Si4 0.00016 0.00021 -0.00451
Si5 -0.00014 -0.00003 0.00055
Si6 0.00021 0.00051 0.00040
Si7 0.00091 -0.00080 0.00050
Si8 0.00823 0.00706 -0.00024
Si9 -0.00010 -0.00329 0.00130
Si10 0.00107 -0.00005 0.00009
Si11 0.00004 -0.00031 0.00090
Si12 0.00190 0.00399 -0.00096
Si13 -0.00796 0.01334 0.00728
Si14 -0.00047 0.00033 -0.00007
Si15 0.00032 -0.00065 0.00093
Si16 0.00054 0.00030 0.00285
Si17 -0.00051 0.00057 -0.00052
Si18 0.00038 0.00000 0.00024
Si19 0.00044 -0.00008 0.00061
Si20 -0.03583 -0.15015 -0.01995
Si21 -0.00425 0.00908 0.00168
Si22 0.00021 -0.00097 0.00011
Si23 -0.00088 0.00042 -0.00043
Si24 -0.00302 -0.00004 0.00413
Ni1 0.00188 0.00006 0.00019
Ni2 0.00044 -0.00018 0.00108
Ni3 0.00822 0.00228 -0.00554
Ni4 0.00330 0.03626 -0.01000
Ni5 0.00013 -0.00011 -0.00086
Ni6 -0.00031 0.00048 0.00033
Ni7 -0.00109 0.00061 0.00122
Ni8 0.00848 0.00917 0.01038
Ni9 0.00016 -0.00006 -0.00055
Ni10 -0.00048 -0.00052 -0.00108
Ni11 0.00034 -0.00049 0.00122
Ni12 -0.00068 0.00022 -0.00076
Ni13 -0.00102 0.00019 0.00093
Ni14 0.00070 0.00016 0.00012
Ni15 0.00697 0.04715 0.01405
Ni16 0.00186 0.00224 0.00235
Ni17 0.00033 0.00022 -0.00062
Ni18 -0.00072 0.00065 0.00075
Ni19 -0.00077 0.00040 -0.00080
Ni20 0.00618 0.01041 -0.01235
Ni21 -0.00021 0.00036 -0.00068
Ni22 -0.00066 -0.00051 -0.00090
Ni23 0.00188 0.00137 0.00300
Ni24 -0.00022 0.00044 -0.00145
In1 0.00050 -0.00073 0.00012
In2 0.00031 0.00044 -0.00058
In3 0.00023 -0.00038 0.00062
In4 -0.00030 0.00011 0.00100
In5 0.00028 0.00048 0.00306
In6 0.00056 0.00046 -0.00114
In7 0.00010 0.00083 -0.00143
In8 0.00014 0.00012 0.00103
In9 0.00011 0.00023 -0.00016
In10 0.00033 -0.00041 -0.00048
In11 0.00072 0.00075 0.00047
In12 -0.00052 0.00008 0.00083
In13 -0.00020 0.00058 0.00099
In14 0.00075 -0.00053 -0.00081
In15 -0.00034 -0.00043 -0.00179
In16 0.00016 0.00049 0.00012

Si20 moved by 0.00337 -0.01462 0.00001; energy -245367.731911
Si1 -0.00067 -0.00871 -0.00190
Si2 0.00012 0.00012 0.00072
Si3 0.00000 -0.00032 0.00067
Si4 -0.00112 0.00071 0.00304
Si5 -0.00072 -0.00035 -0.00104
Si6 0.00001 0.00038 -0.00010
Si7 0.00075 -0.00066 0.00039
Si8 -0.00877 -0.00532 -0.00001
Si9 0.00065 0.00296 0.00029
Si10 0.00110 -0.00003 0.00013
Si11 0.00017 -0.00033 0.00084
Si12 -0.00183 -0.00455 0.00049
Si13 0.00989 -0.01414 -0.00764
Si14 -0.00028 0.00027 -0.00025
Si15 0.00022 -0.00056 0.00103
Si16 -0.00102 0.00061 -0.00409
Si17 -0.00139 0.00039 0.00070
Si18 0.00050 0.00022 0.00012
Si19 0.00026 -0.00001 0.00067
Si20 0.03400 0.15096 0.02258
Si21 0.00411 -0.00883 0.00058
Si22 0.00029 -0.00102 0.00019
Si23 -0.00085 0.00032 -0.00054
Si24 0.00243 -0.00112 -0.00560
Ni1 -0.00136 -0.00028 -0.00026
Ni2 0.00044 -0.00022 0.00097
Ni3 -0.00925 -0.00206 0.00330
Ni4 -0.00199 -0.03274 0.01027
Ni5 0.00020 -0.00003 -0.00072
Ni6 -0.00098 0.00022 0.00086
Ni7 -0.00105 0.00064 0.00090
Ni8 -0.00676 -0.01237 -0.01148
Ni9 0.00011 0.00005 -0.00051
Ni10 -0.00037 -0.00063 -0.00094
Ni11 0.00044 -0.00039 0.00081
Ni12 -0.00069 0.00042 -0.00059
Ni13 0.00067 -0.00053 0.00031
Ni14 0.00065 0.00022 0.00044
Ni15 -0.00772 -0.04912 -0.01841
Ni16 -0.00131 -0.00090 -0.00105
Ni17 0.00027 0.00017 -0.00097
Ni18 -0.00026 -0.00096 0.00105
Ni19 -0.00056 0.00023 -0.00115
Ni20 -0.00699 -0.01211 0.01021
Ni21 -0.00027 0.00041 -0.00064
Ni22 -0.00060 -0.00060 -0.00093
Ni23 -0.00114 -0.00160 -0.00273
Ni24 -0.00022 0.00039 -0.00118
In1 0.00065 -0.00053 0.00013
In2 -0.00011 -0.00008 -0.00015
In3 0.00020 -0.00029 0.00094
In4 -0.00055 0.00032 0.00081
In5 -0.00070 0.00104 0.00109
In6 0.00065 0.00036 -0.00133
In7 -0.00011 0.00081 -0.00160
In8 0.00029 -0.00045 -0.00057
In9 0.00019 0.00003 -0.00016
In10 0.00013 -0.00068 -0.00031
In11 0.00075 0.00040 -0.00006
In12 -0.00049 0.00013 0.00161
In13 -0.00069 0.00007 0.00278
In14 0.00058 -0.00045 -0.00077
In15 -0.00026 -0.00030 -0.00185
In16 0.00037 0.00044 0.00055

Si20 moved by -0.00113 -0.00077 0.01494; energy -245367.732311
Si1 -0.00161 -0.00005 0.00108
Si2 0.00006 0.00015 0.00065
Si3 0.00003 -0.00032 0.00072
Si4 -0.00176 -0.00122 0.00592
Si5 0.00013 -0.00074 0.00028
Si6 0.00012 0.00047 -0.00030
Si7 0.00079 -0.00072 0.00063
Si8 -0.00119 0.00002 -0.00562
Si9 -0.00039 0.00121 -0.00388
Si10 0.00098 -0.00004 0.00004
Si11 -0.00004 -0.00038 0.00111
Si12 -0.00026 -0.00062 0.00421
Si13 -0.00680 0.00475 0.00713
Si14 -0.00036 0.00034 -0.00026
Si15 0.00022 -0.00056 0.00097
Si16 0.00109 0.00199 0.00512
Si17 -0.00114 0.00057 0.00098
Si18 0.00040 0.00011 -0.00029
Si19 0.00038 -0.00005 0.00079
Si20 0.03504 -0.00279 -0.09604
Si21 -0.00073 -0.00035 -0.00369
Si22 0.00039 -0.00100 0.00027
Si23 -0.00075 0.00043 -0.00045
Si24 -0.00945 0.00667 0.01614
Ni1 0.00043 -0.00016 0.00160
Ni2 0.00048 -0.00025 0.00126
Ni3 -0.01808 -0.00811 0.00698
Ni4 -0.00175 -0.01061 0.00892
Ni5 0.00021 -0.00013 -0.00067
Ni6 -0.00015 -0.00012 0.00060
Ni7 -0.00104 0.00048 0.00072
Ni8 0.00702 0.01020 0.00907
Ni9 0.00012 -0.00003 -0.00048
Ni10 -0.00044 -0.00059 -0.00110
Ni11 0.00019 -0.00044 0.00081
Ni12 -0.00076 0.00022 -0.00066
Ni13 -0.00007 -0.00061 0.00230
Ni14 0.00067 0.00019 0.00029
Ni15 0.00303 0.01163 0.00369
Ni16 0.00604 0.00365 0.00751
Ni17 0.00040 0.00015 -0.00074
Ni18 -0.00066 -0.00009 0.00130
Ni19 -0.00070 0.00047 -0.00131
Ni20 -0.01301 -0.01360 0.01172
Ni21 -0.00019 0.00038 -0.00072
Ni22 -0.00066 -0.00055 -0.00083
Ni23 0.00217 -0.00157 0.00679
Ni24 -0.00018 0.00049 -0.00117
In1 0.00053 -0.00060 -0.00021
In2 0.00017 0.00026 -0.00056
In3 0.00011 -0.00028 0.00039
In4 -0.00064 0.00010 0.00091
In5 0.00038 0.00129 0.00481
In6 0.00067 0.00050 -0.00083
In7 -0.00011 0.00082 -0.00156
In8 -0.00034 0.00018 0.00123
In9 0.00004 0.00021 -0.00054
In10 0.00016 -0.00068 -0.00058
In11 0.00084 0.00054 0.00083
In12 -0.00014 0.00014 0.00161
In13 -0.00085 -0.00077 0.00479
In14 0.00096 -0.00053 -0.00077
In15 -0.00037 -0.00041 -0.00183
In16 0.00037 0.00037 0.00090

Si20 moved by 0.00113 0.00077 -0.01494; energy -245367.732228
Si1 0.00223 -0.00065 -0.00121
Si2 0.00003 0.00021 0.00089
Si3 0.00005 -0.00034 0.00060
Si4 0.00081 0.00222 -0.00749
Si5 -0.00102 0.00038 -0.00076
Si6 0.00011 0.00042 0.00059
Si7 0.00087 -0.00074 0.00026
Si8 0.00067 0.00173 0.00543
Si9 0.00086 -0.00152 0.00540
Si10 0.00119 -0.00004 0.00018
Si11 0.00025 -0.00027 0.00064
Si12 0.00032 0.00001 -0.00467
Si13 0.00854 -0.00576 -0.00722
Si14 -0.00040 0.00027 -0.00006
Si15 0.00032 -0.00065 0.00098
Si16 -0.00157 -0.00113 -0.00644
Si17 -0.00077 0.00040 -0.00085
Si18 0.00048 0.00011 0.00065
Si19 0.00032 -0.00004 0.00049
Si20 -0.03693 0.00287 0.09423
Si21 0.00061 0.00064 0.00569
Si22 0.00011 -0.00099 0.00003
Si23 -0.00099 0.00032 -0.00050
Si24 0.00847 -0.00742 -0.01689
Ni1 0.00008 -0.00008 -0.00170
Ni2 0.00040 -0.00016 0.00080
Ni3 0.01789 0.00887 -0.00921
Ni4 0.00281 0.01163 -0.00748
Ni5 0.00012 -0.00001 -0.00091
Ni6 -0.00114 0.00080 0.00060
Ni7 -0.00109 0.00076 0.00138
Ni8 -0.00554 -0.01337 -0.01045
Ni9 0.00014 0.00003 -0.00057
Ni10 -0.00040 -0.00057 -0.00091
Ni11 0.00058 -0.00043 0.00121
Ni12 -0.00061 0.00042 -0.00069
Ni13 -0.00026 0.00025 -0.00106
Ni14 0.00069 0.00019 0.00029
Ni15 -0.00314 -0.01031 -0.00645
Ni16 -0.00582 -0.00245 -0.00626
Ni17 0.00020 0.00024 -0.00084
Ni18 -0.00033 -0.00022 0.00047
Ni19 -0.00064 0.00017 -0.00065
Ni20 0.01179 0.01125 -0.01350
Ni21 -0.00029 0.00039 -0.00059
Ni22 -0.00060 -0.00056 -0.00101
Ni23 -0.00111 0.00105 -0.00553
Ni24 -0.00025 0.00034 -0.00147
In1 0.00062 -0.00067 0.00045
In2 0.00003 0.00011 -0.00018
In3 0.00032 -0.00039 0.00116
In4 -0.00021 0.00033 0.00089
In5 -0.00079 0.00025 -0.00061
In6 0.00054 0.00033 -0.00162
In7 0.00011 0.00082 -0.00146
In8 0.00078 -0.00053 -0.00077
In9 0.00026 0.00005 0.00021
In10 0.00030 -0.00041 -0.00022
In11 0.00063 0.00061 -0.00040
In12 -0.00088 0.00006 0.00082
In13 -0.00006 0.00140 -0.00094
In14 0.00037 -0.00045 -0.00081
In15 -0.00023 -0.00032 -0.00181
In16 0.00016 0.00055 -0.00020

Si21 moved by 0.01500 -0.00001 0.00006; energy -245367.732057
Si1 -0.00024 0.00054 0.00123
Si2 0.00001 0.00017 0.00078
Si3 0.00007 -0.00035 0.00071
Si4 0.00036 0.00010 -0.00253
Si5 -0.00061 -0.00045 -0.00060
Si6 0.00018 0.00044 0.00023
Si7 0.00085 -0.00079 0.00046
Si8 0.01015 0.00269 -0.00413
Si9 0.01286 0.00006 -0.00032
Si10 0.00108 0.00002 0.00005
Si11 -0.00004 -0.00036 0.00102
Si12 0.03625 0.01283 0.01726
Si13 0.00018 0.00042 -0.00100
Si14 -0.00032 0.00034 -0.00009
Si15 0.00025 -0.00057 0.00095
Si16 0.00107 -0.00079 0.00214
Si17 -0.00089 0.00062 -0.00003
Si18 0.00044 0.00010 0.00005
Si19 0.00034 -0.00001 0.00069
Si20 -0.00378 -0.00495 -0.00077
Si21 -0.12676 0.04023 -0.02762
Si22 0.00028 -0.00105 0.00013
Si23 -0.00093 0.00040 -0.00049
Si24 -0.00059 -0.00605 0.00104
Ni1 0.00150 -0.00008 0.00018
Ni2 0.00050 -0.00025 0.00097
Ni3 0.00091 -0.00077 -0.00089
Ni4 0.00701 -0.00023 -0.00541
Ni5 0.00011 0.00000 -0.00079
Ni6 -0.00076 0.00064 0.00102
Ni7 -0.00110 0.00061 0.00102
Ni8 0.02871 -0.02790 0.00387
Ni9 0.00008 0.00001 -0.00054
Ni10 -0.00041 -0.00059 -0.00104
Ni11 0.00035 -0.00042 0.00087
Ni12 -0.00074 0.00031 -0.00060
Ni13 0.00007 0.00017 0.00079
Ni14 0.00070 0.00016 0.00024
Ni15 0.00794 -0.00297 0.01430
Ni16 0.00159 0.00001 0.00146
Ni17 0.00032 0.00012 -0.00076
Ni18 -0.00065 -0.00019 0.00085
Ni19 -0.00066 0.00025 -0.00106
Ni20 0.01524 -0.01599 -0.00460
Ni21 -0.00024 0.00048 -0.00067
Ni22 -0.00066 -0.00057 -0.00094
Ni23 0.00475 0.00372 0.00070
Ni24 -0.00018 0.00043 -0.00128
In1 0.00055 -0.00060 0.00024
In2 0.00010 0.00000 -0.00036
In3 0.00048 -0.00010 0.00081
In4 -0.00046 0.00030 0.00168
In5 0.00054 -0.00106 0.00575
In6 0.00063 0.00060 -0.00127
In7 -0.00005 0.00079 -0.00164
In8 0.00039 -0.00012 -0.00042
In9 0.00013 0.00006 -0.00005
In10 0.00019 -0.00049 -0.00026
In11 0.00091 0.00018 0.00019
In12 -0.00094 0.00000 0.00061
In13 0.00184 0.00092 -0.00084
In14 0.00066 -0.00076 -0.00082
In15 -0.00032 -0.00025 -0.00160
In16 0.00079 -0.00004 0.00113

Si21 moved by -0.01500 0.00001 -0.00006; energy -245367.732052
Si1 0.00098 -0.00135 -0.00121
Si2 0.00008 0.00020 0.00077
Si3 0.00000 -0.00030 0.00061
Si4 -0.00131 0.00085 0.00106
Si5 -0.00025 0.00007 0.00010
Si6 0.00005 0.00045 0.00006
Si7 0.00081 -0.00067 0.00042
Si8 -0.01070 -0.00089 0.00382
Si9 -0.01231 -0.00034 0.00187
Si10 0.00109 -0.00010 0.00018
Si11 0.00026 -0.00028 0.00072
Si12 -0.03430 -0.01268 -0.01670
Si13 0.00105 -0.00103 0.00124
Si14 -0.00043 0.00027 -0.00021
Si15 0.00029 -0.00064 0.00100
Si16 -0.00153 0.00167 -0.00338
Si17 -0.00101 0.00034 0.00020
Si18 0.00044 0.00011 0.00030
Si19 0.00036 -0.00009 0.00059
Si20 0.00217 0.00501 0.00158
Si21 0.12421 -0.04038 0.02912
Si22 0.00022 -0.00095 0.00016
Si23 -0.00081 0.00034 -0.00047
Si24 0.00016 0.00513 -0.00273
Ni1 -0.00100 -0.00015 -0.00025
Ni2 0.00038 -0.00016 0.00108
Ni3 -0.00162 0.00132 -0.00148
Ni4 -0.00593 0.00076 0.00657
Ni5 0.00022 -0.00014 -0.00078
Ni6 -0.00053 0.00006 0.00016
Ni7 -0.00104 0.00063 0.00110
Ni8 -0.02577 0.02220 -0.00531
Ni9 0.00018 -0.00001 -0.00053
Ni10 -0.00044 -0.00056 -0.00098
Ni11 0.00042 -0.00045 0.00116
Ni12 -0.00064 0.00034 -0.00075
Ni13 -0.00041 -0.00052 0.00054
Ni14 0.00066 0.00022 0.00033
Ni15 -0.00787 0.00444 -0.01774
Ni16 -0.00131 0.00123 -0.00027
Ni17 0.00028 0.00026 -0.00083
Ni18 -0.00033 -0.00013 0.00095
Ni19 -0.00067 0.00038 -0.00090
Ni20 -0.01721 0.01605 0.00237
Ni21 -0.00024 0.00029 -0.00064
Ni22 -0.00060 -0.00054 -0.00090
Ni23 -0.00414 -0.00408 -0.00063
Ni24 -0.00025 0.00040 -0.00136
In1 0.00060 -0.00067 0.00001
In2 0.00009 0.00036 -0.00037
In3 -0.00006 -0.00057 0.00076
In4 -0.00040 0.00013 0.00014
In5 -0.00096 0.00253 -0.00155
In6 0.00059 0.00023 -0.00119
In7 0.00005 0.00086 -0.00139
In8 0.00004 -0.00021 0.00088
In9 0.00017 0.00019 -0.00027
In10 0.00027 -0.00060 -0.00053
In11 0.00056 0.00098 0.00024
In12 -0.00007 0.00020 0.00184
In13 -0.00271 -0.00024 0.00467
In14 0.00068 -0.00022 -0.00076
In15 -0.00028 -0.00048 -0.00205
In16 -0.00026 0.00095 -0.00047

Si21 moved by -0.00337 0.01462 -0.00001; energy -245367.731722
Si1 0.00102 -0.00075 0.00080
Si2 0.00014 0.00016 0.00069
Si3 0.00004 -0.00034 0.00059
Si4 -0.00111 0.00105 0.00104
Si5 -0.00042 -0.00011 0.00026
Si6 0.00006 0.00047 0.00008
Si7 0.00081 -0.00069 0.00045
Si8 -0.00464 -0.00138 0.00125
Si9 -0.00250 0.01247 0.00025
Si10 0.00103 0.00004 0.00014
Si11 0.00009 -0.00047 0.00100
Si12 0.00212 -0.00263 0.00059
Si13 0.00147 -0.00059 -0.00092
Si14 -0.00036 0.00028 -0.00029
Si15 0.00029 -0.00058 0.00093
Si16 -0.00178 0.00164 -0.00360
Si17 -0.00111 0.00039 0.00049
Si18 0.00041 0.00014 0.00028
Si19 0.00028 0.00000 0.00071
Si20 -0.00135 0.00987 0.00054
Si21 0.06705 -0.15563 0.00351
Si22 0.00025 -0.00106 0.00018
Si23 -0.00072 0.00043 -0.00062
Si24 0.00766 0.03576 -0.01821
Ni1 0.00018 0.00110 -0.00050
Ni2 0.00039 -0.00021 0.00115
Ni3 -0.00214 0.00156 -0.00015
Ni4 -0.00164 0.00716 0.00567
Ni5 0.00022 -0.00015 -0.00075
Ni6 -0.00065 0.00012 0.00035
Ni7 -0.00096 0.00061 0.00083
Ni8 -0.04001 0.02120 -0.00188
Ni9 0.00019 0.00003 -0.00052
Ni10 -0.00037 -0.00059 -0.00098
Ni11 0.00032 -0.00048 0.00098
Ni12 -0.00074 0.00042 -0.00065
Ni13 -0.00034 0.00023 0.00113
Ni14 0.00067 0.00021 0.00038
Ni15 -0.00641 0.00706 -0.01825
Ni16 -0.00094 0.00162 0.00073
Ni17 0.00021 0.00022 -0.00092
Ni18 -0.00017 -0.00019 0.00075
Ni19 -0.00076 0.00029 -0.00095
Ni20 -0.02188 0.01652 0.00230
Ni21 -0.00029 0.00043 -0.00066
Ni22 -0.00065 -0.00060 -0.00086
Ni23 0.00832 0.03861 0.01847
Ni24 -0.00019 0.00050 -0.00117
In1 0.00058 -0.00071 0.00013
In2 -0.00006 0.00019 -0.00024
In3 0.00003 -0.00022 0.00093
In4 -0.00030 0.00012 0.00071
In5 -0.00179 0.00283 0.00113
In6 0.00056 0.00049 -0.00124
In7 -0.00001 0.00075 -0.00163
In8 0.00008 0.00019 -0.00039
In9 0.00021 0.00016 -0.00019
In10 0.00018 -0.00058 -0.00033
In11 0.00081 0.00028 0.00041
In12 -0.00042 -0.00003 0.00206
In13 -0.00205 0.00277 0.00523
In14 0.00080 -0.00046 -0.00077
In15 -0.00031 -0.00034 -0.00182
In16 0.00060 0.00041 0.00136

Si21 moved by 0.00337 -0.01462 0.00001; energy -245367.731765
Si1 -0.00032 -0.00004 -0.00077
Si2 -0.00006 0.00020 0.00086
Si3 0.00004 -0.00032 0.00073
Si4 0.00018 -0.00007 -0.00252
Si5 -0.00042 -0.00028 -0.00078
Si6 0.00017 0.00042 0.00021
Si7 0.00085 -0.00077 0.00044
Si8 0.00408 0.00311 -0.00149
Si9 0.00304 -0.01283 0.00125
Si10 0.00114 -0.00012 0.00009
Si11 0.00012 -0.00017 0.00074
Si12 -0.00223 0.00185 -0.00115
Si13 -0.00020 -0.00006 0.00117
Si14 -0.00040 0.00032 -0.00002
Si15 0.00024 -0.00064 0.00102
Si16 0.00131 -0.00078 0.00237
Si17 -0.00079 0.00058 -0.00032
Si18 0.00047 0.00007 0.00007
Si19 0.00042 -0.00010 0.00057
Si20 -0.00029 -0.00973 0.00026
Si21 -0.06780 0.15627 -0.00406
Si22 0.00025 -0.00093 0.00012
Si23 -0.00101 0.00030 -0.00034
Si24 -0.00853 -0.03933 0.01797
Ni1 0.00031 -0.00134 0.00043
Ni2 0.00049 -0.00019 0.00091
Ni3 0.00145 -0.00100 -0.00225
Ni4 0.00273 -0.00668 -0.00449
Ni5 0.00011 0.00001 -0.00083
Ni6 -0.00065 0.00058 0.00082
Ni7 -0.00118 0.00063 0.00129
Ni8 0.04339 -0.02608 0.00033
Ni9 0.00007 -0.00003 -0.00055
Ni10 -0.00048 -0.00056 -0.00103
Ni11 0.00044 -0.00039 0.00106
Ni12 -0.00064 0.00022 -0.00069
Ni13 0.00000 -0.00059 0.00021
Ni14 0.00068 0.00017 0.00019
Ni15 0.00627 -0.00580 0.01500
Ni16 0.00123 -0.00039 0.00046
Ni17 0.00040 0.00017 -0.00067
Ni18 -0.00081 -0.00013 0.00108
Ni19 -0.00058 0.00035 -0.00101
Ni20 0.01969 -0.01683 -0.00456
Ni21 -0.00019 0.00034 -0.00065
Ni22 -0.00061 -0.00050 -0.00097
Ni23 -0.00699 -0.03627 -0.01676
Ni24 -0.00024 0.00033 -0.00147
In1 0.00056 -0.00056 0.00013
In2 0.00025 0.00018 -0.00049
In3 0.00039 -0.00044 0.00063
In4 -0.00055 0.00031 0.00110
In5 0.00139 -0.00128 0.00307
In6 0.00065 0.00034 -0.00120
In7 0.00000 0.00089 -0.00140
In8 0.00036 -0.00052 0.00086
In9 0.00009 0.00009 -0.00013
In10 0.00028 -0.00051 -0.00047
In11 0.00066 0.00086 0.00001
In12 -0.00059 0.00023 0.00038
In13 0.00114 -0.00212 -0.00141
In14 0.00053 -0.00053 -0.00081
In15 -0.00029 -0.00039 -0.00183
In16 -0.00006 0.00048 -0.00069

Si21 moved by -0.00113 -0.00077 0.01494; energy -245367.732122
Si1 0.00386 0.00435 0.00633
Si2 0.00003 0.00019 0.00092
Si3 0.00004 -0.00025 0.00061
Si4 -0.00250 0.00190 0.00409
Si5 -0.00065 -0.00025 0.00018
Si6 0.00007 0.00046 0.00017
Si7 0.00083 -0.00072 0.00029
Si8 0.00039 0.00070 -0.00412
Si9 0.00007 0.00031 -0.00081
Si10 0.00099 -0.00003 0.00001
Si11 0.00005 -0.00041 0.00067
Si12 0.01194 0.00304 0.00423
Si13 -0.00252 -0.00438 0.00595
Si14 -0.00040 0.00027 0.00008
Si15 0.00024 -0.00066 0.00098
Si16 0.00256 -0.00192 0.00626
Si17 -0.00094 0.00078 0.00058
Si18 0.00034 0.00017 0.00035
Si19 0.00037 -0.00013 0.00056
Si20 -0.00104 0.00043 -0.00415
Si21 -0.02014 0.00222 -0.11933
Si22 0.00032 -0.00092 0.00005
Si23 -0.00079 0.00026 -0.00045
Si24 -0.00569 -0.01347 0.01215
Ni1 -0.00046 -0.00020 0.00109
Ni2 0.00046 -0.00023 0.00084
Ni3 0.00089 -0.00072 -0.00113
Ni4 -0.00498 0.00204 0.01806
Ni5 0.00019 -0.00007 -0.00087
Ni6 -0.00078 0.00042 0.00036
Ni7 -0.00104 0.00061 0.00122
Ni8 0.00616 -0.00288 -0.00018
Ni9 0.00014 0.00001 -0.00053
Ni10 -0.00045 -0.00056 -0.00110
Ni11 0.00040 -0.00034 0.00111
Ni12 -0.00076 0.00033 -0.00053
Ni13 -0.00027 -0.00003 0.00168
Ni14 0.00074 0.00016 0.00007
Ni15 0.01482 -0.00871 0.03666
Ni16 -0.00155 0.00143 0.00080
Ni17 0.00031 0.00024 -0.00075
Ni18 -0.00063 -0.00009 0.00073
Ni19 -0.00069 0.00030 -0.00072
Ni20 -0.00150 0.00022 0.00027
Ni21 -0.00025 0.00040 -0.00068
Ni22 -0.00062 -0.00053 -0.00096
Ni23 0.00066 0.01505 0.01339
Ni24 -0.00020 0.00050 -0.00131
In1 0.00060 -0.00063 0.00007
In2 0.00025 0.00018 -0.00093
In3 0.00019 -0.00025 0.00063
In4 -0.00006 0.00014 0.00103
In5 0.00199 -0.00029 0.00494
In6 0.00074 0.00036 -0.00098
In7 -0.00006 0.00076 -0.00161
In8 0.00000 -0.00151 0.00183
In9 0.00016 0.00009 -0.00020
In10 0.00031 -0.00061 -0.00071
In11 0.00033 0.00062 0.00044
In12 -0.00045 0.00020 0.00186
In13 -0.00380 0.00092 0.00937
In14 0.00094 -0.00048 -0.00050
In15 -0.00031 -0.00025 -0.00181
In16 0.00113 0.00145 0.00342

Si21 moved by 0.00113 0.00077 -0.01494; energy -245367.732057
Si1 -0.00322 -0.00527 -0.00638
Si2 0.00005 0.00017 0.00062
Si3 0.00003 -0.00041 0.00071
Si4 0.00161 -0.00097 -0.00568
Si5 -0.00021 -0.00014 -0.00071
Si6 0.00016 0.00043 0.00012
Si7 0.00083 -0.00074 0.00059
Si8 -0.00094 0.00102 0.00396
Si9 0.00046 -0.00061 0.00242
Si10 0.00118 -0.00005 0.00021
Si11 0.00016 -0.00024 0.00107
Si12 -0.01165 -0.00351 -0.00486
Si13 0.00388 0.00386 -0.00580
Si14 -0.00036 0.00033 -0.00040
Si15 0.00030 -0.00055 0.00097
Si16 -0.00309 0.00285 -0.00767
Si17 -0.00096 0.00019 -0.00040
Si18 0.00054 0.00005 0.00001
Si19 0.00033 0.00003 0.00072
Si20 -0.00060 -0.00028 0.00507
Si21 0.02058 -0.00201 0.12626
Si22 0.00017 -0.00107 0.00025
Si23 -0.00095 0.00048 -0.00051
Si24 0.00519 0.01154 -0.01360
Ni1 0.00097 -0.00004 -0.00116
Ni2 0.00042 -0.00017 0.00121
Ni3 -0.00160 0.00127 -0.00129
Ni4 0.00686 -0.00215 -0.01827
Ni5 0.00013 -0.00007 -0.00070
Ni6 -0.00050 0.00028 0.00082
Ni7 -0.00110 0.00064 0.00090
Ni8 -0.00546 -0.00064 -0.00170
Ni9 0.00013 -0.00001 -0.00053
Ni10 -0.00040 -0.00060 -0.00092
Ni11 0.00037 -0.00054 0.00092
Ni12 -0.00062 0.00032 -0.00082
Ni13 -0.00006 -0.00032 -0.00039
Ni14 0.00061 0.00022 0.00050
Ni15 -0.01640 0.01109 -0.04245
Ni16 0.00183 -0.00017 0.00034
Ni17 0.00029 0.00015 -0.00084
Ni18 -0.00035 -0.00024 0.00109
Ni19 -0.00064 0.00033 -0.00123
Ni20 0.00131 -0.00192 -0.00293
Ni21 -0.00024 0.00037 -0.00063
Ni22 -0.00064 -0.00057 -0.00087
Ni23 0.00012 -0.01487 -0.01319
Ni24 -0.00023 0.00034 -0.00134
In1 0.00055 -0.00064 0.00018
In2 -0.00006 0.00019 0.00021
In3 0.00023 -0.00041 0.00093
In4 -0.00079 0.00028 0.00079
In5 -0.00239 0.00178 -0.00077
In6 0.00047 0.00046 -0.00147
In7 0.00005 0.00088 -0.00142
In8 0.00042 0.00115 -0.00130
In9 0.00015 0.00017 -0.00012
In10 0.00015 -0.00048 -0.00009
In11 0.00113 0.00053 -0.00001
In12 -0.00056 -0.00002 0.00059
In13 0.00276 -0.00016 -0.00542
In14 0.00039 -0.00050 -0.00107
In15 -0.00029 -0.00048 -0.00184
In16 -0.00056 -0.00053 -0.00268

Si22 moved by 0.01500 -0.00001 0.00006; energy -245367.731990
Si1 0.00028 -0.00038 0.00003
Si2 -0.00040 0.00123 0.00219
Si3 0.00091 -0.00070 -0.00150
Si4 -0.00050 0.00047 -0.00067
Si5 -0.00040 -0.00022 -0.00010
Si6 -0.00015 -0.00007 0.00008
Si7 0.01075 0.00139 0.00068
Si8 -0.00029 0.00079 -0.00003
Si9 0.00023 -0.00017 0.00081
Si10 0.01020 0.00024 0.00091
Si11 0.01840 0.00526 0.00800
Si12 0.00002 -0.00026 -0.00015
Si13 0.00063 -0.00026 0.00024
Si14 -0.00066 0.00123 -0.00214
Si15 0.00222 -0.00223 0.00437
Si16 -0.00023 0.00044 -0.00063
Si17 -0.00086 0.00050 0.00019
Si18 0.00071 0.00038 0.00001
Si19 -0.00130 -0.00547 -0.00013
Si20 -0.00074 0.00003 0.00056
Si21 -0.00002 0.00014 0.00113
Si22 -0.13626 0.03198 -0.01216
Si23 -0.00388 -0.00196 0.00012
Si24 -0.00023 -0.00055 -0.00076
Ni1 0.00033 -0.00011 -0.00011
Ni2 0.00131 -0.00026 0.00170
Ni3 -0.00031 0.00023 -0.00128
Ni4 0.00053 0.00035 0.00066
Ni5 0.00000 0.00027 -0.00070
Ni6 -0.00071 0.00036 0.00052
Ni7 0.02079 -0.01757 0.00519
Ni8 0.00053 -0.00179 -0.00091
Ni9 0.00290 -0.00168 -0.00145
Ni10 0.01163 -0.00580 -0.01638
Ni11 -0.00398 -0.00554 0.01724
Ni12 0.03479 0.01675 -0.02169
Ni13 -0.00020 -0.00018 0.00064
Ni14 0.00098 0.00055 -0.00001
Ni15 -0.00007 0.00071 -0.00156
Ni16 0.00012 0.00067 0.00054
Ni17 0.00012 0.00022 -0.00063
Ni18 -0.00051 -0.00019 0.00098
Ni19 0.01797 -0.01584 -0.00538
Ni20 -0.00028 -0.00075 -0.00139
Ni21 0.00521 -0.00741 0.02471
Ni22 0.00018 -0.00162 -0.00036
Ni23 0.00034 -0.00014 0.00002
Ni24 0.00552 0.00689 -0.00173
In1 0.00066 -0.00071 -0.00006
In2 0.00009 0.00020 -0.00040
In3 0.00032 -0.00042 0.00083
In4 -0.00029 0.00042 0.00117
In5 -0.00019 0.00061 0.00211
In6 -0.00050 -0.00032 -0.00089
In7 0.00177 0.00046 -0.00128
In8 0.00013 -0.00006 0.00000
In9 0.00013 0.00018 -0.00026
In10 0.00021 -0.00058 -0.00035
In11 0.00075 0.00041 -0.00010
In12 -0.00065 0.00009 0.00118
In13 -0.00032 0.00037 0.00214
In14 0.00084 -0.00044 -0.00095
In15 0.00131 -0.00056 -0.00318
In16 0.00012 0.00042 0.00037

Si22 moved by -0.01500 0.00001 -0.00006; energy -245367.731967
Si1 0.00045 -0.00041 -0.00002
Si2 0.00043 -0.00085 -0.00067
Si3 -0.00086 0.00006 0.00283
Si4 -0.00046 0.00050 -0.00081
Si5 -0.00046 -0.00017 -0.00040
Si6 0.00039 0.00094 0.00020
Si7 -0.00902 -0.00289 0.00026
Si8 -0.00024 0.00095 -0.00019
Si9 0.00028 -0.00017 0.00080
Si10 -0.00802 -0.00030 -0.00064
Si11 -0.01895 -0.00621 -0.00685
Si12 0.00004 -0.00032 -0.00037
Si13 0.00062 -0.00037 -0.00003
Si14 -0.00008 -0.00062 0.00181
Si15 -0.00167 0.00101 -0.00243
Si16 -0.00023 0.00042 -0.00063
Si17 -0.00103 0.00047 -0.00001
Si18 0.00018 -0.00016 0.00034
Si19 0.00202 0.00534 0.00142
Si20 -0.00087 0.00008 0.00027
Si21 -0.00009 0.00013 0.00098
Si22 0.13543 -0.03533 0.01381
Si23 0.00202 0.00260 -0.00110
Si24 -0.00030 -0.00055 -0.00079
Ni1 0.00017 -0.00012 0.00005
Ni2 -0.00043 -0.00015 0.00036
Ni3 -0.00038 0.00033 -0.00109
Ni4 0.00050 0.00027 0.00080
Ni5 0.00033 -0.00040 -0.00089
Ni6 -0.00059 0.00033 0.00064
Ni7 -0.02446 0.02041 -0.00341
Ni8 0.00058 -0.00195 -0.00083
Ni9 -0.00262 0.00166 0.00041
Ni10 -0.01247 0.00488 0.01501
Ni11 0.00505 0.00472 -0.01478
Ni12 -0.03395 -0.01493 0.01875
Ni13 -0.00013 -0.00017 0.00063
Ni14 0.00038 -0.00018 0.00053
Ni15 -0.00002 0.00065 -0.00141
Ni16 0.00015 0.00057 0.00066
Ni17 0.00049 0.00016 -0.00095
Ni18 -0.00047 -0.00013 0.00084
Ni19 -0.01797 0.01510 0.00311
Ni20 -0.00012 -0.00073 -0.00109
Ni21 -0.00597 0.00811 -0.02565
Ni22 -0.00146 0.00051 -0.00149
Ni23 0.00032 -0.00005 0.00019
Ni24 -0.00588 -0.00590 -0.00077
In1 0.00049 -0.00056 0.00031
In2 0.00010 0.00017 -0.00033
In3 0.00010 -0.00025 0.00072
In4 -0.00057 0.00001 0.00064
In5 -0.00022 0.00091 0.00203
In6 0.00170 0.00115 -0.00158
In7 -0.00174 0.00121 -0.00180
In8 0.00029 -0.00027 0.00047
In9 0.00017 0.00007 -0.00006
In10 0.00025 -0.00051 -0.00044
In11 0.00072 0.00073 0.00050
In12 -0.00037 0.00012 0.00125
In13 -0.00057 0.00029 0.00165
In14 0.00050 -0.00052 -0.00062
In15 -0.00194 -0.00017 -0.00047
In16 0.00042 0.00050 0.00031

Si22 moved by -0.00337 0.01462 -0.00001; energy -245367.731951
Si1 0.00039 -0.00043 0.00005
Si2 0.00108 -0.00012 0.00273
Si3 -0.00049 0.00036 0.00292
Si4 -0.00048 0.00048 -0.00078
Si5 -0.00049 -0.00014 -0.00039
Si6 0.00035 0.00080 0.00016
Si7 -0.00420 -0.00342 0.00117
Si8 -0.00026 0.00078 -0.00028
Si9 0.00031 -0.00008 0.00088
Si10 -0.00077 0.00875 -0.00059
Si11 -0.00146 -0.00362 0.00003
Si12 -0.00015 -0.00033 -0.00030
Si13 0.00061 -0.00030 0.00004
Si14 0.00074 0.00019 -0.00158
Si15 -0.00173 0.00113 -0.00252
Si16 -0.00023 0.00047 -0.00065
Si17 -0.00099 0.00055 -0.00005
Si18 -0.00003 -0.00038 0.00016
Si19 -0.00015 0.01019 0.00043
Si20 -0.00086 0.00008 0.00038
Si21 -0.00011 0.00006 0.00110
Si22 0.06401 -0.12450 0.01266
Si23 0.00114 0.01963 -0.00766
Si24 -0.00017 -0.00049 -0.00105
Ni1 0.00022 -0.00014 -0.00004
Ni2 0.00021 0.00071 0.00047
Ni3 -0.00037 0.00029 -0.00127
Ni4 0.00059 0.00033 0.00076
Ni5 0.00020 -0.00026 -0.00088
Ni6 -0.00060 0.00026 0.00070
Ni7 -0.02564 0.01961 -0.00345
Ni8 0.00066 -0.00185 -0.00100
Ni9 -0.00223 0.00238 0.00055
Ni10 -0.00841 0.01005 0.01501
Ni11 -0.00349 -0.00620 -0.01474
Ni12 0.00438 0.00746 -0.00026
Ni13 -0.00018 -0.00010 0.00072
Ni14 0.00103 0.00059 0.00070
Ni15 -0.00007 0.00069 -0.00149
Ni16 0.00022 0.00056 0.00077
Ni17 0.00072 0.00010 -0.00086
Ni18 -0.00053 -0.00016 0.00091
Ni19 -0.01906 0.01341 0.00297
Ni20 -0.00028 -0.00088 -0.00113
Ni21 -0.00883 0.00404 -0.02536
Ni22 -0.00184 0.00005 -0.00148
Ni23 0.00045 -0.00007 0.00024
Ni24 0.00701 0.03565 0.01839
In1 0.00046 -0.00061 0.00019
In2 0.00005 0.00016 -0.00040
In3 0.00030 -0.00059 0.00061
In4 -0.00031 0.00018 0.00092
In5 -0.00021 0.00062 0.00197
In6 0.00044 0.00046 -0.00112
In7 -0.00077 0.00232 -0.00194
In8 0.00023 -0.00038 0.00047
In9 0.00017 0.00010 -0.00012
In10 0.00026 -0.00053 -0.00038
In11 0.00067 0.00067 0.00044
In12 -0.00052 0.00001 0.00108
In13 -0.00045 0.00067 0.00190
In14 -0.00013 -0.00141 -0.00117
In15 -0.00065 0.00155 -0.00018
In16 0.00027 0.00062 0.00066

Si22 moved by 0.00337 -0.01462 0.00001; energy -245367.732015
Si1 0.00034 -0.00037 -0.00005
Si2 -0.00100 0.00046 -0.00121
Si3 0.00054 -0.00101 -0.00159
Si4 -0.00048 0.00049 -0.00070
Si5 -0.00037 -0.00025 -0.00012
Si6 -0.00013 0.00009 0.00013
Si7 0.00589 0.00194 -0.00028
Si8 -0.00027 0.00096 0.00005
Si9 0.00020 -0.00025 0.00073
Si10 0.00293 -0.00884 0.00086
Si11 0.00174 0.00312 0.00169
Si12 0.00021 -0.00025 -0.00021
Si13 0.00065 -0.00033 0.00017
Si14 -0.00152 0.00046 0.00125
Si15 0.00229 -0.00235 0.00446
Si16 -0.00023 0.00039 -0.00061
Si17 -0.00091 0.00042 0.00024
Si18 0.00092 0.00059 0.00019
Si19 0.00090 -0.01034 0.00090
Si20 -0.00076 0.00003 0.00045
Si21 0.00000 0.00020 0.00100
Si22 -0.06250 0.12404 -0.01101
Si23 -0.00275 -0.01809 0.00612
Si24 -0.00036 -0.00061 -0.00050
Ni1 0.00028 -0.00009 -0.00003
Ni2 0.00068 -0.00112 0.00160
Ni3 -0.00033 0.00026 -0.00110
Ni4 0.00044 0.00029 0.00071
Ni5 0.00013 0.00012 -0.00070
Ni6 -0.00070 0.00044 0.00047
Ni7 0.02158 -0.01720 0.00522
Ni8 0.00046 -0.00189 -0.00074
Ni9 0.00251 -0.00240 -0.00159
Ni10 0.00733 -0.01125 -0.01639
Ni11 0.00428 0.00502 0.01720
Ni12 -0.00588 -0.00693 -0.00094
Ni13 -0.00015 -0.00025 0.00056
Ni14 0.00034 -0.00021 -0.00018
Ni15 -0.00001 0.00067 -0.00148
Ni16 0.00006 0.00068 0.00043
Ni17 -0.00012 0.00029 -0.00074
Ni18 -0.00045 -0.00015 0.00091
Ni19 0.01936 -0.01376 -0.00524
Ni20 -0.00012 -0.00060 -0.00135
Ni21 0.00836 -0.00299 0.02442
Ni22 0.00058 -0.00115 -0.00036
Ni23 0.00022 -0.00012 -0.00003
Ni24 -0.00807 -0.03720 -0.02263
In1 0.00069 -0.00066 0.00006
In2 0.00015 0.00021 -0.00033
In3 0.00013 -0.00009 0.00094
In4 -0.00054 0.00024 0.00089
In5 -0.00021 0.00090 0.00218
In6 0.00074 0.00035 -0.00132
In7 0.00075 -0.00071 -0.00114
In8 0.00019 0.00004 0.00000
In9 0.00013 0.00016 -0.00020
In10 0.00020 -0.00055 -0.00041
In11 0.00080 0.00047 -0.00003
In12 -0.00050 0.00020 0.00135
In13 -0.00044 -0.00001 0.00190
In14 0.00146 0.00044 -0.00041
In15 0.00005 -0.00224 -0.00347
In16 0.00026 0.00030 0.00001

Si22 moved by -0.00113 -0.00077 0.01494; energy -245367.731209
Si1 0.00042 -0.00041 0.00000
Si2 0.00406 0.00500 0.00650
Si3 -0.00215 0.00144 0.00601
Si4 -0.00047 0.00053 -0.00075
Si5 -0.00043 -0.00016 -0.00019
Si6 -0.00041 0.00036 0.00071
Si7 -0.00028 0.00011 -0.00177
Si8 -0.00024 0.00088 -0.00009
Si9 0.00021 -0.00025 0.00075
Si10 0.00145 -0.00121 -0.00284
Si11 0.00980 0.00328 0.00393
Si12 0.00000 -0.00009 -0.00020
Si13 0.00066 -0.00034 0.00021
Si14 -0.00417 -0.00489 0.00598
Si15 0.00372 -0.00348 0.00934
Si16 -0.00027 0.00040 -0.00065
Si17 -0.00104 0.00052 0.00027
Si18 0.00040 0.00069 0.00073
Si19 -0.00042 0.00022 -0.00152
Si20 -0.00076 0.00003 0.00053
Si21 -0.00007 0.00016 0.00094
Si22 -0.00317 0.01131 -0.23511
Si23 -0.00235 -0.01194 0.00350
Si24 -0.00029 -0.00076 -0.00071
Ni1 0.00028 -0.00021 -0.00018
Ni2 -0.00010 0.00010 0.00253
Ni3 -0.00049 0.00038 -0.00110
Ni4 0.00053 0.00031 0.00057
Ni5 0.00004 -0.00012 -0.00093
Ni6 -0.00066 0.00036 0.00044
Ni7 0.00235 -0.00186 0.00372
Ni8 0.00062 -0.00188 -0.00080
Ni9 0.00129 -0.00109 -0.00026
Ni10 -0.01573 0.01084 0.03337
Ni11 0.01467 -0.01041 0.07879
Ni12 -0.02575 -0.00984 0.01478
Ni13 -0.00006 -0.00021 0.00041
Ni14 0.00072 0.00008 0.00177
Ni15 -0.00015 0.00073 -0.00146
Ni16 0.00024 0.00054 0.00046
Ni17 0.00034 0.00031 -0.00092
Ni18 -0.00048 -0.00015 0.00093
Ni19 -0.00474 0.00366 -0.00265
Ni20 -0.00020 -0.00075 -0.00137
Ni21 0.02113 -0.01613 0.05340
Ni22 -0.00154 0.00023 -0.00047
Ni23 0.00016 -0.00006 -0.00009
Ni24 0.00224 0.02156 0.01190
In1 0.00072 -0.00072 -0.00040
In2 0.00016 0.00019 -0.00039
In3 0.00018 -0.00003 0.00088
In4 -0.00045 0.00011 0.00086
In5 -0.00036 0.00075 0.00230
In6 -0.00075 -0.00080 0.00026
In7 0.00179 -0.00059 0.00048
In8 0.00036 -0.00018 0.00034
In9 0.00024 0.00001 -0.00033
In10 0.00024 -0.00059 -0.00044
In11 0.00080 0.00046 0.00084
In12 -0.00026 0.00024 0.00143
In13 -0.00043 0.00035 0.00203
In14 0.00124 0.00088 0.00092
In15 -0.00275 0.00174 0.00255
In16 0.00039 0.00036 0.00026

Si22 moved by 0.00113 0.00077 -0.01494; energy -245367.731272
Si1 0.00031 -0.00039 0.00001
Si2 -0.00390 -0.00452 -0.00492
Si3 0.00216 -0.00204 -0.00457
Si4 -0.00049 0.00044 -0.00073
Si5 -0.00042 -0.00023 -0.00032
Si6 0.00065 0.00053 -0.00040
Si7 0.00199 -0.00158 0.00259
Si8 -0.00029 0.00086 -0.00014
Si9 0.00030 -0.00008 0.00086
Si10 0.00070 0.00118 0.00307
Si11 -0.00987 -0.00404 -0.00213
Si12 0.00006 -0.00049 -0.00032
Si13 0.00060 -0.00029 0.00001
Si14 0.00332 0.00539 -0.00623
Si15 -0.00310 0.00220 -0.00719
Si16 -0.00019 0.00046 -0.00060
Si17 -0.00085 0.00044 -0.00009
Si18 0.00048 -0.00048 -0.00036
Si19 0.00115 -0.00037 0.00272
Si20 -0.00085 0.00008 0.00031
Si21 -0.00004 0.00010 0.00116
Si22 0.00380 -0.01429 0.23477
Si23 0.00062 0.01317 -0.00447
Si24 -0.00025 -0.00034 -0.00084
Ni1 0.00021 -0.00002 0.00013
Ni2 0.00096 -0.00050 -0.00047
Ni3 -0.00020 0.00017 -0.00127
Ni4 0.00049 0.00031 0.00089
Ni5 0.00028 -0.00003 -0.00066
Ni6 -0.00064 0.00034 0.00073
Ni7 -0.00421 0.00290 -0.00144
Ni8 0.00050 -0.00186 -0.00093
Ni9 -0.00103 0.00107 -0.00075
Ni10 0.01343 -0.01080 -0.03297
Ni11 -0.01506 0.01034 -0.08204
Ni12 0.02542 0.01096 -0.01644
Ni13 -0.00028 -0.00014 0.00086
Ni14 0.00064 0.00030 -0.00123
Ni15 0.00007 0.00063 -0.00151
Ni16 0.00003 0.00070 0.00073
Ni17 0.00027 0.00009 -0.00068
Ni18 -0.00049 -0.00017 0.00088
Ni19 0.00319 -0.00284 0.00091
Ni20 -0.00020 -0.00073 -0.00110
Ni21 -0.01980 0.01555 -0.05140
Ni22 0.00026 -0.00132 -0.00131
Ni23 0.00050 -0.00013 0.00030
Ni24 -0.00280 -0.02125 -0.01458
In1 0.00043 -0.00055 0.00064
In2 0.00003 0.00018 -0.00034
In3 0.00026 -0.00064 0.00068
In4 -0.00041 0.00032 0.00095
In5 -0.00006 0.00076 0.00184
In6 0.00201 0.00166 -0.00282
In7 -0.00185 0.00229 -0.00354
In8 0.00007 -0.00017 0.00013
In9 0.00006 0.00025 0.00003
In10 0.00022 -0.00050 -0.00035
In11 0.00067 0.00071 -0.00043
In12 -0.00076 -0.00004 0.00099
In13 -0.00046 0.00031 0.00176
In14 0.00004 -0.00191 -0.00259
In15 0.00222 -0.00252 -0.00622
In16 0.00014 0.00056 0.00042

Si23 moved by 0.01500 -0.00001 0.00006; energy -245367.731911
Si1 0.00035 -0.00044 -0.00006
Si2 -0.00003 0.00069 0.00006
Si3 -0.00023 0.00003 0.00018
Si4 -0.00052 0.00050 -0.00078
Si5 -0.00043 -0.00022 -0.00025
Si6 -0.00008 0.00006 0.00028
Si7 0.00388 0.00153 0.00062
Si8 -0.00019 0.00075 -0.00020
Si9 0.00010 -0.00012 0.00084
Si10 0.03310 0.00647 0.01431
Si11 0.01127 0.00284 -0.00009
Si12 -0.00004 -0.00040 0.00003
Si13 0.00062 -0.00028 0.00004
Si14 -0.00043 0.00061 0.00038
Si15 0.00054 -0.00100 0.00083
Si16 -0.00027 0.00041 -0.00069
Si17 -0.00085 0.00053 0.00012
Si18 0.00048 0.00041 -0.00015
Si19 0.00086 -0.00229 -0.00745
Si20 -0.00083 0.00003 0.00053
Si21 -0.00011 0.00027 0.00114
Si22 -0.00267 0.00035 -0.00150
Si23 -0.14158 -0.00015 -0.00485
Si24 0.00020 -0.00078 -0.00111
Ni1 0.00024 -0.00006 0.00000
Ni2 0.00078 -0.00029 0.00222
Ni3 -0.00026 0.00022 -0.00130
Ni4 0.00057 0.00034 0.00083
Ni5 0.00027 0.00024 -0.00083
Ni6 -0.00062 0.00038 0.00061
Ni7 0.03385 0.01175 -0.01348
Ni8 0.00070 -0.00176 -0.00091
Ni9 0.00194 -0.00234 -0.00253
Ni10 0.00069 -0.00073 -0.00045
Ni11 0.00203 0.00953 0.00602
Ni12 0.03243 -0.02751 0.00370
Ni13 -0.00028 -0.00019 0.00070
Ni14 0.00032 0.00026 0.00016
Ni15 -0.00016 0.00071 -0.00163
Ni16 0.00017 0.00055 0.00077
Ni17 0.00030 0.00023 -0.00033
Ni18 -0.00055 -0.00012 0.00106
Ni19 0.00039 0.00896 -0.00026
Ni20 -0.00029 -0.00079 -0.00144
Ni21 -0.00098 -0.00020 -0.00071
Ni22 -0.00023 -0.00018 -0.00035
Ni23 0.00035 -0.00020 0.00020
Ni24 0.01264 -0.01041 0.00069
In1 0.00053 -0.00051 0.00004
In2 0.00011 0.00009 -0.00040
In3 0.00034 -0.00073 0.00056
In4 0.00004 0.00065 0.00130
In5 -0.00028 0.00053 0.00176
In6 0.00018 0.00062 -0.00582
In7 0.01223 0.00148 0.00583
In8 -0.00006 0.00015 0.00042
In9 0.00019 0.00014 -0.00010
In10 0.00029 -0.00053 -0.00024
In11 0.00039 0.00060 0.00025
In12 -0.00071 -0.00037 0.00102
In13 -0.00032 0.00055 0.00187
In14 0.00148 -0.00004 0.00074
In15 -0.00200 -0.00132 -0.00246
In16 0.00014 0.00048 0.00025

Si23 moved by -0.01500 0.00001 -0.00006; energy -245367.731973
Si1 0.00038 -0.00037 0.00006
Si2 0.00010 -0.00033 0.00149
Si3 0.00031 -0.00069 0.00114
Si4 -0.00044 0.00047 -0.00070
Si5 -0.00042 -0.00016 -0.00026
Si6 0.00031 0.00083 0.00001
Si7 -0.00227 -0.00313 0.00036
Si8 -0.00034 0.00099 -0.00003
Si9 0.00041 -0.00021 0.00076
Si10 -0.02937 -0.00602 -0.01297
Si11 -0.01106 -0.00349 0.00178
Si12 0.00010 -0.00017 -0.00054
Si13 0.00064 -0.00035 0.00018
Si14 -0.00032 -0.00001 -0.00070
Si15 -0.00001 -0.00022 0.00113
Si16 -0.00019 0.00045 -0.00056
Si17 -0.00104 0.00044 0.00007
Si18 0.00041 -0.00020 0.00050
Si19 -0.00010 0.00223 0.00884
Si20 -0.00078 0.00008 0.00030
Si21 0.00000 -0.00001 0.00097
Si22 0.00322 -0.00221 0.00175
Si23 0.14010 0.00262 0.00113
Si24 -0.00074 -0.00032 -0.00044
Ni1 0.00025 -0.00017 -0.00006
Ni2 0.00010 -0.00012 -0.00017
Ni3 -0.00043 0.00033 -0.00108
Ni4 0.00046 0.00027 0.00063
Ni5 0.00006 -0.00039 -0.00075
Ni6 -0.00067 0.00031 0.00056
Ni7 -0.03829 -0.01161 0.01705
Ni8 0.00042 -0.00198 -0.00084
Ni9 -0.00170 0.00234 0.00150
Ni10 -0.00153 -0.00041 -0.00163
Ni11 -0.00101 -0.01015 -0.00375
Ni12 -0.03188 0.02616 -0.00474
Ni13 -0.00005 -0.00016 0.00057
Ni14 0.00104 0.00012 0.00041
Ni15 0.00007 0.00065 -0.00133
Ni16 0.00010 0.00069 0.00043
Ni17 0.00029 0.00017 -0.00125
Ni18 -0.00043 -0.00019 0.00075
Ni19 -0.00186 -0.00877 -0.00189
Ni20 -0.00011 -0.00069 -0.00103
Ni21 0.00048 0.00098 -0.00058
Ni22 -0.00101 -0.00095 -0.00146
Ni23 0.00031 0.00001 0.00001
Ni24 -0.01425 0.01236 -0.00318
In1 0.00062 -0.00075 0.00021
In2 0.00008 0.00028 -0.00033
In3 0.00007 0.00007 0.00099
In4 -0.00091 -0.00024 0.00052
In5 -0.00013 0.00099 0.00238
In6 0.00102 0.00021 0.00334
In7 -0.01261 0.00010 -0.00929
In8 0.00048 -0.00050 0.00003
In9 0.00011 0.00011 -0.00022
In10 0.00016 -0.00056 -0.00054
In11 0.00111 0.00055 0.00017
In12 -0.00031 0.00058 0.00140
In13 -0.00057 0.00010 0.00192
In14 -0.00015 -0.00092 -0.00234
In15 0.00139 0.00051 -0.00112
In16 0.00040 0.00043 0.00042

Si23 moved by -0.00337 0.01462 -0.00001; energy -245367.731522
Si1 0.00035 -0.00036 0.00000
Si2 0.00032 0.00033 0.00084
Si3 -0.00043 -0.00026 0.00083
Si4 -0.00048 0.00053 -0.00078
Si5 -0.00047 -0.00016 -0.00020
Si6 -0.00011 0.00030 -0.00013
Si7 0.00293 0.00342 0.00077
Si8 -0.00032 0.00097 0.00001
Si9 0.00024 -0.00034 0.00079
Si10 0.00115 -0.00180 0.00102
Si11 0.00165 0.01135 0.00001
Si12 0.00024 -0.00020 -0.00046
Si13 0.00065 -0.00038 0.00010
Si14 -0.00029 0.00065 -0.00087
Si15 0.00047 -0.00076 0.00131
Si16 -0.00019 0.00035 -0.00062
Si17 -0.00097 0.00050 0.00014
Si18 0.00071 0.00022 0.00017
Si19 -0.00116 -0.00017 0.00807
Si20 -0.00083 0.00010 0.00044
Si21 -0.00002 0.00017 0.00093
Si22 -0.00132 0.01669 -0.01067
Si23 0.02911 -0.19241 -0.03310
Si24 -0.00040 -0.00053 -0.00082
Ni1 0.00028 -0.00006 0.00000
Ni2 0.00076 -0.00055 0.00137
Ni3 -0.00034 0.00029 -0.00114
Ni4 0.00049 0.00022 0.00074
Ni5 0.00026 0.00011 -0.00036
Ni6 -0.00061 0.00041 0.00061
Ni7 0.00493 0.00484 -0.00144
Ni8 0.00045 -0.00178 -0.00064
Ni9 -0.00011 -0.00015 -0.00115
Ni10 0.00060 -0.00013 -0.00169
Ni11 0.01096 0.04525 0.02730
Ni12 -0.03486 0.02904 -0.00793
Ni13 -0.00018 -0.00025 0.00057
Ni14 0.00063 0.00034 -0.00050
Ni15 0.00000 0.00072 -0.00146
Ni16 0.00010 0.00065 0.00053
Ni17 0.00030 0.00012 -0.00102
Ni18 -0.00047 -0.00020 0.00098
Ni19 0.00532 0.04579 0.02232
Ni20 -0.00014 -0.00044 -0.00127
Ni21 -0.00182 0.00151 -0.00023
Ni22 -0.00066 0.00092 0.00035
Ni23 0.00027 -0.00007 0.00015
Ni24 -0.01782 0.01519 -0.00024
In1 0.00065 -0.00068 0.00000
In2 0.00002 0.00019 -0.00037
In3 0.00055 -0.00055 0.00069
In4 -0.00062 0.00009 0.00088
In5 -0.00003 0.00103 0.00215
In6 -0.00150 0.00057 0.00699
In7 0.00093 -0.00070 -0.00071
In8 0.00006 0.00013 0.00026
In9 0.00030 0.00010 -0.00025
In10 0.00021 -0.00050 -0.00038
In11 0.00080 0.00061 0.00001
In12 -0.00099 -0.00016 0.00020
In13 -0.00057 0.00007 0.00227
In14 0.00218 0.00172 0.00007
In15 -0.00139 0.01744 -0.01586
In16 0.00023 0.00066 0.00038

Si23 moved by 0.00337 -0.01462 0.00001; energy -245367.731547
Si1 0.00038 -0.00044 0.00001
Si2 -0.00024 0.00004 0.00072
Si3 0.00050 -0.00039 0.00049
Si4 -0.00048 0.00044 -0.00070
Si5 -0.00039 -0.00022 -0.00031
Si6 0.00035 0.00059 0.00043
Si7 -0.00116 -0.00482 0.00024
Si8 -0.00020 0.00077 -0.00024
Si9 0.00027 0.00001 0.00081
Si10 0.00084 0.00165 -0.00087
Si11 -0.00146 -0.01201 0.00175
Si12 -0.00017 -0.00038 -0.00006
Si13 0.00060 -0.00025 0.00011
Si14 -0.00045 -0.00005 0.00055
Si15 0.00006 -0.00045 0.00064
Si16 -0.00027 0.00051 -0.00063
Si17 -0.00093 0.00047 0.00004
Si18 0.00017 -0.00001 0.00018
Si19 0.00184 0.00008 -0.00672
Si20 -0.00079 0.00000 0.00039
Si21 -0.00010 0.00009 0.00117
Si22 0.00169 -0.01943 0.01161
Si23 -0.03163 0.19392 0.03175
Si24 -0.00014 -0.00057 -0.00072
Ni1 0.00021 -0.00017 -0.00005
Ni2 0.00012 0.00014 0.00068
Ni3 -0.00035 0.00026 -0.00123
Ni4 0.00053 0.00040 0.00073
Ni5 0.00007 -0.00025 -0.00122
Ni6 -0.00069 0.00029 0.00056
Ni7 -0.00691 -0.00345 0.00347
Ni8 0.00067 -0.00196 -0.00109
Ni9 0.00037 0.00014 0.00010
Ni10 -0.00142 -0.00100 -0.00033
Ni11 -0.01111 -0.04880 -0.02692
Ni12 0.03595 -0.03004 0.00693
Ni13 -0.00015 -0.00010 0.00071
Ni14 0.00073 0.00006 0.00106
Ni15 -0.00009 0.00064 -0.00151
Ni16 0.00017 0.00059 0.00067
Ni17 0.00030 0.00026 -0.00056
Ni18 -0.00051 -0.00011 0.00084
Ni19 -0.00605 -0.04260 -0.02262
Ni20 -0.00025 -0.00104 -0.00120
Ni21 0.00134 -0.00075 -0.00104
Ni22 -0.00061 -0.00206 -0.00223
Ni23 0.00039 -0.00011 0.00006
Ni24 0.01601 -0.01337 -0.00216
In1 0.00050 -0.00059 0.00025
In2 0.00017 0.00018 -0.00036
In3 -0.00013 -0.00011 0.00087
In4 -0.00024 0.00033 0.00092
In5 -0.00038 0.00049 0.00199
In6 0.00270 0.00024 -0.00955
In7 -0.00087 0.00238 -0.00229
In8 0.00036 -0.00046 0.00020
In9 0.00001 0.00015 -0.00007
In10 0.00024 -0.00058 -0.00041
In11 0.00067 0.00053 0.00040
In12 -0.00003 0.00037 0.00223
In13 -0.00031 0.00057 0.00152
In14 -0.00088 -0.00274 -0.00173
In15 0.00086 -0.01755 0.01149
In16 0.00029 0.00026 0.00029

Si23 moved by -0.00113 -0.00077 0.01494; energy -245367.732422
Si1 0.00042 -0.00044 -0.00001
Si2 0.00050 -0.00007 0.00151
Si3 -0.00011 -0.00033 0.00133
Si4 -0.00047 0.00050 -0.00073
Si5 -0.00044 -0.00014 -0.00027
Si6 0.00015 0.00048 -0.00022
Si7 0.00070 -0.00133 0.00405
Si8 -0.00029 0.00092 -0.00005
Si9 0.00037 -0.00001 0.00061
Si10 0.01311 0.00335 0.00645
Si11 0.00015 0.00005 -0.00260
Si12 0.00020 -0.00041 -0.00035
Si13 0.00078 -0.00032 0.00013
Si14 -0.00135 0.00078 0.00060
Si15 0.00041 -0.00030 0.00155
Si16 -0.00034 0.00044 -0.00066
Si17 -0.00099 0.00050 0.00025
Si18 0.00043 -0.00004 -0.00004
Si19 -0.00455 0.00352 0.01942
Si20 -0.00085 0.00010 0.00043
Si21 -0.00006 -0.00003 0.00107
Si22 0.00120 -0.00920 0.00456
Si23 0.00765 -0.02316 -0.07860
Si24 -0.00075 -0.00017 0.00032
Ni1 0.00030 -0.00018 0.00007
Ni2 0.00070 -0.00096 0.00171
Ni3 -0.00046 0.00025 -0.00121
Ni4 0.00051 0.00041 0.00052
Ni5 -0.00023 0.00004 -0.00132
Ni6 -0.00066 0.00032 0.00035
Ni7 -0.01635 -0.00491 0.00995
Ni8 0.00053 -0.00205 -0.00130
Ni9 0.00029 0.00157 -0.00156
Ni10 -0.00313 -0.00268 0.00133
Ni11 0.00286 0.01591 0.00406
Ni12 0.00092 0.00050 0.00326
Ni13 -0.00015 -0.00013 0.00086
Ni14 0.00136 0.00003 0.00104
Ni15 0.00002 0.00071 -0.00146
Ni16 0.00015 0.00061 0.00036
Ni17 0.00070 0.00008 -0.00159
Ni18 -0.00045 -0.00021 0.00071
Ni19 0.00190 0.01494 0.00409
Ni20 -0.00009 -0.00083 -0.00139
Ni21 -0.00172 -0.00001 -0.00186
Ni22 0.00046 0.00191 0.00179
Ni23 0.00022 0.00003 0.00016
Ni24 -0.00501 0.00526 -0.00249
In1 0.00059 -0.00067 -0.00006
In2 0.00006 0.00022 -0.00035
In3 -0.00002 -0.00010 0.00167
In4 -0.00121 -0.00020 0.00144
In5 -0.00005 0.00073 0.00214
In6 -0.00659 0.00288 0.01063
In7 0.00853 0.00184 0.00019
In8 0.00076 -0.00062 -0.00046
In9 0.00020 0.00015 -0.00036
In10 0.00025 -0.00057 -0.00025
In11 0.00161 -0.00013 0.00021
In12 -0.00061 0.00099 0.00131
In13 -0.00027 0.00018 0.00219
In14 -0.00022 -0.00063 -0.00018
In15 -0.00193 -0.00985 0.00653
In16 0.00035 0.00048 0.00054

Si23 moved by 0.00113 0.00077 -0.01494; energy -245367.732418
Si1 0.00031 -0.00036 0.00001
Si2 -0.00039 0.00041 0.00011
Si3 0.00018 -0.00032 0.00000
Si4 -0.00049 0.00047 -0.00075
Si5 -0.00041 -0.00025 -0.00024
Si6 0.00008 0.00042 0.00051
Si7 0.00096 -0.00016 -0.00316
Si8 -0.00024 0.00082 -0.00018
Si9 0.00013 -0.00032 0.00100
Si10 -0.01062 -0.00334 -0.00630
Si11 0.00004 -0.00071 0.00435
Si12 -0.00014 -0.00017 -0.00017
Si13 0.00048 -0.00030 0.00008
Si14 0.00060 -0.00017 -0.00091
Si15 0.00013 -0.00090 0.00041
Si16 -0.00011 0.00043 -0.00059
Si17 -0.00091 0.00047 -0.00007
Si18 0.00045 0.00025 0.00040
Si19 0.00480 -0.00324 -0.01718
Si20 -0.00076 0.00001 0.00040
Si21 -0.00005 0.00029 0.00103
Si22 -0.00065 0.00675 -0.00424
Si23 -0.00842 0.02374 0.07758
Si24 0.00021 -0.00093 -0.00185
Ni1 0.00019 -0.00005 -0.00011
Ni2 0.00017 0.00055 0.00035
Ni3 -0.00023 0.00031 -0.00116
Ni4 0.00052 0.00020 0.00096
Ni5 0.00056 -0.00018 -0.00028
Ni6 -0.00063 0.00037 0.00081
Ni7 0.01335 0.00576 -0.00764
Ni8 0.00059 -0.00169 -0.00044
Ni9 0.00002 -0.00156 0.00052
Ni10 0.00224 0.00148 -0.00335
Ni11 -0.00219 -0.01707 -0.00184
Ni12 -0.00263 0.00045 -0.00465
Ni13 -0.00018 -0.00022 0.00042
Ni14 -0.00001 0.00035 -0.00046
Ni15 -0.00011 0.00065 -0.00151
Ni16 0.00013 0.00063 0.00084
Ni17 -0.00010 0.00031 -0.00001
Ni18 -0.00053 -0.00010 0.00110
Ni19 -0.00313 -0.01392 -0.00606
Ni20 -0.00030 -0.00065 -0.00109
Ni21 0.00122 0.00075 0.00056
Ni22 -0.00170 -0.00297 -0.00361
Ni23 0.00044 -0.00022 0.00004
Ni24 0.00473 -0.00455 -0.00034
In1 0.00056 -0.00060 0.00031
In2 0.00013 0.00014 -0.00037
In3 0.00045 -0.00056 -0.00011
In4 0.00036 0.00062 0.00039
In5 -0.00036 0.00079 0.00200
In6 0.00811 -0.00234 -0.01394
In7 -0.00870 -0.00021 -0.00323
In8 -0.00035 0.00029 0.00093
In9 0.00011 0.00010 0.00005
In10 0.00021 -0.00051 -0.00054
In11 -0.00013 0.00127 0.00016
In12 -0.00040 -0.00076 0.00117
In13 -0.00062 0.00046 0.00160
In14 0.00156 -0.00034 -0.00141
In15 0.00131 0.00971 -0.01043
In16 0.00018 0.00044 0.00013

Si24 moved by 0.01500 -0.00001 0.00006; energy -245367.732163
Si1 0.00076 0.00020 -0.00130
Si2 0.00005 0.00015 0.00057
Si3 0.00002 -0.00035 0.00060
Si4 -0.00062 0.00066 -0.00113
Si5 -0.00043 -0.00025 0.00009
Si6 0.00009 0.00042 0.00013
Si7 0.00090 -0.00076 0.00049
Si8 0.00122 0.00424 -0.00217
Si9 0.03758 0.00321 0.01227
Si10 0.00086 0.00002 0.00008
Si11 -0.00022 -0.00051 0.00112
Si12 0.00713 0.00481 0.00045
Si13 0.00098 -0.00008 0.00144
Si14 -0.00038 0.00032 -0.00031
Si15 0.00028 -0.00059 0.00091
Si16 -0.00013 0.00012 -0.00094
Si17 -0.00089 0.00060 0.00004
Si18 0.00045 0.00016 0.00012
Si19 0.00033 -0.00012 0.00069
Si20 0.00061 -0.00242 -0.00856
Si21 -0.00049 0.00809 -0.00389
Si22 0.00028 -0.00089 0.00014
Si23 -0.00040 0.00035 -0.00092
Si24 -0.10851 -0.02958 0.00769
Ni1 0.00061 0.00022 0.00057
Ni2 0.00049 -0.00021 0.00116
Ni3 0.00071 -0.00015 -0.00118
Ni4 0.00124 -0.00030 0.00048
Ni5 0.00020 -0.00002 -0.00088
Ni6 -0.00058 0.00044 0.00034
Ni7 -0.00115 0.00058 0.00106
Ni8 0.03810 0.00572 -0.01184
Ni9 0.00019 -0.00001 -0.00056
Ni10 -0.00044 -0.00062 -0.00095
Ni11 0.00006 -0.00061 0.00123
Ni12 -0.00085 0.00037 -0.00042
Ni13 -0.00059 -0.00039 -0.00014
Ni14 0.00070 0.00018 0.00044
Ni15 -0.00036 -0.00032 -0.00040
Ni16 0.00079 0.00054 0.00101
Ni17 0.00032 0.00018 -0.00070
Ni18 -0.00044 -0.00029 0.00118
Ni19 -0.00076 0.00040 -0.00090
Ni20 -0.00262 0.01068 0.00214
Ni21 -0.00022 0.00047 -0.00069
Ni22 -0.00070 -0.00059 -0.00089
Ni23 0.01113 -0.00615 0.00040
Ni24 -0.00016 0.00047 -0.00108
In1 0.00061 -0.00069 0.00012
In2 0.00001 0.00026 -0.00018
In3 0.00057 0.00002 0.00054
In4 0.00091 0.00006 0.00214
In5 0.01003 0.00287 0.01191
In6 0.00034 0.00095 -0.00088
In7 0.00005 0.00061 -0.00172
In8 0.00180 -0.00099 -0.01192
In9 0.00018 0.00011 -0.00001
In10 0.00025 -0.00038 -0.00009
In11 0.00057 -0.00035 0.00083
In12 -0.00081 0.00018 0.00165
In13 -0.00202 -0.00038 0.00295
In14 0.00082 -0.00075 -0.00100
In15 -0.00022 -0.00045 -0.00173
In16 0.00178 0.00056 0.00038

Si24 moved by -0.01500 0.00001 -0.00006; energy -245367.732216
Si1 -0.00003 -0.00099 0.00131
Si2 0.00004 0.00022 0.00098
Si3 0.00005 -0.00030 0.00071
Si4 -0.00035 0.00031 -0.00035
Si5 -0.00042 -0.00014 -0.00061
Si6 0.00014 0.00047 0.00016
Si7 0.00076 -0.00070 0.00039
Si8 -0.00166 -0.00241 0.00183
Si9 -0.03947 -0.00458 -0.01220
Si10 0.00131 -0.00009 0.00015
Si11 0.00043 -0.00013 0.00062
Si12 -0.00703 -0.00533 -0.00097
Si13 0.00026 -0.00054 -0.00121
Si14 -0.00037 0.00029 0.00000
Si15 0.00026 -0.00062 0.00105
Si16 -0.00032 0.00075 -0.00031
Si17 -0.00100 0.00036 0.00015
Si18 0.00043 0.00006 0.00023
Si19 0.00037 0.00003 0.00059
Si20 -0.00231 0.00248 0.00932
Si21 0.00019 -0.00816 0.00614
Si22 0.00022 -0.00110 0.00016
Si23 -0.00134 0.00040 -0.00003
Si24 0.10680 0.02921 -0.00701
Ni1 -0.00012 -0.00045 -0.00063
Ni2 0.00039 -0.00019 0.00090
Ni3 -0.00139 0.00069 -0.00123
Ni4 -0.00020 0.00090 0.00101
Ni5 0.00012 -0.00012 -0.00070
Ni6 -0.00073 0.00026 0.00083
Ni7 -0.00099 0.00067 0.00107
Ni8 -0.03487 -0.00858 0.00897
Ni9 0.00008 0.00001 -0.00050
Ni10 -0.00041 -0.00053 -0.00106
Ni11 0.00071 -0.00027 0.00079
Ni12 -0.00053 0.00027 -0.00093
Ni13 0.00025 0.00005 0.00141
Ni14 0.00066 0.00021 0.00012
Ni15 0.00029 0.00167 -0.00259
Ni16 -0.00049 0.00074 0.00021
Ni17 0.00028 0.00020 -0.00088
Ni18 -0.00054 -0.00002 0.00063
Ni19 -0.00057 0.00024 -0.00105
Ni20 0.00237 -0.01185 -0.00446
Ni21 -0.00027 0.00031 -0.00062
Ni22 -0.00056 -0.00051 -0.00095
Ni23 -0.00955 0.00509 -0.00031
Ni24 -0.00027 0.00035 -0.00157
In1 0.00054 -0.00057 0.00013
In2 0.00019 0.00010 -0.00056
In3 -0.00015 -0.00068 0.00100
In4 -0.00176 0.00038 -0.00030
In5 -0.01005 -0.00127 -0.00730
In6 0.00088 -0.00013 -0.00157
In7 -0.00006 0.00103 -0.00131
In8 -0.00129 0.00065 0.01237
In9 0.00013 0.00014 -0.00030
In10 0.00021 -0.00070 -0.00070
In11 0.00091 0.00150 -0.00038
In12 -0.00021 0.00001 0.00078
In13 0.00115 0.00114 0.00075
In14 0.00052 -0.00024 -0.00058
In15 -0.00039 -0.00027 -0.00192
In16 -0.00123 0.00035 0.00032

Si24 moved by -0.00337 0.01462 -0.00001; energy -245367.732239
Si1 0.00081 0.00018 0.00135
Si2 -0.00007 0.00018 0.00094
Si3 0.00010 -0.00030 0.00075
Si4 -0.00088 0.00049 -0.00041
Si5 -0.00049 -0.00024 -0.00057
Si6 0.00018 0.00050 0.00018
Si7 0.00082 -0.00074 0.00033
Si8 0.00280 0.00298 0.00157
Si9 0.00820 0.00055 0.00575
Si10 0.00120 -0.00017 0.00007
Si11 0.00015 -0.00006 0.00040
Si12 0.00319 0.00800 -0.00083
Si13 0.00063 0.00018 -0.00115
Si14 -0.00035 0.00033 0.00004
Si15 0.00022 -0.00066 0.00102
Si16 0.00001 0.00030 -0.00016
Si17 -0.00079 0.00058 0.00013
Si18 0.00043 0.00007 0.00014
Si19 0.00038 -0.00007 0.00046
Si20 -0.00338 0.00068 0.00912
Si21 -0.00513 0.03577 -0.00927
Si22 0.00025 -0.00095 -0.00005
Si23 -0.00119 0.00034 -0.00003
Si24 -0.00525 -0.10523 -0.00921
Ni1 0.00022 -0.00070 0.00075
Ni2 0.00044 -0.00012 0.00089
Ni3 -0.00104 -0.00025 -0.00269
Ni4 0.00032 0.00081 0.00038
Ni5 0.00021 -0.00004 -0.00091
Ni6 -0.00066 0.00055 0.00082
Ni7 -0.00120 0.00084 0.00150
Ni8 0.01322 -0.00180 -0.00417
Ni9 0.00005 0.00001 -0.00054
Ni10 -0.00046 -0.00063 -0.00094
Ni11 0.00051 -0.00040 0.00077
Ni12 -0.00047 0.00033 -0.00081
Ni13 0.00000 0.00037 0.00003
Ni14 0.00064 0.00016 0.00020
Ni15 -0.00065 0.00142 -0.00131
Ni16 -0.00093 0.00123 0.00071
Ni17 0.00033 0.00019 -0.00072
Ni18 -0.00057 -0.00016 0.00057
Ni19 -0.00048 0.00031 -0.00101
Ni20 -0.00192 0.03425 0.00837
Ni21 -0.00024 0.00031 -0.00051
Ni22 -0.00058 -0.00048 -0.00095
Ni23 -0.00684 0.00836 -0.00061
Ni24 -0.00022 0.00028 -0.00125
In1 0.00050 -0.00060 0.00009
In2 0.00023 0.00021 -0.00059
In3 0.00039 -0.00068 0.00096
In4 -0.00050 0.00036 0.00057
In5 0.00019 -0.00075 0.00188
In6 0.00076 0.00028 -0.00125
In7 0.00000 0.00104 -0.00151
In8 -0.00235 0.00144 0.01204
In9 0.00013 0.00013 -0.00021
In10 0.00036 -0.00058 -0.00063
In11 0.00060 0.00108 -0.00075
In12 -0.00075 0.00036 -0.00027
In13 -0.00064 0.00940 -0.00701
In14 0.00015 -0.00026 -0.00035
In15 -0.00018 -0.00030 -0.00190
In16 -0.00036 0.00135 -0.00020

Si24 moved by 0.00337 -0.01462 0.00001; energy -245367.732233
Si1 -0.00009 -0.00099 -0.00134
Si2 0.00015 0.00017 0.00060
Si3 -0.00002 -0.00035 0.00057
Si4 -0.00008 0.00048 -0.00106
Si5 -0.00035 -0.00015 0.00006
Si6 0.00006 0.00039 0.00012
Si7 0.00084 -0.00072 0.00056
Si8 -0.00340 -0.00136 -0.00191
Si9 -0.00737 -0.00062 -0.00397
Si10 0.00097 0.00009 0.00016
Si11 0.00007 -0.00058 0.00134
Si12 -0.00317 -0.00862 0.00030
Si13 0.00061 -0.00079 0.00138
Si14 -0.00040 0.00028 -0.00035
Si15 0.00032 -0.00055 0.00093
Si16 -0.00047 0.00057 -0.00109
Si17 -0.00111 0.00039 0.00006
Si18 0.00045 0.00014 0.00021
Si19 0.00032 -0.00002 0.00081
Si20 0.00180 -0.00047 -0.00835
Si21 0.00547 -0.03315 0.01002
Si22 0.00026 -0.00104 0.00035
Si23 -0.00053 0.00039 -0.00094
Si24 0.00364 0.10524 0.00979
Ni1 0.00026 0.00048 -0.00081
Ni2 0.00044 -0.00029 0.00117
Ni3 0.00037 0.00079 0.00029
Ni4 0.00067 -0.00024 0.00111
Ni5 0.00012 -0.00010 -0.00067
Ni6 -0.00064 0.00015 0.00034
Ni7 -0.00094 0.00040 0.00062
Ni8 -0.01234 -0.00217 0.00257
Ni9 0.00021 -0.00001 -0.00052
Ni10 -0.00039 -0.00053 -0.00108
Ni11 0.00027 -0.00048 0.00126
Ni12 -0.00090 0.00032 -0.00053
Ni13 -0.00033 -0.00073 0.00126
Ni14 0.00072 0.00023 0.00037
Ni15 0.00056 -0.00006 -0.00169
Ni16 0.00122 0.00000 0.00051
Ni17 0.00027 0.00020 -0.00086
Ni18 -0.00041 -0.00015 0.00123
Ni19 -0.00085 0.00032 -0.00095
Ni20 0.00118 -0.03793 -0.01199
Ni21 -0.00025 0.00046 -0.00080
Ni22 -0.00067 -0.00062 -0.00089
Ni23 0.00856 -0.00923 0.00072
Ni24 -0.00021 0.00055 -0.00139
In1 0.00065 -0.00067 0.00016
In2 -0.00004 0.00015 -0.00014
In3 0.00003 0.00002 0.00059
In4 -0.00034 0.00005 0.00124
In5 -0.00075 0.00222 0.00217
In6 0.00045 0.00055 -0.00119
In7 -0.00001 0.00061 -0.00151
In8 0.00283 -0.00185 -0.01160
In9 0.00018 0.00012 -0.00011
In10 0.00010 -0.00051 -0.00017
In11 0.00086 0.00007 0.00119
In12 -0.00027 -0.00017 0.00272
In13 -0.00022 -0.00913 0.01121
In14 0.00119 -0.00073 -0.00122
In15 -0.00042 -0.00043 -0.00174
In16 0.00089 -0.00044 0.00089

Si24 moved by -0.00113 -0.00077 0.01494; energy -245367.732076
Si1 0.00090 -0.00103 0.00045
Si2 0.00013 0.00008 0.00069
Si3 -0.00002 -0.00032 0.00068
Si4 -0.00073 0.00038 -0.00019
Si5 -0.00039 -0.00012 -0.00062
Si6 0.00008 0.00043 0.00004
Si7 0.00082 -0.00067 0.00066
Si8 -0.00032 0.00020 0.00375
Si9 0.01604 0.00226 0.01181
Si10 0.00122 0.00001 0.00004
Si11 0.00034 -0.00054 0.00092
Si12 -0.00113 -0.00069 -0.00177
Si13 -0.00043 0.00047 0.00062
Si14 -0.00026 0.00025 -0.00030
Si15 0.00024 -0.00053 0.00095
Si16 -0.00030 0.00090 -0.00020
Si17 -0.00105 0.00039 0.00038
Si18 0.00049 0.00013 0.00021
Si19 0.00025 0.00010 0.00081
Si20 -0.00555 0.00390 0.01668
Si21 0.00208 -0.02003 0.01410
Si22 0.00026 -0.00129 0.00021
Si23 -0.00123 0.00025 0.00057
Si24 0.01739 -0.00096 -0.11883
Ni1 0.00075 -0.00062 0.00029
Ni2 0.00050 -0.00030 0.00132
Ni3 0.00121 0.00211 -0.00129
Ni4 -0.00240 -0.00169 0.00456
Ni5 0.00021 -0.00005 -0.00101
Ni6 -0.00114 0.00073 0.00035
Ni7 -0.00095 0.00049 0.00033
Ni8 -0.01850 -0.00773 0.00913
Ni9 0.00009 0.00007 -0.00047
Ni10 -0.00034 -0.00061 -0.00110
Ni11 0.00036 0.00021 0.00112
Ni12 -0.00051 0.00022 -0.00050
Ni13 0.00051 -0.00062 0.00112
Ni14 0.00064 0.00020 0.00056
Ni15 -0.00124 -0.00119 -0.00174
Ni16 0.00164 0.00368 0.00423
Ni17 0.00030 0.00011 -0.00111
Ni18 -0.00015 -0.00042 0.00010
Ni19 -0.00061 0.00017 -0.00193
Ni20 0.00117 0.01243 0.00741
Ni21 -0.00039 0.00053 -0.00051
Ni22 -0.00068 -0.00057 -0.00113
Ni23 -0.00552 0.00430 0.00099
Ni24 -0.00029 0.00036 -0.00113
In1 0.00048 -0.00057 0.00022
In2 0.00012 0.00001 -0.00018
In3 -0.00050 -0.00086 0.00146
In4 -0.00030 0.00074 0.00174
In5 0.00930 0.00300 0.00545
In6 0.00119 -0.00004 -0.00203
In7 0.00005 0.00090 -0.00202
In8 -0.01535 0.01003 0.03982
In9 0.00022 0.00008 -0.00008
In10 0.00035 -0.00052 -0.00025
In11 0.00083 0.00153 -0.00041
In12 -0.00034 -0.00027 0.00132
In13 0.00015 -0.00846 0.00549
In14 0.00073 -0.00067 -0.00076
In15 -0.00048 -0.00027 -0.00163
In16 0.00004 0.00001 0.00058

Si24 moved by 0.00113 0.00077 -0.01494; energy -245367.732150
Si1 -0.00023 0.00026 -0.00054
Si2 -0.00004 0.00028 0.00086
Si3 0.00009 -0.00033 0.00064
Si4 -0.00022 0.00059 -0.00130
Si5 -0.00046 -0.00027 0.00010
Si6 0.00015 0.00045 0.00025
Si7 0.00085 -0.00080 0.00022
Si8 -0.00019 0.00155 -0.00402
Si9 -0.01597 -0.00274 -0.01001
Si10 0.00095 -0.00009 0.00018
Si11 -0.00014 -0.00010 0.00083
Si12 0.00119 0.00012 0.00124
Si13 0.00167 -0.00108 -0.00040
Si14 -0.00050 0.00036 0.00000
Si15 0.00030 -0.00068 0.00100
Si16 -0.00015 -0.00004 -0.00106
Si17 -0.00085 0.00058 -0.00021
Si18 0.00040 0.00009 0.00015
Si19 0.00045 -0.00020 0.00046
Si20 0.00438 -0.00416 -0.01664
Si21 -0.00217 0.02115 -0.01195
Si22 0.00024 -0.00071 0.00008
Si23 -0.00050 0.00050 -0.00156
Si24 -0.01751 -0.00119 0.11472
Ni1 -0.00026 0.00039 -0.00034
Ni2 0.00038 -0.00010 0.00073
Ni3 -0.00195 -0.00157 -0.00112
Ni4 0.00343 0.00231 -0.00304
Ni5 0.00012 -0.00008 -0.00056
Ni6 -0.00016 -0.00002 0.00083
Ni7 -0.00120 0.00076 0.00181
Ni8 0.02026 0.00432 -0.01087
Ni9 0.00018 -0.00007 -0.00059
Ni10 -0.00051 -0.00054 -0.00092
Ni11 0.00041 -0.00110 0.00089
Ni12 -0.00087 0.00043 -0.00085
Ni13 -0.00084 0.00027 0.00016
Ni14 0.00071 0.00018 0.00001
Ni15 0.00118 0.00260 -0.00127
Ni16 -0.00138 -0.00245 -0.00299
Ni17 0.00030 0.00028 -0.00047
Ni18 -0.00083 0.00010 0.00174
Ni19 -0.00073 0.00047 0.00001
Ni20 -0.00173 -0.01421 -0.00977
Ni21 -0.00009 0.00024 -0.00081
Ni22 -0.00058 -0.00053 -0.00070
Ni23 0.00612 -0.00444 -0.00053
Ni24 -0.00014 0.00047 -0.00150
In1 0.00067 -0.00069 0.00003
In2 0.00008 0.00035 -0.00056
In3 0.00093 0.00020 0.00008
In4 -0.00054 -0.00032 0.00010
In5 -0.00963 -0.00147 -0.00131
In6 0.00000 0.00089 -0.00041
In7 -0.00005 0.00074 -0.00099
In8 0.01487 -0.00967 -0.03664
In9 0.00009 0.00017 -0.00023
In10 0.00011 -0.00056 -0.00054
In11 0.00067 -0.00044 0.00079
In12 -0.00070 0.00048 0.00115
In13 -0.00102 0.00896 -0.00165
In14 0.00061 -0.00032 -0.00081
In15 -0.00012 -0.00045 -0.00200
In16 0.00052 0.00089 0.00011

Ni1 moved by 0.01500 -0.00001 0.00006; energy -245367.731909
Si1 0.00944 0.00908 0.00624
Si2 0.00002 0.00040 0.00060
Si3 0.00005 -0.00021 0.00095
Si4 0.01686 -0.01576 -0.00313
Si5 0.00232 0.00560 0.00283
Si6 0.00019 0.00008 0.00079
Si7 0.00077 -0.00070 0.00044
Si8 -0.00052 -0.00024 0.00001
Si9 0.00080 0.00023 0.00051
Si10 0.00109 -0.00008 0.00013
Si11 0.00008 -0.00032 0.00086
Si12 -0.00035 -0.00059 0.00050
Si13 0.00638 0.00594 -0.00803
Si14 -0.00035 0.00019 -0.00009
Si15 0.00033 -0.00082 0.00108
Si16 0.02956 -0.02509 0.00107
Si17 0.04486 0.01922 -0.01686
Si18 0.00119 0.00055 -0.00038
Si19 0.00037 -0.00002 0.00063
Si20 -0.00034 0.00183 0.00078
Si21 0.00119 0.00035 0.00044
Si22 0.00033 -0.00101 0.00019
Si23 -0.00088 0.00041 -0.00042
Si24 0.00010 -0.00049 -0.00024
Ni1 -0.14823 0.00203 -0.02178
Ni2 0.00062 -0.00038 0.00093
Ni3 -0.00096 -0.00496 -0.01068
Ni4 0.00184 -0.00207 0.00172
Ni5 -0.00054 0.00018 -0.00173
Ni6 -0.00970 -0.00154 0.00111
Ni7 -0.00108 0.00067 0.00109
Ni8 0.00007 -0.00164 0.00130
Ni9 0.00016 -0.00003 -0.00061
Ni10 -0.00048 -0.00059 -0.00100
Ni11 0.00040 -0.00046 0.00106
Ni12 -0.00063 0.00027 -0.00068
Ni13 -0.00132 0.01206 0.00037
Ni14 0.00061 -0.00005 0.00039
Ni15 0.00006 -0.00202 -0.00070
Ni16 -0.00214 -0.00666 0.02429
Ni17 0.00119 0.00006 -0.00054
Ni18 0.04891 0.00768 0.01588
Ni19 -0.00063 0.00034 -0.00119
Ni20 -0.00118 -0.00027 -0.00358
Ni21 -0.00020 0.00042 -0.00046
Ni22 -0.00050 -0.00050 -0.00101
Ni23 0.00022 0.00012 -0.00053
Ni24 -0.00023 0.00048 -0.00128
In1 0.00113 -0.00094 -0.00009
In2 -0.00075 -0.00184 0.00515
In3 0.00014 -0.00040 0.00074
In4 -0.00042 0.00025 0.00081
In5 -0.00023 0.00085 0.00202
In6 0.00060 0.00037 -0.00127
In7 0.00001 0.00082 -0.00146
In8 0.00019 -0.00016 0.00024
In9 -0.00046 0.00068 0.00083
In10 -0.00036 -0.00197 0.00086
In11 0.00068 0.00058 0.00012
In12 -0.00042 0.00016 0.00129
In13 -0.00051 0.00027 0.00189
In14 0.00068 -0.00048 -0.00078
In15 -0.00031 -0.00037 -0.00182
In16 0.00027 0.00051 0.00021

Ni1 moved by -0.01500 0.00001 -0.00006; energy -245367.731860
Si1 -0.00857 -0.00966 -0.00605
Si2 0.00006 -0.00004 0.00095
Si3 0.00002 -0.00046 0.00038
Si4 -0.01940 0.01813 0.00173
Si5 -0.00309 -0.00596 -0.00337
Si6 0.00003 0.00083 -0.00050
Si7 0.00090 -0.00077 0.00045
Si8 -0.00001 0.00197 -0.00026
Si9 -0.00029 -0.00057 0.00109
Si10 0.00108 0.00000 0.00009
Si11 0.00014 -0.00032 0.00088
Si12 0.00041 0.00002 -0.00101
Si13 -0.00560 -0.00703 0.00875
Si14 -0.00041 0.00043 -0.00021
Si15 0.00021 -0.00038 0.00088
Si16 -0.02819 0.02424 -0.00205
Si17 -0.04415 -0.01690 0.01572
Si18 -0.00029 -0.00033 0.00072
Si19 0.00033 -0.00008 0.00065
Si20 -0.00129 -0.00172 0.00016
Si21 -0.00131 -0.00009 0.00166
Si22 0.00017 -0.00098 0.00011
Si23 -0.00086 0.00033 -0.00054
Si24 -0.00064 -0.00062 -0.00133
Ni1 0.14844 -0.00220 0.02276
Ni2 0.00026 -0.00003 0.00112
Ni3 0.00031 0.00558 0.00846
Ni4 -0.00080 0.00272 -0.00015
Ni5 0.00086 -0.00031 0.00013
Ni6 0.00848 0.00186 0.00008
Ni7 -0.00106 0.00058 0.00103
Ni8 0.00106 -0.00210 -0.00304
Ni9 0.00011 0.00003 -0.00046
Ni10 -0.00037 -0.00057 -0.00102
Ni11 0.00037 -0.00042 0.00098
Ni12 -0.00074 0.00038 -0.00066
Ni13 0.00101 -0.01225 0.00085
Ni14 0.00074 0.00043 0.00016
Ni15 -0.00021 0.00343 -0.00220
Ni16 0.00213 0.00785 -0.02307
Ni17 -0.00059 0.00031 -0.00105
Ni18 -0.05211 -0.00872 -0.01531
Ni19 -0.00071 0.00029 -0.00077
Ni20 0.00079 -0.00122 0.00114
Ni21 -0.00028 0.00035 -0.00086
Ni22 -0.00075 -0.00061 -0.00083
Ni23 0.00045 -0.00031 0.00074
Ni24 -0.00020 0.00035 -0.00135
In1 0.00000 -0.00033 0.00031
In2 0.00104 0.00219 -0.00573
In3 0.00028 -0.00027 0.00081
In4 -0.00043 0.00018 0.00100
In5 -0.00019 0.00066 0.00213
In6 0.00061 0.00045 -0.00119
In7 -0.00001 0.00083 -0.00156
In8 0.00023 -0.00018 0.00023
In9 0.00078 -0.00039 -0.00117
In10 0.00081 0.00084 -0.00164
In11 0.00079 0.00057 0.00029
In12 -0.00059 0.00005 0.00115
In13 -0.00038 0.00039 0.00190
In14 0.00065 -0.00050 -0.00080
In15 -0.00029 -0.00036 -0.00182
In16 0.00026 0.00040 0.00048

Ni1 moved by -0.00337 0.01462 -0.00001; energy -245367.731838
Si1 0.00798 0.00906 0.01042
Si2 0.00024 0.00024 0.00091
Si3 -0.00023 -0.00028 0.00060
Si4 -0.02245 0.01444 0.00171
Si5 0.00722 0.05036 0.01766
Si6 -0.00030 0.00037 -0.00055
Si7 0.00084 -0.00082 0.00040
Si8 0.00145 0.00177 -0.00096
Si9 0.00003 0.00007 0.00087
Si10 0.00103 0.00003 0.00006
Si11 0.00004 -0.00040 0.00085
Si12 0.00025 0.00018 -0.00056
Si13 0.00543 0.00942 -0.00516
Si14 -0.00050 0.00029 -0.00023
Si15 0.00042 -0.00060 0.00076
Si16 -0.02964 0.02163 -0.00211
Si17 0.00358 0.00480 -0.00275
Si18 0.00073 0.00102 0.00064
Si19 0.00038 0.00002 0.00061
Si20 -0.00160 -0.00033 0.00024
Si21 -0.00030 0.00131 0.00117
Si22 0.00024 -0.00101 0.00005
Si23 -0.00081 0.00043 -0.00055
Si24 -0.00002 -0.00109 -0.00139
Ni1 0.03546 -0.14712 0.01349
Ni2 0.00024 -0.00032 0.00094
Ni3 -0.00512 -0.00071 0.00950
Ni4 -0.00278 0.00093 0.00018
Ni5 0.00056 -0.00071 0.00006
Ni6 -0.00339 0.05142 -0.01444
Ni7 -0.00106 0.00060 0.00121
Ni8 0.00074 -0.00228 -0.00295
Ni9 0.00020 0.00001 -0.00069
Ni10 -0.00039 -0.00046 -0.00080
Ni11 0.00038 -0.00043 0.00111
Ni12 -0.00071 0.00036 -0.00061
Ni13 0.01240 0.00160 0.00177
Ni14 0.00048 0.00037 0.00044
Ni15 -0.00236 0.00039 -0.00221
Ni16 -0.00632 -0.00386 -0.02102
Ni17 -0.00003 0.00091 -0.00111
Ni18 -0.00049 -0.00985 0.00039
Ni19 -0.00064 0.00033 -0.00088
Ni20 0.00030 -0.00123 0.00100
Ni21 -0.00030 0.00042 -0.00056
Ni22 -0.00061 -0.00061 -0.00091
Ni23 0.00048 -0.00023 0.00028
Ni24 -0.00017 0.00041 -0.00137
In1 0.00134 -0.00106 -0.00102
In2 -0.00150 -0.00127 -0.00575
In3 0.00026 -0.00027 0.00089
In4 -0.00045 0.00017 0.00093
In5 -0.00017 0.00083 0.00213
In6 0.00061 0.00042 -0.00121
In7 0.00001 0.00079 -0.00159
In8 0.00025 -0.00012 0.00032
In9 -0.00033 0.00063 0.00011
In10 -0.00121 -0.00159 -0.00146
In11 0.00074 0.00060 0.00027
In12 -0.00055 0.00010 0.00112
In13 -0.00047 0.00029 0.00199
In14 0.00068 -0.00049 -0.00078
In15 -0.00033 -0.00035 -0.00181
In16 0.00026 0.00045 0.00034

Ni1 moved by 0.00337 -0.01462 0.00001; energy -245367.731886
Si1 -0.00683 -0.00924 -0.00983
Si2 -0.00016 0.00013 0.00064
Si3 0.00030 -0.00038 0.00072
Si4 0.01979 -0.01224 -0.00312
Si5 -0.00881 -0.05379 -0.01964
Si6 0.00051 0.00053 0.00083
Si7 0.00082 -0.00064 0.00049
Si8 -0.00198 -0.00003 0.00084
Si9 0.00049 -0.00040 0.00073
Si10 0.00114 -0.00011 0.00016
Si11 0.00017 -0.00025 0.00089
Si12 -0.00018 -0.00074 0.00002
Si13 -0.00435 -0.01027 0.00560
Si14 -0.00026 0.00032 -0.00008
Si15 0.00013 -0.00061 0.00121
Si16 0.03124 -0.02214 0.00114
Si17 -0.00546 -0.00388 0.00290
Si18 0.00015 -0.00081 -0.00029
Si19 0.00033 -0.00012 0.00067
Si20 -0.00002 0.00045 0.00056
Si21 0.00019 -0.00105 0.00093
Si22 0.00026 -0.00098 0.00025
Si23 -0.00092 0.00031 -0.00041
Si24 -0.00051 -0.00003 -0.00015
Ni1 -0.03518 0.14730 -0.01247
Ni2 0.00064 -0.00008 0.00109
Ni3 0.00433 0.00123 -0.01167
Ni4 0.00380 -0.00032 0.00139
Ni5 -0.00024 0.00058 -0.00165
Ni6 0.00232 -0.04843 0.01441
Ni7 -0.00108 0.00065 0.00091
Ni8 0.00038 -0.00147 0.00121
Ni9 0.00007 -0.00002 -0.00037
Ni10 -0.00046 -0.00069 -0.00122
Ni11 0.00039 -0.00045 0.00091
Ni12 -0.00066 0.00028 -0.00073
Ni13 -0.01286 -0.00198 -0.00053
Ni14 0.00088 0.00001 0.00011
Ni15 0.00223 0.00102 -0.00070
Ni16 0.00653 0.00530 0.02214
Ni17 0.00065 -0.00052 -0.00048
Ni18 -0.00010 0.00951 0.00146
Ni19 -0.00069 0.00030 -0.00107
Ni20 -0.00068 -0.00025 -0.00343
Ni21 -0.00018 0.00035 -0.00076
Ni22 -0.00064 -0.00049 -0.00092
Ni23 0.00018 0.00003 -0.00005
Ni24 -0.00026 0.00042 -0.00127
In1 -0.00022 -0.00022 0.00125
In2 0.00172 0.00154 0.00517
In3 0.00016 -0.00040 0.00066
In4 -0.00041 0.00026 0.00088
In5 -0.00025 0.00069 0.00201
In6 0.00060 0.00040 -0.00126
In7 -0.00002 0.00085 -0.00143
In8 0.00017 -0.00022 0.00015
In9 0.00064 -0.00035 -0.00046
In10 0.00172 0.00052 0.00068
In11 0.00073 0.00055 0.00014
In12 -0.00047 0.00011 0.00132
In13 -0.00042 0.00036 0.00179
In14 0.00066 -0.00050 -0.00080
In15 -0.00027 -0.00037 -0.00183
In16 0.00026 0.00047 0.00035

Ni1 moved by -0.00113 -0.00077 0.01494; energy -245367.731856
Si1 0.01172 0.01292 0.01141
Si2 0.00026 0.00000 -0.00022
Si3 -0.00042 -0.00060 0.00011
Si4 -0.00670 0.00573 0.00098
Si5 -0.00112 0.01647 0.00829
Si6 -0.00068 0.00103 -0.00384
Si7 0.00103 -0.00080 0.00020
Si8 -0.00109 0.00139 0.00189
Si9 -0.00024 -0.00059 0.00195
Si10 0.00107 0.00004 -0.00015
Si11 0.00013 -0.00040 0.00124
Si12 -0.00026 -0.00121 0.00028
Si13 -0.00893 -0.01429 0.01291
Si14 -0.00031 0.00033 -0.00069
Si15 0.00036 -0.00010 0.00052
Si16 0.00398 -0.00279 0.00598
Si17 -0.02232 -0.00469 0.01034
Si18 0.00129 -0.00065 0.00207
Si19 0.00020 0.00003 0.00065
Si20 -0.00121 0.00005 0.00208
Si21 0.00005 -0.00038 0.00221
Si22 0.00016 -0.00101 -0.00001
Si23 -0.00084 0.00040 -0.00038
Si24 0.00029 0.00040 -0.00040
Ni1 -0.01055 0.01559 -0.15215
Ni2 0.00023 -0.00018 0.00307
Ni3 -0.00740 0.00799 0.01962
Ni4 -0.00098 0.00159 0.00034
Ni5 -0.00041 0.00051 -0.00545
Ni6 0.00231 -0.01677 -0.00141
Ni7 -0.00105 0.00051 0.00077
Ni8 0.00301 -0.00374 -0.00455
Ni9 0.00014 -0.00021 -0.00050
Ni10 -0.00035 -0.00025 -0.00073
Ni11 0.00044 -0.00039 0.00082
Ni12 -0.00074 0.00042 -0.00038
Ni13 -0.00184 -0.00136 -0.00229
Ni14 0.00074 0.00035 0.00252
Ni15 0.00189 -0.00120 -0.00179
Ni16 0.02305 -0.01431 0.05187
Ni17 0.00010 0.00025 0.00267
Ni18 0.01093 0.00119 -0.00274
Ni19 -0.00058 0.00029 -0.00112
Ni20 -0.00241 0.00131 -0.00673
Ni21 -0.00012 0.00041 -0.00049
Ni22 -0.00088 -0.00075 -0.00064
Ni23 0.00051 0.00012 0.00086
Ni24 -0.00032 0.00049 -0.00117
In1 0.00229 -0.00037 0.00141
In2 0.00462 -0.00343 0.03806
In3 0.00023 -0.00039 0.00080
In4 -0.00041 0.00022 0.00098
In5 0.00002 0.00069 0.00196
In6 0.00051 0.00041 -0.00125
In7 0.00009 0.00081 -0.00150
In8 0.00016 -0.00046 0.00044
In9 0.00054 -0.00181 0.00106
In10 -0.00060 0.00048 -0.00107
In11 0.00072 0.00065 0.00022
In12 -0.00059 -0.00002 0.00150
In13 -0.00078 0.00058 0.00186
In14 0.00063 -0.00053 -0.00074
In15 -0.00022 -0.00040 -0.00178
In16 0.00065 0.00042 0.00019

Ni1 moved by 0.00113 0.00077 -0.01494; energy -245367.731879
Si1 -0.01061 -0.01305 -0.01107
Si2 -0.00016 0.00035 0.00177
Si3 0.00047 -0.00009 0.00120
Si4 0.00600 -0.00495 -0.00258
Si5 0.00027 -0.01711 -0.00878
Si6 0.00085 -0.00009 0.00416
Si7 0.00064 -0.00066 0.00070
Si8 0.00058 0.00034 -0.00202
Si9 0.00077 0.00025 -0.00025
Si10 0.00109 -0.00012 0.00036
Si11 0.00008 -0.00024 0.00050
Si12 0.00033 0.00065 -0.00079
Si13 0.00935 0.01281 -0.01199
Si14 -0.00047 0.00030 0.00041
Si15 0.00020 -0.00109 0.00142
Si16 -0.00472 0.00388 -0.00741
Si17 0.02119 0.00596 -0.01035
Si18 -0.00038 0.00084 -0.00172
Si19 0.00050 -0.00013 0.00063
Si20 -0.00045 0.00003 -0.00115
Si21 -0.00018 0.00064 -0.00012
Si22 0.00033 -0.00097 0.00031
Si23 -0.00089 0.00034 -0.00057
Si24 -0.00081 -0.00150 -0.00118
Ni1 0.01042 -0.01601 0.15049
Ni2 0.00065 -0.00023 -0.00108
Ni3 0.00604 -0.00681 -0.02069
Ni4 0.00200 -0.00096 0.00123
Ni5 0.00073 -0.00064 0.00392
Ni6 -0.00366 0.01766 0.00267
Ni7 -0.00109 0.00074 0.00134
Ni8 -0.00181 -0.00005 0.00266
Ni9 0.00012 0.00021 -0.00058
Ni10 -0.00049 -0.00089 -0.00131
Ni11 0.00033 -0.00049 0.00121
Ni12 -0.00063 0.00022 -0.00097
Ni13 0.00152 0.00101 0.00354
Ni14 0.00063 0.00003 -0.00202
Ni15 -0.00204 0.00261 -0.00110
Ni16 -0.02148 0.01467 -0.04821
Ni17 0.00054 0.00011 -0.00421
Ni18 -0.01182 -0.00146 0.00468
Ni19 -0.00075 0.00034 -0.00083
Ni20 0.00198 -0.00274 0.00423
Ni21 -0.00037 0.00036 -0.00084
Ni22 -0.00039 -0.00037 -0.00122
Ni23 0.00019 -0.00033 -0.00065
Ni24 -0.00012 0.00035 -0.00147
In1 -0.00112 -0.00097 -0.00125
In2 -0.00488 0.00414 -0.04181
In3 0.00019 -0.00029 0.00076
In4 -0.00044 0.00021 0.00084
In5 -0.00043 0.00082 0.00220
In6 0.00069 0.00041 -0.00121
In7 -0.00009 0.00083 -0.00152
In8 0.00025 0.00011 0.00002
In9 -0.00016 0.00207 -0.00148
In10 0.00107 -0.00157 0.00027
In11 0.00075 0.00050 0.00020
In12 -0.00043 0.00024 0.00095
In13 -0.00012 0.00008 0.00192
In14 0.00071 -0.00045 -0.00084
In15 -0.00038 -0.00033 -0.00186
In16 -0.00011 0.00049 0.00049

Ni2 moved by 0.01500 -0.00001 0.00006; energy -245367.731856
Si1 0.00031 -0.00019 -0.00016
Si2 0.00879 0.00851 0.00654
Si3 0.01688 -0.01686 -0.00169
Si4 -0.00047 0.00065 -0.00045
Si5 -0.00036 -0.00058 0.00038
Si6 0.00299 0.00605 0.00319
Si7 0.00080 -0.00176 0.00043
Si8 -0.00032 0.00088 -0.00009
Si9 0.00028 -0.00023 0.00081
Si10 0.00142 0.00019 0.00007
Si11 -0.00023 -0.00055 0.00167
Si12 -0.00002 -0.00032 -0.00031
Si13 0.00061 -0.00042 0.00019
Si14 0.00665 0.00857 -0.01029
Si15 0.03129 -0.02728 0.00279
Si16 -0.00016 0.00018 -0.00053
Si17 -0.00021 0.00098 -0.00031
Si18 0.04656 0.01890 -0.01656
Si19 0.00053 0.00168 0.00114
Si20 -0.00077 0.00007 0.00046
Si21 0.00001 0.00009 0.00107
Si22 0.00112 -0.00103 -0.00030
Si23 -0.00052 0.00078 -0.00016
Si24 -0.00022 -0.00054 -0.00071
Ni1 0.00043 -0.00028 -0.00022
Ni2 -0.15214 0.00193 -0.01379
Ni3 -0.00033 0.00024 -0.00128
Ni4 0.00045 0.00027 0.00069
Ni5 -0.00908 -0.00201 -0.00040
Ni6 -0.00132 0.00058 -0.00031
Ni7 -0.00146 0.00085 0.00322
Ni8 0.00058 -0.00183 -0.00076
Ni9 0.00011 -0.00538 -0.01130
Ni10 0.00112 -0.00363 -0.00013
Ni11 0.00061 -0.00064 0.00094
Ni12 -0.00060 0.00035 -0.00081
Ni13 -0.00023 -0.00039 0.00062
Ni14 -0.00055 0.01261 -0.00052
Ni15 -0.00001 0.00076 -0.00130
Ni16 0.00024 0.00063 0.00046
Ni17 0.05244 0.00887 0.01460
Ni18 0.00029 -0.00031 0.00117
Ni19 -0.00159 0.00068 -0.00299
Ni20 -0.00022 -0.00071 -0.00136
Ni21 -0.00025 -0.00200 0.00000
Ni22 -0.00402 -0.00701 0.01939
Ni23 0.00033 -0.00002 0.00010
Ni24 -0.00007 0.00052 -0.00196
In1 -0.00039 -0.00263 0.00569
In2 0.00071 -0.00015 -0.00057
In3 0.00018 -0.00032 0.00065
In4 -0.00049 0.00014 0.00090
In5 -0.00020 0.00074 0.00210
In6 0.00064 0.00043 -0.00120
In7 0.00009 0.00088 -0.00157
In8 0.00022 -0.00023 0.00017
In9 -0.00051 -0.00145 0.00100
In10 -0.00038 0.00000 0.00069
In11 0.00080 0.00055 0.00010
In12 -0.00047 0.00010 0.00111
In13 -0.00048 0.00038 0.00197
In14 0.00061 -0.00040 -0.00083
In15 -0.00026 -0.00044 -0.00182
In16 0.00029 0.00052 0.00038

Ni2 moved by -0.01500 0.00001 -0.00006; energy -245367.731846
Si1 0.00042 -0.00061 0.00016
Si2 -0.00885 -0.00836 -0.00520
Si3 -0.01532 0.01489 0.00293
Si4 -0.00049 0.00033 -0.00104
Si5 -0.00048 0.00018 -0.00088
Si6 -0.00282 -0.00517 -0.00288
Si7 0.00088 0.00030 0.00048
Si8 -0.00021 0.00085 -0.00014
Si9 0.00023 -0.00010 0.00080
Si10 0.00074 -0.00027 0.00017
Si11 0.00044 -0.00009 0.00007
Si12 0.00008 -0.00026 -0.00021
Si13 0.00065 -0.00022 0.00002
Si14 -0.00689 -0.00744 0.00942
Si15 -0.03271 0.02794 -0.00115
Si16 -0.00030 0.00068 -0.00073
Si17 -0.00170 -0.00002 0.00050
Si18 -0.04840 -0.02010 0.01832
Si19 0.00018 -0.00177 0.00004
Si20 -0.00085 0.00004 0.00037
Si21 -0.00012 0.00017 0.00103
Si22 -0.00063 -0.00095 0.00062
Si23 -0.00121 -0.00003 -0.00079
Si24 -0.00032 -0.00056 -0.00084
Ni1 0.00006 0.00005 0.00018
Ni2 0.15366 -0.00264 0.01476
Ni3 -0.00036 0.00031 -0.00108
Ni4 0.00058 0.00035 0.00078
Ni5 0.00930 0.00223 -0.00119
Ni6 0.00003 0.00011 0.00151
Ni7 -0.00068 0.00040 -0.00109
Ni8 0.00054 -0.00192 -0.00097
Ni9 0.00013 0.00527 0.01002
Ni10 -0.00196 0.00244 -0.00197
Ni11 0.00016 -0.00023 0.00110
Ni12 -0.00078 0.00029 -0.00055
Ni13 -0.00010 0.00004 0.00068
Ni14 0.00190 -0.01237 0.00113
Ni15 -0.00008 0.00061 -0.00167
Ni16 0.00004 0.00060 0.00074
Ni17 -0.04959 -0.00774 -0.01496
Ni18 -0.00127 0.00001 0.00065
Ni19 0.00025 -0.00004 0.00099
Ni20 -0.00017 -0.00078 -0.00111
Ni21 -0.00017 0.00274 -0.00140
Ni22 0.00297 0.00592 -0.02114
Ni23 0.00034 -0.00017 0.00010
Ni24 -0.00037 0.00032 -0.00068
In1 0.00144 0.00137 -0.00559
In2 -0.00050 0.00052 -0.00013
In3 0.00025 -0.00035 0.00090
In4 -0.00036 0.00029 0.00091
In5 -0.00022 0.00078 0.00204
In6 0.00057 0.00039 -0.00127
In7 -0.00009 0.00076 -0.00147
In8 0.00021 -0.00011 0.00030
In9 0.00082 0.00175 -0.00132
In10 0.00083 -0.00111 -0.00146
In11 0.00067 0.00060 0.00031
In12 -0.00055 0.00010 0.00132
In13 -0.00041 0.00027 0.00181
In14 0.00073 -0.00058 -0.00075
In15 -0.00035 -0.00028 -0.00183
In16 0.00025 0.00040 0.00030

Ni2 moved by -0.00337 0.01462 -0.00001; energy -245367.731860
Si1 0.00059 -0.00041 0.00016
Si2 0.00617 0.00830 0.01045
Si3 -0.01829 0.01109 0.00287
Si4 -0.00075 0.00050 -0.00088
Si5 -0.00083 -0.00023 -0.00094
Si6 0.00836 0.05142 0.01805
Si7 0.00242 -0.00015 -0.00007
Si8 -0.00022 0.00084 -0.00015
Si9 0.00021 -0.00010 0.00082
Si10 0.00122 0.00035 0.00021
Si11 0.00035 0.00006 0.00052
Si12 0.00000 -0.00030 -0.00023
Si13 0.00051 -0.00033 0.00002
Si14 0.00604 0.01067 -0.00593
Si15 -0.03493 0.02528 -0.00111
Si16 -0.00006 0.00050 -0.00091
Si17 -0.00064 0.00132 0.00046
Si18 0.00562 0.00430 -0.00291
Si19 -0.00069 -0.00035 0.00064
Si20 -0.00080 0.00008 0.00036
Si21 -0.00011 0.00012 0.00101
Si22 -0.00001 -0.00008 0.00060
Si23 -0.00103 -0.00008 -0.00131
Si24 -0.00029 -0.00047 -0.00088
Ni1 0.00004 -0.00024 0.00003
Ni2 0.03718 -0.14731 0.01492
Ni3 -0.00030 0.00032 -0.00139
Ni4 0.00050 0.00046 0.00090
Ni5 -0.00326 0.04962 -0.01472
Ni6 -0.00025 -0.00029 0.00151
Ni7 -0.00076 0.00029 -0.00102
Ni8 0.00062 -0.00191 -0.00072
Ni9 -0.00510 -0.00123 0.00998
Ni10 -0.00369 0.00026 -0.00196
Ni11 0.00020 -0.00014 0.00110
Ni12 -0.00056 0.00051 -0.00006
Ni13 -0.00036 -0.00004 0.00084
Ni14 0.01321 0.00197 0.00111
Ni15 -0.00008 0.00067 -0.00136
Ni16 0.00015 0.00053 0.00064
Ni17 0.00018 -0.00923 -0.00116
Ni18 -0.00082 0.00057 0.00068
Ni19 -0.00017 -0.00054 0.00098
Ni20 -0.00016 -0.00070 -0.00128
Ni21 -0.00251 -0.00027 -0.00135
Ni22 -0.00615 -0.00520 -0.02162
Ni23 0.00039 -0.00012 0.00012
Ni24 -0.00024 0.00049 -0.00111
In1 -0.00119 -0.00201 -0.00555
In2 0.00078 -0.00028 -0.00150
In3 0.00022 -0.00033 0.00082
In4 -0.00038 0.00027 0.00095
In5 -0.00017 0.00073 0.00202
In6 0.00064 0.00040 -0.00112
In7 0.00006 0.00093 -0.00148
In8 0.00017 -0.00015 0.00034
In9 -0.00125 -0.00089 -0.00128
In10 -0.00022 -0.00002 -0.00014
In11 0.00070 0.00060 0.00020
In12 -0.00049 0.00011 0.00129
In13 -0.00042 0.00031 0.00185
In14 0.00071 -0.00050 -0.00081
In15 -0.00033 -0.00040 -0.00183
In16 0.00026 0.00045 0.00032

Ni2 moved by 0.00337 -0.01462 0.00001; energy -245367.731867
Si1 0.00014 -0.00039 -0.00017
Si2 -0.00648 -0.00855 -0.00948
Si3 0.01996 -0.01291 -0.00162
Si4 -0.00021 0.00048 -0.00060
Si5 -0.00001 -0.00016 0.00044
Si6 -0.00739 -0.04762 -0.01637
Si7 -0.00077 -0.00133 0.00086
Si8 -0.00031 0.00090 -0.00008
Si9 0.00029 -0.00023 0.00079
Si10 0.00094 -0.00042 0.00003
Si11 -0.00013 -0.00072 0.00123
Si12 0.00006 -0.00028 -0.00029
Si13 0.00075 -0.00030 0.00019
Si14 -0.00663 -0.00987 0.00542
Si15 0.03321 -0.02498 0.00275
Si16 -0.00041 0.00036 -0.00036
Si17 -0.00125 -0.00034 -0.00027
Si18 -0.00474 -0.00401 0.00329
Si19 0.00140 0.00024 0.00065
Si20 -0.00081 0.00004 0.00046
Si21 0.00000 0.00014 0.00109
Si22 0.00050 -0.00191 -0.00028
Si23 -0.00071 0.00082 0.00036
Si24 -0.00025 -0.00063 -0.00067
Ni1 0.00046 0.00001 -0.00007
Ni2 -0.03583 0.14640 -0.01389
Ni3 -0.00040 0.00024 -0.00098
Ni4 0.00052 0.00015 0.00058
Ni5 0.00338 -0.05208 0.01435
Ni6 -0.00104 0.00098 -0.00032
Ni7 -0.00138 0.00097 0.00315
Ni8 0.00050 -0.00183 -0.00102
Ni9 0.00545 0.00128 -0.01126
Ni10 0.00287 -0.00141 -0.00014
Ni11 0.00057 -0.00072 0.00094
Ni12 -0.00083 0.00014 -0.00129
Ni13 0.00002 -0.00031 0.00045
Ni14 -0.01172 -0.00155 -0.00049
Ni15 -0.00001 0.00069 -0.00160
Ni16 0.00013 0.00071 0.00056
Ni17 0.00004 0.00962 -0.00045
Ni18 -0.00018 -0.00089 0.00113
Ni19 -0.00117 0.00119 -0.00298
Ni20 -0.00023 -0.00078 -0.00120
Ni21 0.00207 0.00099 -0.00005
Ni22 0.00492 0.00387 0.01986
Ni23 0.00028 -0.00007 0.00008
Ni24 -0.00020 0.00035 -0.00154
In1 0.00231 0.00084 0.00564
In2 -0.00055 0.00066 0.00079
In3 0.00021 -0.00034 0.00073
In4 -0.00047 0.00016 0.00086
In5 -0.00025 0.00078 0.00212
In6 0.00057 0.00042 -0.00135
In7 -0.00006 0.00072 -0.00155
In8 0.00026 -0.00020 0.00013
In9 0.00151 0.00113 0.00096
In10 0.00067 -0.00108 -0.00061
In11 0.00077 0.00055 0.00022
In12 -0.00053 0.00009 0.00115
In13 -0.00046 0.00035 0.00194
In14 0.00063 -0.00048 -0.00077
In15 -0.00028 -0.00032 -0.00182
In16 0.00028 0.00047 0.00036

Ni2 moved by -0.00113 -0.00077 0.01494; energy -245367.731892
Si1 0.00047 -0.00051 -0.00106
Si2 0.01000 0.01145 0.01209
Si3 -0.00623 0.00517 0.00251
Si4 -0.00081 0.00037 -0.00139
Si5 -0.00097 0.00028 -0.00418
Si6 -0.00068 0.01626 0.00801
Si7 -0.00003 -0.00079 0.00183
Si8 -0.00016 0.00083 -0.00029
Si9 0.00016 -0.00017 0.00063
Si10 -0.00001 0.00071 0.00113
Si11 -0.00025 -0.00157 0.00154
Si12 0.00002 -0.00026 0.00000
Si13 0.00067 -0.00034 -0.00042
Si14 -0.01072 -0.01418 0.01280
Si15 0.00464 -0.00379 0.00713
Si16 -0.00021 0.00079 -0.00123
Si17 -0.00033 -0.00018 0.00201
Si18 -0.02320 -0.00632 0.01107
Si19 0.00044 0.00055 0.00204
Si20 -0.00089 0.00009 0.00064
Si21 -0.00011 0.00024 0.00087
Si22 0.00085 -0.00147 0.00171
Si23 0.00030 0.00099 0.00034
Si24 -0.00014 -0.00067 -0.00048
Ni1 0.00014 -0.00019 0.00209
Ni2 -0.00156 0.01897 -0.14877
Ni3 -0.00046 0.00021 -0.00100
Ni4 0.00066 0.00054 0.00099
Ni5 0.00337 -0.01764 -0.00285
Ni6 -0.00122 0.00090 -0.00402
Ni7 0.00097 -0.00092 -0.00251
Ni8 0.00055 -0.00196 -0.00111
Ni9 -0.00694 0.00630 0.01901
Ni10 -0.00198 0.00077 -0.00160
Ni11 -0.00052 0.00022 0.00177
Ni12 -0.00057 0.00018 0.00015
Ni13 -0.00010 -0.00006 0.00277
Ni14 -0.00051 -0.00039 -0.00218
Ni15 0.00005 0.00081 -0.00141
Ni16 -0.00003 0.00038 0.00093
Ni17 0.01114 0.00126 -0.00494
Ni18 -0.00075 -0.00001 0.00428
Ni19 -0.00258 0.00194 -0.00716
Ni20 -0.00020 -0.00068 -0.00140
Ni21 0.00152 -0.00058 -0.00141
Ni22 0.01790 -0.01464 0.04604
Ni23 0.00027 0.00002 0.00016
Ni24 -0.00007 0.00032 -0.00037
In1 0.00595 -0.00464 0.04167
In2 0.00176 0.00059 0.00114
In3 0.00024 -0.00043 0.00066
In4 -0.00032 0.00029 0.00105
In5 -0.00022 0.00070 0.00204
In6 0.00057 0.00025 -0.00130
In7 0.00011 0.00069 -0.00166
In8 0.00028 -0.00022 0.00011
In9 -0.00073 0.00113 -0.00086
In10 0.00031 -0.00245 0.00099
In11 0.00063 0.00050 0.00042
In12 -0.00053 0.00015 0.00134
In13 -0.00037 0.00034 0.00193
In14 0.00076 -0.00042 -0.00090
In15 -0.00055 -0.00017 -0.00179
In16 0.00023 0.00044 0.00041

Ni2 moved by 0.00113 0.00077 -0.01494; energy -245367.731844
Si1 0.00023 -0.00028 0.00105
Si2 -0.01034 -0.01178 -0.01094
Si3 0.00605 -0.00565 -0.00108
Si4 -0.00013 0.00063 -0.00008
Si5 0.00018 -0.00072 0.00364
Si6 0.00089 -0.01513 -0.00773
Si7 0.00170 -0.00072 -0.00104
Si8 -0.00037 0.00091 0.00005
Si9 0.00034 -0.00016 0.00098
Si10 0.00217 -0.00077 -0.00101
Si11 0.00046 0.00092 0.00020
Si12 0.00004 -0.00032 -0.00054
Si13 0.00061 -0.00031 0.00060
Si14 0.01082 0.01565 -0.01380
Si15 -0.00376 0.00233 -0.00501
Si16 -0.00026 0.00004 -0.00001
Si17 -0.00160 0.00117 -0.00184
Si18 0.02329 0.00624 -0.01052
Si19 0.00031 -0.00062 -0.00087
Si20 -0.00073 0.00002 0.00019
Si21 0.00000 0.00002 0.00124
Si22 -0.00034 -0.00054 -0.00139
Si23 -0.00203 -0.00025 -0.00129
Si24 -0.00040 -0.00043 -0.00108
Ni1 0.00035 -0.00004 -0.00207
Ni2 0.00283 -0.01913 0.15244
Ni3 -0.00022 0.00034 -0.00135
Ni4 0.00036 0.00006 0.00050
Ni5 -0.00300 0.01733 0.00119
Ni6 -0.00006 -0.00022 0.00515
Ni7 -0.00320 0.00224 0.00480
Ni8 0.00057 -0.00179 -0.00062
Ni9 0.00794 -0.00694 -0.02144
Ni10 0.00116 -0.00194 -0.00052
Ni11 0.00129 -0.00107 0.00027
Ni12 -0.00083 0.00050 -0.00148
Ni13 -0.00025 -0.00029 -0.00141
Ni14 0.00187 0.00079 0.00276
Ni15 -0.00013 0.00055 -0.00155
Ni16 0.00031 0.00086 0.00030
Ni17 -0.01065 -0.00092 0.00325
Ni18 -0.00026 -0.00028 -0.00251
Ni19 0.00128 -0.00134 0.00523
Ni20 -0.00019 -0.00080 -0.00107
Ni21 -0.00193 0.00129 0.00002
Ni22 -0.02033 0.01438 -0.05031
Ni23 0.00039 -0.00020 0.00005
Ni24 -0.00040 0.00054 -0.00228
In1 -0.00433 0.00303 -0.03840
In2 -0.00158 -0.00016 -0.00179
In3 0.00019 -0.00024 0.00089
In4 -0.00053 0.00014 0.00075
In5 -0.00020 0.00082 0.00209
In6 0.00065 0.00057 -0.00116
In7 -0.00012 0.00096 -0.00140
In8 0.00015 -0.00012 0.00037
In9 0.00103 -0.00087 0.00057
In10 0.00007 0.00136 -0.00169
In11 0.00084 0.00065 -0.00001
In12 -0.00049 0.00005 0.00109
In13 -0.00052 0.00032 0.00184
In14 0.00058 -0.00057 -0.00068
In15 -0.00005 -0.00056 -0.00185
In16 0.00030 0.00048 0.00028

Ni3 moved by 0.01500 -0.00001 0.00006; energy -245367.731212
Si1 0.05624 0.02143 -0.01739
Si2 0.00005 0.00019 0.00084
Si3 -0.00005 -0.00038 0.00064
Si4 0.00559 -0.00254 0.01252
Si5 -0.00026 -0.00176 -0.00132
Si6 0.00020 0.00038 0.00018
Si7 0.00080 -0.00070 0.00039
Si8 0.00041 0.00464 0.00356
Si9 0.00775 -0.00379 0.01478
Si10 0.00106 0.00000 0.00001
Si11 -0.00005 -0.00043 0.00080
Si12 0.00006 -0.00178 -0.00136
Si13 0.00115 0.00459 0.00290
Si14 -0.00034 0.00027 -0.00012
Si15 0.00020 -0.00062 0.00091
Si16 0.00136 -0.00084 0.00011
Si17 -0.00078 -0.00007 0.00010
Si18 0.00062 0.00022 0.00003
Si19 0.00031 0.00000 0.00060
Si20 0.04451 0.01902 -0.01240
Si21 0.00121 -0.00142 0.00231
Si22 0.00028 -0.00101 0.00000
Si23 -0.00078 0.00040 -0.00059
Si24 0.00078 -0.00103 0.00091
Ni1 -0.00043 -0.00511 -0.00704
Ni2 0.00046 -0.00015 0.00091
Ni3 -0.23477 0.07243 0.01748
Ni4 0.05666 -0.05244 -0.00118
Ni5 0.00012 -0.00004 -0.00051
Ni6 -0.00013 0.00063 -0.00087
Ni7 -0.00110 0.00064 0.00105
Ni8 0.00062 -0.00955 -0.01446
Ni9 0.00015 -0.00011 -0.00058
Ni10 -0.00049 -0.00052 -0.00093
Ni11 0.00037 -0.00044 0.00094
Ni12 -0.00065 0.00038 -0.00041
Ni13 0.00021 -0.00288 0.00329
Ni14 0.00076 0.00019 0.00035
Ni15 0.00219 0.01597 -0.00228
Ni16 0.05377 -0.05550 -0.00376
Ni17 0.00031 0.00029 -0.00082
Ni18 -0.00007 0.00069 0.00392
Ni19 -0.00071 0.00036 -0.00059
Ni20 0.00005 -0.00235 0.00042
Ni21 -0.00016 0.00029 -0.00075
Ni22 -0.00063 -0.00056 -0.00076
Ni23 0.00110 0.00087 -0.00143
Ni24 -0.00023 0.00044 -0.00134
In1 0.00052 -0.00040 0.00017
In2 0.00039 0.00003 -0.00096
In3 0.00034 -0.00026 0.00093
In4 -0.00035 0.00019 0.00091
In5 -0.00013 0.00060 0.00141
In6 0.00061 0.00051 -0.00122
In7 -0.00005 0.00080 -0.00169
In8 0.00024 -0.00024 0.00067
In9 0.00000 0.00015 0.00010
In10 0.00036 -0.00048 -0.00036
In11 0.00069 0.00057 0.00015
In12 -0.00053 -0.00006 0.00107
In13 -0.00068 0.00074 0.00200
In14 0.00055 -0.00055 -0.00076
In15 -0.00019 -0.00040 -0.00178
In16 0.00050 0.00052 0.00026

Ni3 moved by -0.01500 0.00001 -0.00006; energy -245367.731261
Si1 -0.05175 -0.02055 0.01576
Si2 0.00003 0.00017 0.00070
Si3 0.00012 -0.00028 0.00068
Si4 -0.00657 0.00348 -0.01434
Si5 -0.00059 0.00140 0.00077
Si6 0.00003 0.00050 0.00010
Si7 0.00086 -0.00076 0.00051
Si8 -0.00094 -0.00295 -0.00367
Si9 -0.00724 0.00347 -0.01282
Si10 0.00111 -0.00008 0.00021
Si11 0.00027 -0.00022 0.00094
Si12 0.00000 0.00117 0.00087
Si13 0.00009 -0.00514 -0.00277
Si14 -0.00042 0.00034 -0.00019
Si15 0.00034 -0.00059 0.00104
Si16 -0.00182 0.00171 -0.00139
Si17 -0.00112 0.00103 -0.00006
Si18 0.00027 -0.00001 0.00032
Si19 0.00039 -0.00010 0.00068
Si20 -0.04948 -0.02055 0.01451
Si21 -0.00131 0.00167 -0.00022
Si22 0.00022 -0.00098 0.00030
Si23 -0.00096 0.00034 -0.00038
Si24 -0.00131 -0.00005 -0.00237
Ni1 0.00086 0.00480 0.00690
Ni2 0.00042 -0.00026 0.00114
Ni3 0.23402 -0.07211 -0.01950
Ni4 -0.05790 0.05563 0.00254
Ni5 0.00021 -0.00010 -0.00105
Ni6 -0.00117 0.00007 0.00211
Ni7 -0.00104 0.00061 0.00107
Ni8 0.00055 0.00594 0.01289
Ni9 0.00012 0.00011 -0.00048
Ni10 -0.00036 -0.00064 -0.00109
Ni11 0.00040 -0.00043 0.00109
Ni12 -0.00073 0.00027 -0.00093
Ni13 -0.00043 0.00245 -0.00195
Ni14 0.00059 0.00020 0.00021
Ni15 -0.00235 -0.01467 -0.00067
Ni16 -0.05149 0.05430 0.00497
Ni17 0.00028 0.00009 -0.00076
Ni18 -0.00092 -0.00099 -0.00209
Ni19 -0.00062 0.00027 -0.00136
Ni20 -0.00052 0.00097 -0.00298
Ni21 -0.00032 0.00048 -0.00057
Ni22 -0.00063 -0.00054 -0.00107
Ni23 -0.00044 -0.00103 0.00157
Ni24 -0.00020 0.00039 -0.00129
In1 0.00061 -0.00087 0.00007
In2 -0.00017 0.00033 0.00021
In3 0.00008 -0.00041 0.00063
In4 -0.00050 0.00024 0.00090
In5 -0.00030 0.00092 0.00275
In6 0.00060 0.00032 -0.00124
In7 0.00003 0.00084 -0.00134
In8 0.00017 -0.00011 -0.00020
In9 0.00030 0.00012 -0.00041
In10 0.00010 -0.00061 -0.00043
In11 0.00079 0.00057 0.00026
In12 -0.00048 0.00026 0.00136
In13 -0.00021 -0.00008 0.00180
In14 0.00078 -0.00044 -0.00082
In15 -0.00040 -0.00033 -0.00186
In16 0.00004 0.00041 0.00042

Ni3 moved by -0.00337 0.01462 -0.00001; energy -245367.731370
Si1 0.00723 0.00083 -0.00392
Si2 0.00009 0.00019 0.00068
Si3 0.00005 -0.00036 0.00071
Si4 -0.00488 0.00579 -0.01415
Si5 -0.00085 -0.00006 -0.00078
Si6 0.00009 0.00052 0.00009
Si7 0.00087 -0.00070 0.00052
Si8 0.00429 0.05248 0.01356
Si9 -0.00581 0.00669 -0.01583
Si10 0.00113 -0.00007 0.00025
Si11 0.00021 -0.00023 0.00099
Si12 -0.00069 0.00058 -0.00076
Si13 0.00635 0.04313 0.01120
Si14 -0.00038 0.00032 -0.00023
Si15 0.00023 -0.00067 0.00097
Si16 -0.00190 0.00185 -0.00156
Si17 -0.00238 0.00038 0.00117
Si18 0.00047 0.00024 0.00029
Si19 0.00038 -0.00005 0.00070
Si20 0.00682 0.00199 -0.00316
Si21 -0.00136 0.00151 -0.00024
Si22 0.00019 -0.00099 0.00028
Si23 -0.00094 0.00036 -0.00049
Si24 -0.00091 -0.00105 0.00059
Ni1 -0.00472 -0.00114 0.00817
Ni2 0.00040 -0.00018 0.00099
Ni3 0.12276 -0.19384 -0.00799
Ni4 -0.06621 0.03541 0.00186
Ni5 0.00018 -0.00013 -0.00106
Ni6 0.00008 0.00096 -0.00265
Ni7 -0.00105 0.00060 0.00095
Ni8 -0.00776 -0.00231 0.01346
Ni9 0.00004 0.00007 -0.00046
Ni10 -0.00037 -0.00062 -0.00109
Ni11 0.00038 -0.00040 0.00091
Ni12 -0.00073 0.00026 -0.00086
Ni13 -0.00242 -0.00059 -0.00121
Ni14 0.00069 0.00019 0.00037
Ni15 0.01520 0.00680 -0.00088
Ni16 -0.06395 0.03861 0.00499
Ni17 0.00041 0.00027 -0.00073
Ni18 -0.00035 0.00040 0.00247
Ni19 -0.00064 0.00029 -0.00128
Ni20 -0.00231 -0.00032 -0.00296
Ni21 -0.00035 0.00046 -0.00054
Ni22 -0.00057 -0.00060 -0.00100
Ni23 0.00157 0.00083 -0.00300
Ni24 -0.00022 0.00045 -0.00130
In1 0.00059 -0.00082 -0.00017
In2 -0.00018 0.00039 0.00006
In3 0.00020 -0.00043 0.00052
In4 -0.00053 0.00030 0.00088
In5 -0.00050 0.00081 0.00282
In6 0.00058 0.00044 -0.00124
In7 0.00003 0.00088 -0.00130
In8 0.00020 -0.00005 0.00002
In9 0.00035 0.00021 -0.00031
In10 0.00022 -0.00049 -0.00053
In11 0.00074 0.00046 0.00026
In12 -0.00052 0.00020 0.00143
In13 -0.00026 0.00037 0.00189
In14 0.00079 -0.00053 -0.00075
In15 -0.00035 -0.00039 -0.00176
In16 0.00031 0.00051 0.00017

Ni3 moved by 0.00337 -0.01462 0.00001; energy -245367.731368
Si1 -0.00663 -0.00172 0.00388
Si2 -0.00001 0.00017 0.00086
Si3 0.00003 -0.00030 0.00061
Si4 0.00393 -0.00485 0.01237
Si5 0.00002 -0.00033 0.00018
Si6 0.00014 0.00037 0.00020
Si7 0.00079 -0.00076 0.00037
Si8 -0.00429 -0.04687 -0.01246
Si9 0.00633 -0.00693 0.01779
Si10 0.00104 -0.00001 -0.00003
Si11 0.00001 -0.00041 0.00074
Si12 0.00077 -0.00118 0.00034
Si13 -0.00581 -0.04716 -0.01215
Si14 -0.00037 0.00029 -0.00007
Si15 0.00031 -0.00054 0.00098
Si16 0.00144 -0.00096 0.00030
Si17 0.00044 0.00059 -0.00103
Si18 0.00041 -0.00003 0.00006
Si19 0.00032 -0.00005 0.00058
Si20 -0.00833 -0.00181 0.00401
Si21 0.00124 -0.00128 0.00232
Si22 0.00030 -0.00100 0.00002
Si23 -0.00080 0.00037 -0.00047
Si24 0.00039 -0.00004 -0.00214
Ni1 0.00532 0.00094 -0.00843
Ni2 0.00048 -0.00022 0.00106
Ni3 -0.12337 0.19413 0.00552
Ni4 0.06451 -0.03348 -0.00050
Ni5 0.00014 -0.00001 -0.00050
Ni6 -0.00138 -0.00027 0.00383
Ni7 -0.00109 0.00065 0.00117
Ni8 0.00875 -0.00153 -0.01497
Ni9 0.00023 -0.00007 -0.00060
Ni10 -0.00048 -0.00054 -0.00092
Ni11 0.00039 -0.00048 0.00112
Ni12 -0.00064 0.00039 -0.00048
Ni13 0.00218 0.00017 0.00255
Ni14 0.00066 0.00020 0.00019
Ni15 -0.01535 -0.00551 -0.00211
Ni16 0.06708 -0.03883 -0.00378
Ni17 0.00020 0.00012 -0.00085
Ni18 -0.00062 -0.00072 -0.00059
Ni19 -0.00070 0.00034 -0.00067
Ni20 0.00187 -0.00103 0.00043
Ni21 -0.00013 0.00031 -0.00078
Ni22 -0.00068 -0.00050 -0.00083
Ni23 -0.00089 -0.00103 0.00320
Ni24 -0.00021 0.00039 -0.00133
In1 0.00054 -0.00044 0.00043
In2 0.00040 -0.00004 -0.00079
In3 0.00023 -0.00024 0.00104
In4 -0.00032 0.00013 0.00093
In5 0.00009 0.00072 0.00134
In6 0.00063 0.00038 -0.00121
In7 -0.00004 0.00077 -0.00172
In8 0.00021 -0.00030 0.00045
In9 -0.00005 0.00005 -0.00002
In10 0.00024 -0.00059 -0.00026
In11 0.00072 0.00068 0.00015
In12 -0.00049 0.00000 0.00101
In13 -0.00063 0.00028 0.00189
In14 0.00054 -0.00045 -0.00083
In15 -0.00024 -0.00034 -0.00188
In16 0.00022 0.00042 0.00052

Ni3 moved by -0.00113 -0.00077 0.01494; energy -245367.731930
Si1 -0.02519 -0.01198 0.00934
Si2 0.00019 0.00010 0.00038
Si3 0.00000 -0.00030 0.00054
Si4 0.01494 -0.01158 0.03938
Si5 -0.00057 0.00131 -0.00131
Si6 0.00021 0.00035 0.00008
Si7 0.00084 -0.00075 0.00050
Si8 0.00234 0.01117 0.00603
Si9 0.01756 -0.01370 0.04286
Si10 0.00118 0.00001 0.00019
Si11 0.00024 -0.00022 0.00106
Si12 -0.00028 0.00082 -0.00010
Si13 0.00384 0.01157 0.00484
Si14 -0.00032 0.00026 -0.00040
Si15 0.00023 -0.00058 0.00086
Si16 -0.00115 0.00071 -0.00002
Si17 -0.00238 0.00064 -0.00096
Si18 0.00040 0.00006 0.00024
Si19 0.00029 0.00003 0.00069
Si20 -0.02208 -0.01018 0.00815
Si21 0.00022 0.00131 0.00118
Si22 0.00016 -0.00110 0.00023
Si23 -0.00098 0.00040 -0.00051
Si24 -0.00028 -0.00201 -0.00110
Ni1 -0.00866 0.00865 0.01938
Ni2 0.00034 -0.00044 0.00118
Ni3 0.03257 0.00151 -0.13645
Ni4 0.00489 -0.00068 -0.01473
Ni5 0.00025 -0.00011 -0.00084
Ni6 -0.00191 -0.00119 0.00484
Ni7 -0.00104 0.00059 0.00096
Ni8 -0.01691 0.01245 0.03091
Ni9 0.00008 0.00006 -0.00046
Ni10 -0.00039 -0.00061 -0.00097
Ni11 0.00047 -0.00041 0.00134
Ni12 -0.00067 0.00027 -0.00083
Ni13 0.00087 -0.00052 0.00025
Ni14 0.00084 0.00030 0.00038
Ni15 -0.00173 -0.00012 -0.00621
Ni16 -0.00041 0.00302 -0.01397
Ni17 0.00008 0.00034 -0.00037
Ni18 0.00053 0.00086 0.00386
Ni19 -0.00055 0.00024 -0.00127
Ni20 0.00095 -0.00005 -0.00176
Ni21 -0.00029 0.00046 -0.00057
Ni22 -0.00064 -0.00062 -0.00088
Ni23 -0.00067 -0.00098 0.00452
Ni24 -0.00024 0.00035 -0.00137
In1 0.00070 -0.00104 0.00027
In2 0.00039 -0.00008 -0.00123
In3 0.00016 -0.00056 0.00084
In4 -0.00050 0.00019 0.00077
In5 -0.00037 0.00060 0.00113
In6 0.00049 0.00031 -0.00150
In7 0.00004 0.00086 -0.00143
In8 0.00072 0.00001 0.00035
In9 0.00059 0.00002 -0.00017
In10 0.00011 -0.00040 0.00064
In11 0.00094 0.00073 0.00025
In12 -0.00059 0.00010 0.00130
In13 -0.00051 0.00004 0.00199
In14 0.00066 -0.00051 -0.00094
In15 -0.00032 -0.00036 -0.00185
In16 0.00033 0.00041 0.00052

Ni3 moved by 0.00113 0.00077 -0.01494; energy -245367.732008
Si1 0.02659 0.01137 -0.00938
Si2 -0.00011 0.00026 0.00117
Si3 0.00007 -0.00035 0.00077
Si4 -0.01735 0.01359 -0.04362
Si5 -0.00027 -0.00168 0.00069
Si6 0.00002 0.00054 0.00021
Si7 0.00081 -0.00071 0.00039
Si8 -0.00291 -0.00946 -0.00630
Si9 -0.01556 0.01229 -0.03847
Si10 0.00100 -0.00009 0.00004
Si11 -0.00002 -0.00043 0.00068
Si12 0.00033 -0.00144 -0.00031
Si13 -0.00255 -0.01220 -0.00458
Si14 -0.00043 0.00035 0.00009
Si15 0.00030 -0.00062 0.00109
Si16 0.00067 0.00019 -0.00132
Si17 0.00050 0.00032 0.00105
Si18 0.00049 0.00015 0.00009
Si19 0.00040 -0.00013 0.00059
Si20 0.01995 0.01012 -0.00741
Si21 -0.00029 -0.00110 0.00094
Si22 0.00034 -0.00089 0.00007
Si23 -0.00076 0.00035 -0.00046
Si24 -0.00021 0.00089 -0.00034
Ni1 0.00994 -0.00959 -0.02073
Ni2 0.00054 0.00004 0.00084
Ni3 -0.03315 -0.00119 0.13352
Ni4 -0.00325 0.00087 0.01630
Ni5 0.00008 -0.00002 -0.00069
Ni6 0.00062 0.00188 -0.00364
Ni7 -0.00110 0.00065 0.00115
Ni8 0.01691 -0.01523 -0.03091
Ni9 0.00018 -0.00007 -0.00060
Ni10 -0.00045 -0.00055 -0.00104
Ni11 0.00031 -0.00047 0.00068
Ni12 -0.00070 0.00037 -0.00053
Ni13 -0.00115 0.00011 0.00109
Ni14 0.00052 0.00008 0.00016
Ni15 0.00160 0.00145 0.00323
Ni16 0.00007 -0.00130 0.01526
Ni17 0.00052 0.00004 -0.00119
Ni18 -0.00149 -0.00117 -0.00201
Ni19 -0.00078 0.00040 -0.00068
Ni20 -0.00138 -0.00135 -0.00075
Ni21 -0.00019 0.00031 -0.00075
Ni22 -0.00061 -0.00049 -0.00095
Ni23 0.00131 0.00085 -0.00434
Ni24 -0.00019 0.00048 -0.00127
In1 0.00043 -0.00022 -0.00001
In2 -0.00016 0.00042 0.00051
In3 0.00026 -0.00011 0.00072
In4 -0.00035 0.00023 0.00104
In5 -0.00007 0.00094 0.00304
In6 0.00072 0.00051 -0.00096
In7 -0.00005 0.00079 -0.00159
In8 -0.00031 -0.00035 0.00013
In9 -0.00030 0.00024 -0.00014
In10 0.00034 -0.00068 -0.00141
In11 0.00053 0.00042 0.00016
In12 -0.00043 0.00010 0.00113
In13 -0.00038 0.00061 0.00179
In14 0.00067 -0.00048 -0.00064
In15 -0.00028 -0.00037 -0.00179
In16 0.00020 0.00053 0.00017

Ni4 moved by 0.01500 -0.00001 0.00006; energy -245367.731418
Si1 0.03807 0.01033 0.00989
Si2 -0.00003 0.00024 0.00081
Si3 0.00019 -0.00030 0.00061
Si4 0.00956 -0.00203 -0.01072
Si5 0.00083 0.00009 -0.00271
Si6 0.00034 0.00059 0.00012
Si7 0.00086 -0.00077 0.00043
Si8 0.03960 0.01577 0.01084
Si9 0.00155 -0.00088 -0.00040
Si10 0.00102 -0.00003 0.00016
Si11 0.00009 -0.00035 0.00077
Si12 0.00010 -0.00052 0.00122
Si13 0.00246 0.00365 -0.00178
Si14 -0.00038 0.00035 -0.00004
Si15 0.00027 -0.00069 0.00094
Si16 0.00051 -0.00056 -0.00169
Si17 -0.00064 0.00019 0.00156
Si18 0.00018 0.00014 0.00016
Si19 0.00042 -0.00012 0.00063
Si20 0.00036 0.00295 -0.00156
Si21 0.00635 -0.00056 -0.00423
Si22 0.00027 -0.00091 0.00018
Si23 -0.00081 0.00036 -0.00048
Si24 0.00048 -0.00058 -0.00365
Ni1 0.00155 -0.00317 -0.00160
Ni2 0.00038 -0.00022 0.00118
Ni3 0.05806 -0.05488 0.00441
Ni4 -0.21220 0.08959 -0.03904
Ni5 0.00029 -0.00026 -0.00057
Ni6 0.00044 0.00008 -0.00099
Ni7 -0.00106 0.00067 0.00106
Ni8 0.00002 -0.00805 0.01799
Ni9 0.00010 0.00001 -0.00051
Ni10 -0.00041 -0.00060 -0.00116
Ni11 0.00035 -0.00055 0.00104
Ni12 -0.00068 0.00035 -0.00086
Ni13 -0.00338 -0.00759 0.02006
Ni14 0.00078 0.00026 0.00006
Ni15 0.05110 -0.05312 -0.00036
Ni16 0.00238 0.01544 0.00028
Ni17 0.00033 0.00035 -0.00073
Ni18 -0.00078 -0.00140 0.00219
Ni19 -0.00071 0.00035 -0.00100
Ni20 0.00067 -0.00399 -0.00275
Ni21 -0.00028 0.00043 -0.00065
Ni22 -0.00054 -0.00057 -0.00095
Ni23 0.00038 -0.00145 0.00127
Ni24 -0.00019 0.00044 -0.00131
In1 0.00071 -0.00048 0.00024
In2 0.00017 -0.00011 -0.00024
In3 0.00034 -0.00036 0.00067
In4 -0.00027 0.00023 0.00073
In5 -0.00027 0.00075 0.00209
In6 0.00052 0.00034 -0.00112
In7 -0.00001 0.00076 -0.00143
In8 0.00006 0.00016 0.00022
In9 0.00031 0.00025 -0.00030
In10 -0.00023 -0.00064 -0.00074
In11 0.00056 0.00050 0.00029
In12 -0.00065 0.00021 0.00134
In13 -0.00036 0.00013 0.00219
In14 0.00063 -0.00039 -0.00073
In15 -0.00030 -0.00040 -0.00181
In16 0.00053 0.00060 0.00048

Ni4 moved by -0.01500 0.00001 -0.00006; energy -245367.731383
Si1 -0.04063 -0.01234 -0.01114
Si2 0.00011 0.00013 0.00073
Si3 -0.00012 -0.00036 0.00071
Si4 -0.01035 0.00294 0.00876
Si5 -0.00170 -0.00050 0.00225
Si6 -0.00010 0.00031 0.00018
Si7 0.00080 -0.00069 0.00046
Si8 -0.03704 -0.01260 -0.00990
Si9 -0.00103 0.00054 0.00197
Si10 0.00115 -0.00005 0.00006
Si11 0.00012 -0.00030 0.00096
Si12 -0.00006 -0.00008 -0.00182
Si13 -0.00115 -0.00425 0.00191
Si14 -0.00038 0.00025 -0.00027
Si15 0.00026 -0.00052 0.00101
Si16 -0.00096 0.00143 0.00046
Si17 -0.00125 0.00081 -0.00131
Si18 0.00069 0.00007 0.00020
Si19 0.00028 0.00003 0.00065
Si20 -0.00205 -0.00291 0.00245
Si21 -0.00659 0.00091 0.00660
Si22 0.00023 -0.00108 0.00013
Si23 -0.00092 0.00038 -0.00048
Si24 -0.00099 -0.00055 0.00205
Ni1 -0.00111 0.00297 0.00152
Ni2 0.00050 -0.00018 0.00088
Ni3 -0.05644 0.05287 -0.00673
Ni4 0.21304 -0.08906 0.04067
Ni5 0.00003 0.00012 -0.00102
Ni6 -0.00168 0.00062 0.00209
Ni7 -0.00108 0.00057 0.00106
Ni8 0.00094 0.00419 -0.01960
Ni9 0.00018 -0.00002 -0.00055
Ni10 -0.00044 -0.00056 -0.00086
Ni11 0.00043 -0.00032 0.00099
Ni12 -0.00069 0.00029 -0.00049
Ni13 0.00321 0.00732 -0.01886
Ni14 0.00057 0.00013 0.00049
Ni15 -0.05323 0.05696 -0.00250
Ni16 -0.00210 -0.01412 0.00093
Ni17 0.00028 0.00004 -0.00084
Ni18 -0.00022 0.00106 -0.00038
Ni19 -0.00063 0.00028 -0.00095
Ni20 -0.00099 0.00247 0.00029
Ni21 -0.00020 0.00034 -0.00066
Ni22 -0.00072 -0.00053 -0.00088
Ni23 0.00030 0.00128 -0.00106
Ni24 -0.00024 0.00039 -0.00133
In1 0.00044 -0.00079 0.00000
In2 0.00000 0.00047 -0.00050
In3 0.00008 -0.00031 0.00089
In4 -0.00057 0.00019 0.00107
In5 -0.00014 0.00077 0.00208
In6 0.00070 0.00048 -0.00134
In7 0.00000 0.00089 -0.00159
In8 0.00036 -0.00050 0.00026
In9 0.00000 0.00001 -0.00004
In10 0.00068 -0.00044 -0.00008
In11 0.00091 0.00064 0.00012
In12 -0.00037 -0.00001 0.00110
In13 -0.00052 0.00053 0.00161
In14 0.00070 -0.00059 -0.00085
In15 -0.00031 -0.00033 -0.00182
In16 0.00000 0.00032 0.00023

Ni4 moved by -0.00337 0.01462 -0.00001; energy -245367.731510
Si1 0.00312 0.00128 0.00188
Si2 0.00012 0.00013 0.00076
Si3 -0.00005 -0.00040 0.00071
Si4 -0.00458 0.00997 0.00784
Si5 -0.00082 0.00024 -0.00182
Si6 0.00022 0.00076 0.00020
Si7 0.00075 -0.00068 0.00047
Si8 0.00430 0.00292 0.00313
Si9 -0.00105 0.00086 0.00246
Si10 0.00112 -0.00007 0.00008
Si11 0.00008 -0.00025 0.00088
Si12 0.00059 0.00088 0.00179
Si13 0.00297 0.03587 -0.00707
Si14 -0.00033 0.00032 -0.00020
Si15 0.00025 -0.00045 0.00100
Si16 -0.00138 0.00097 0.00066
Si17 -0.00097 0.00180 0.00224
Si18 0.00049 -0.00011 0.00014
Si19 0.00028 -0.00004 0.00065
Si20 0.00080 0.03276 -0.00750
Si21 -0.00204 0.00721 0.00475
Si22 0.00029 -0.00098 0.00015
Si23 -0.00084 0.00029 -0.00038
Si24 -0.00100 -0.00018 -0.00215
Ni1 -0.00242 0.00070 0.00139
Ni2 0.00042 -0.00005 0.00123
Ni3 -0.06446 0.03401 -0.00601
Ni4 0.13516 -0.17017 0.03411
Ni5 -0.00004 -0.00001 -0.00093
Ni6 -0.00160 -0.00015 -0.00050
Ni7 -0.00105 0.00063 0.00106
Ni8 -0.00547 -0.00521 -0.01775
Ni9 0.00017 0.00001 -0.00055
Ni10 -0.00046 -0.00050 -0.00098
Ni11 0.00039 -0.00041 0.00101
Ni12 -0.00065 0.00034 -0.00050
Ni13 -0.00645 -0.00373 -0.02123
Ni14 0.00072 0.00012 0.00013
Ni15 -0.06682 0.04056 -0.00267
Ni16 0.01404 0.00627 0.00068
Ni17 0.00047 0.00024 -0.00080
Ni18 -0.00113 0.00147 0.00256
Ni19 -0.00062 0.00031 -0.00105
Ni20 -0.00311 -0.00032 -0.00013
Ni21 -0.00023 0.00033 -0.00069
Ni22 -0.00062 -0.00056 -0.00082
Ni23 -0.00012 0.00133 0.00186
Ni24 -0.00022 0.00036 -0.00130
In1 0.00065 -0.00040 0.00024
In2 -0.00012 0.00009 -0.00054
In3 0.00008 -0.00031 0.00078
In4 -0.00046 0.00019 0.00112
In5 -0.00030 0.00053 0.00195
In6 0.00063 0.00040 -0.00131
In7 -0.00002 0.00084 -0.00164
In8 0.00033 0.00011 0.00021
In9 0.00026 0.00025 -0.00020
In10 0.00026 -0.00097 0.00003
In11 0.00081 0.00071 0.00017
In12 -0.00037 -0.00001 0.00108
In13 -0.00051 0.00038 0.00193
In14 0.00061 -0.00059 -0.00088
In15 -0.00029 -0.00034 -0.00191
In16 0.00021 0.00043 0.00017

Ni4 moved by 0.00337 -0.01462 0.00001; energy -245367.731537
Si1 -0.00236 -0.00214 -0.00191
Si2 -0.00004 0.00024 0.00077
Si3 0.00012 -0.00026 0.00061
Si4 0.00375 -0.00912 -0.00974
Si5 -0.00007 -0.00064 0.00138
Si6 0.00001 0.00012 0.00010
Si7 0.00091 -0.00079 0.00042
Si8 -0.00488 -0.00121 -0.00331
Si9 0.00157 -0.00118 -0.00089
Si10 0.00105 0.00000 0.00014
Si11 0.00013 -0.00040 0.00086
Si12 -0.00053 -0.00147 -0.00235
Si13 -0.00121 -0.03341 0.00637
Si14 -0.00042 0.00029 -0.00011
Si15 0.00029 -0.00076 0.00095
Si16 0.00092 -0.00010 -0.00187
Si17 -0.00092 -0.00080 -0.00201
Si18 0.00039 0.00033 0.00023
Si19 0.00042 -0.00006 0.00063
Si20 -0.00277 -0.03585 0.00946
Si21 0.00185 -0.00675 -0.00241
Si22 0.00021 -0.00101 0.00015
Si23 -0.00089 0.00045 -0.00058
Si24 0.00048 -0.00096 0.00053
Ni1 0.00286 -0.00085 -0.00147
Ni2 0.00047 -0.00035 0.00082
Ni3 0.06653 -0.03481 0.00368
Ni4 -0.13420 0.17078 -0.03272
Ni5 0.00037 -0.00012 -0.00065
Ni6 0.00032 0.00085 0.00166
Ni7 -0.00108 0.00062 0.00106
Ni8 0.00657 0.00162 0.01605
Ni9 0.00010 -0.00002 -0.00051
Ni10 -0.00038 -0.00066 -0.00103
Ni11 0.00039 -0.00046 0.00102
Ni12 -0.00072 0.00030 -0.00084
Ni13 0.00605 0.00310 0.02236
Ni14 0.00063 0.00026 0.00044
Ni15 0.06384 -0.03770 -0.00019
Ni16 -0.01371 -0.00498 0.00050
Ni17 0.00013 0.00014 -0.00078
Ni18 0.00016 -0.00183 -0.00081
Ni19 -0.00072 0.00032 -0.00090
Ni20 0.00277 -0.00121 -0.00233
Ni21 -0.00025 0.00044 -0.00063
Ni22 -0.00064 -0.00055 -0.00101
Ni23 0.00078 -0.00145 -0.00160
Ni24 -0.00022 0.00047 -0.00133
In1 0.00050 -0.00088 -0.00001
In2 0.00031 0.00029 -0.00020
In3 0.00034 -0.00036 0.00078
In4 -0.00039 0.00023 0.00068
In5 -0.00011 0.00099 0.00222
In6 0.00058 0.00042 -0.00115
In7 0.00001 0.00080 -0.00139
In8 0.00010 -0.00044 0.00027
In9 0.00005 0.00000 -0.00013
In10 0.00020 -0.00010 -0.00084
In11 0.00066 0.00044 0.00024
In12 -0.00064 0.00022 0.00136
In13 -0.00038 0.00026 0.00186
In14 0.00072 -0.00039 -0.00070
In15 -0.00032 -0.00038 -0.00173
In16 0.00031 0.00049 0.00052

Ni4 moved by -0.00113 -0.00077 0.01494; energy -245367.731884
Si1 0.00845 0.00366 0.00592
Si2 -0.00009 0.00027 0.00084
Si3 0.00019 -0.00039 0.00041
Si4 -0.01111 0.00868 0.02253
Si5 -0.00127 -0.00121 0.00342
Si6 0.00007 0.00044 0.00034
Si7 0.00088 -0.00073 0.00045
Si8 0.00956 0.00701 0.00455
Si9 0.00012 -0.00098 0.00115
Si10 0.00100 0.00009 0.00002
Si11 0.00006 -0.00042 0.00063
Si12 0.00110 0.00052 0.00361
Si13 -0.00153 -0.01113 0.00638
Si14 -0.00039 0.00032 -0.00028
Si15 0.00037 -0.00075 0.00077
Si16 -0.00004 0.00040 -0.00025
Si17 -0.00030 0.00154 0.00318
Si18 0.00025 0.00026 0.00041
Si19 0.00035 -0.00008 0.00068
Si20 -0.00283 -0.01305 0.00858
Si21 -0.00703 0.00408 0.02005
Si22 0.00018 -0.00099 -0.00002
Si23 -0.00077 0.00041 -0.00070
Si24 -0.00055 -0.00103 0.00328
Ni1 0.00117 -0.00026 -0.00037
Ni2 0.00040 -0.00005 0.00124
Ni3 -0.00398 0.00416 -0.01702
Ni4 -0.02727 0.02659 -0.14825
Ni5 0.00045 -0.00027 -0.00046
Ni6 0.00137 0.00168 0.00216
Ni7 -0.00098 0.00073 0.00128
Ni8 0.02150 -0.01527 0.04443
Ni9 0.00023 -0.00012 -0.00055
Ni10 -0.00060 -0.00046 -0.00103
Ni11 0.00049 -0.00051 0.00099
Ni12 -0.00067 0.00044 -0.00069
Ni13 0.02048 -0.01817 0.04894
Ni14 0.00054 0.00011 0.00048
Ni15 -0.00483 0.00631 -0.01624
Ni16 -0.00084 -0.00066 -0.00257
Ni17 -0.00016 0.00062 0.00004
Ni18 -0.00132 -0.00193 0.00257
Ni19 -0.00081 0.00032 -0.00041
Ni20 -0.00059 -0.00126 -0.00022
Ni21 -0.00014 0.00031 -0.00066
Ni22 -0.00067 -0.00048 -0.00095
Ni23 -0.00071 -0.00198 0.00124
Ni24 -0.00025 0.00042 -0.00135
In1 0.00048 -0.00135 0.00033
In2 -0.00088 0.00105 0.00081
In3 0.00032 -0.00060 0.00070
In4 -0.00026 0.00037 0.00062
In5 -0.00049 0.00101 0.00067
In6 0.00038 0.00043 -0.00134
In7 0.00003 0.00083 -0.00146
In8 0.00033 -0.00054 0.00100
In9 0.00084 0.00036 0.00005
In10 -0.00002 -0.00029 -0.00205
In11 0.00054 0.00041 -0.00002
In12 -0.00068 0.00009 0.00140
In13 -0.00086 0.00113 0.00239
In14 0.00042 -0.00022 -0.00075
In15 -0.00019 -0.00039 -0.00175
In16 0.00052 0.00054 0.00085

Ni4 moved by 0.00113 0.00077 -0.01494; energy -245367.731890
Si1 -0.00782 -0.00453 -0.00589
Si2 0.00017 0.00009 0.00069
Si3 -0.00012 -0.00027 0.00091
Si4 0.01148 -0.00871 -0.02608
Si5 0.00039 0.00083 -0.00382
Si6 0.00016 0.00044 -0.00004
Si7 0.00079 -0.00073 0.00043
Si8 -0.01001 -0.00520 -0.00488
Si9 0.00038 0.00065 0.00051
Si10 0.00117 -0.00017 0.00021
Si11 0.00015 -0.00023 0.00111
Si12 -0.00103 -0.00113 -0.00418
Si13 0.00286 0.01088 -0.00620
Si14 -0.00037 0.00029 -0.00003
Si15 0.00017 -0.00046 0.00119
Si16 -0.00041 0.00047 -0.00104
Si17 -0.00161 -0.00054 -0.00288
Si18 0.00063 -0.00005 -0.00002
Si19 0.00035 -0.00001 0.00059
Si20 0.00116 0.01261 -0.00768
Si21 0.00599 -0.00296 -0.01635
Si22 0.00032 -0.00100 0.00032
Si23 -0.00096 0.00033 -0.00027
Si24 0.00006 -0.00013 -0.00488
Ni1 -0.00074 0.00010 0.00030
Ni2 0.00048 -0.00035 0.00079
Ni3 0.00264 -0.00315 0.01468
Ni4 0.02799 -0.02587 0.15061
Ni5 -0.00014 0.00015 -0.00114
Ni6 -0.00266 -0.00099 -0.00110
Ni7 -0.00115 0.00052 0.00084
Ni8 -0.01904 0.01063 -0.04380
Ni9 0.00004 0.00011 -0.00050
Ni10 -0.00025 -0.00070 -0.00098
Ni11 0.00028 -0.00037 0.00105
Ni12 -0.00070 0.00020 -0.00067
Ni13 -0.02219 0.01894 -0.05023
Ni14 0.00081 0.00027 0.00007
Ni15 0.00530 -0.00538 0.01307
Ni16 0.00112 0.00193 0.00376
Ni17 0.00078 -0.00025 -0.00162
Ni18 0.00033 0.00162 -0.00085
Ni19 -0.00053 0.00031 -0.00152
Ni20 0.00026 -0.00028 -0.00225
Ni21 -0.00034 0.00046 -0.00065
Ni22 -0.00059 -0.00063 -0.00088
Ni23 0.00137 0.00177 -0.00097
Ni24 -0.00019 0.00041 -0.00130
In1 0.00068 0.00007 -0.00013
In2 0.00105 -0.00067 -0.00155
In3 0.00010 -0.00007 0.00087
In4 -0.00059 0.00005 0.00116
In5 0.00008 0.00052 0.00351
In6 0.00084 0.00038 -0.00112
In7 -0.00004 0.00082 -0.00158
In8 0.00009 0.00021 -0.00049
In9 -0.00052 -0.00011 -0.00040
In10 0.00047 -0.00079 0.00122
In11 0.00094 0.00074 0.00045
In12 -0.00033 0.00012 0.00105
In13 -0.00001 -0.00049 0.00140
In14 0.00091 -0.00075 -0.00081
In15 -0.00041 -0.00034 -0.00189
In16 -0.00001 0.00039 -0.00012

Ni5 moved by 0.01500 -0.00001 0.00006; energy -245367.731881
Si1 0.00050 -0.00025 -0.00008
Si2 0.00017 0.00237 0.00017
Si3 0.03311 0.01131 -0.01566
Si4 -0.00007 0.00074 -0.00075
Si5 0.00049 -0.00039 -0.00036
Si6 0.04451 -0.03524 -0.00270
Si7 0.00154 -0.00076 0.00032
Si8 -0.00029 0.00082 -0.00002
Si9 0.00026 -0.00021 0.00078
Si10 0.00086 0.00019 0.00007
Si11 0.00010 -0.00028 0.00109
Si12 0.00002 -0.00025 -0.00020
Si13 0.00056 -0.00048 0.00033
Si14 -0.00124 -0.00001 0.00052
Si15 0.00517 0.00657 0.00138
Si16 -0.00016 0.00029 -0.00068
Si17 -0.00277 0.00043 0.00058
Si18 0.01296 -0.01110 -0.00343
Si19 0.00041 0.00006 0.00118
Si20 -0.00073 0.00004 0.00047
Si21 -0.00011 0.00018 0.00108
Si22 0.00008 -0.00100 0.00002
Si23 -0.00076 0.00050 -0.00087
Si24 -0.00023 -0.00050 -0.00073
Ni1 -0.00045 0.00014 -0.00064
Ni2 -0.00872 -0.00602 0.00330
Ni3 -0.00039 0.00028 -0.00111
Ni4 0.00064 0.00012 0.00103
Ni5 -0.14675 0.00383 0.00840
Ni6 0.00017 0.00083 0.00145
Ni7 -0.00111 0.00078 0.00087
Ni8 0.00061 -0.00185 -0.00123
Ni9 0.00070 0.00103 -0.00163
Ni10 0.00105 -0.00124 0.00079
Ni11 0.00046 -0.00043 0.00109
Ni12 -0.00067 0.00061 -0.00059
Ni13 0.00061 -0.00032 0.00054
Ni14 0.04991 0.01156 0.01497
Ni15 0.00001 0.00078 -0.00170
Ni16 0.00013 0.00078 0.00004
Ni17 -0.00081 0.00770 -0.00189
Ni18 0.00007 0.00018 -0.00002
Ni19 -0.00075 0.00041 -0.00104
Ni20 -0.00020 -0.00073 -0.00109
Ni21 0.00017 0.00055 0.00041
Ni22 -0.00085 -0.00118 -0.00180
Ni23 0.00034 -0.00012 0.00015
Ni24 -0.00021 -0.00025 -0.00131
In1 0.00082 0.00322 0.00230
In2 0.00028 -0.00042 0.00667
In3 0.00020 -0.00035 0.00080
In4 -0.00044 0.00025 0.00098
In5 -0.00020 0.00075 0.00204
In6 0.00063 0.00047 -0.00126
In7 -0.00003 0.00067 -0.00156
In8 0.00015 -0.00013 0.00022
In9 0.00845 0.00543 -0.01187
In10 0.00138 -0.00089 -0.00079
In11 0.00080 0.00053 0.00027
In12 -0.00055 0.00015 0.00122
In13 -0.00044 0.00029 0.00192
In14 0.00067 -0.00039 -0.00087
In15 -0.00028 -0.00046 -0.00190
In16 0.00029 0.00042 0.00029

Ni5 moved by -0.01500 0.00001 -0.00006; energy -245367.731915
Si1 0.00024 -0.00055 0.00007
Si2 -0.00027 -0.00188 0.00119
Si3 -0.03080 -0.01080 0.01551
Si4 -0.00089 0.00023 -0.00074
Si5 -0.00133 0.00001 -0.00012
Si6 -0.04197 0.03376 0.00301
Si7 0.00013 -0.00073 0.00056
Si8 -0.00024 0.00092 -0.00021
Si9 0.00024 -0.00012 0.00083
Si10 0.00130 -0.00026 0.00016
Si11 0.00012 -0.00037 0.00065
Si12 0.00004 -0.00033 -0.00032
Si13 0.00071 -0.00015 -0.00013
Si14 0.00048 0.00059 -0.00086
Si15 -0.00454 -0.00794 0.00049
Si16 -0.00030 0.00057 -0.00059
Si17 0.00086 0.00051 -0.00043
Si18 -0.01327 0.01241 0.00378
Si19 0.00031 -0.00018 0.00015
Si20 -0.00088 0.00007 0.00036
Si21 0.00000 0.00008 0.00102
Si22 0.00042 -0.00099 0.00029
Si23 -0.00098 0.00025 -0.00010
Si24 -0.00030 -0.00060 -0.00083
Ni1 0.00095 -0.00037 0.00062
Ni2 0.00968 0.00520 -0.00112
Ni3 -0.00030 0.00027 -0.00126
Ni4 0.00039 0.00049 0.00044
Ni5 0.14642 -0.00227 -0.00795
Ni6 -0.00148 -0.00013 -0.00025
Ni7 -0.00103 0.00047 0.00126
Ni8 0.00051 -0.00189 -0.00050
Ni9 -0.00041 -0.00108 0.00058
Ni10 -0.00190 0.00012 -0.00286
Ni11 0.00032 -0.00044 0.00093
Ni12 -0.00069 0.00003 -0.00076
Ni13 -0.00095 -0.00002 0.00074
Ni14 -0.05076 -0.01203 -0.01567
Ni15 -0.00010 0.00059 -0.00128
Ni16 0.00014 0.00045 0.00117
Ni17 0.00144 -0.00725 0.00035
Ni18 -0.00103 -0.00051 0.00185
Ni19 -0.00059 0.00023 -0.00093
Ni20 -0.00019 -0.00075 -0.00139
Ni21 -0.00064 0.00029 -0.00170
Ni22 -0.00041 0.00007 -0.00004
Ni23 0.00032 -0.00007 0.00005
Ni24 -0.00022 0.00108 -0.00133
In1 0.00027 -0.00455 -0.00212
In2 -0.00008 0.00077 -0.00729
In3 0.00022 -0.00032 0.00075
In4 -0.00041 0.00018 0.00083
In5 -0.00022 0.00077 0.00210
In6 0.00058 0.00035 -0.00121
In7 0.00002 0.00097 -0.00148
In8 0.00027 -0.00021 0.00025
In9 -0.00862 -0.00546 0.01223
In10 -0.00093 -0.00018 0.00003
In11 0.00067 0.00062 0.00015
In12 -0.00046 0.00005 0.00122
In13 -0.00044 0.00037 0.00186
In14 0.00067 -0.00059 -0.00072
In15 -0.00032 -0.00026 -0.00175
In16 0.00024 0.00050 0.00040

Ni5 moved by -0.00337 0.01462 -0.00001; energy -245367.731889
Si1 0.00018 -0.00048 -0.00024
Si2 0.00210 0.00095 0.00132
Si3 0.00634 0.00603 0.00031
Si4 -0.00029 0.00103 -0.00073
Si5 -0.00001 -0.00205 -0.00075
Si6 -0.04185 0.03395 0.00303
Si7 0.00048 -0.00009 0.00048
Si8 -0.00033 0.00089 -0.00016
Si9 0.00017 -0.00015 0.00080
Si10 0.00090 -0.00005 0.00000
Si11 0.00012 -0.00036 0.00058
Si12 0.00004 -0.00037 -0.00031
Si13 0.00075 -0.00025 0.00028
Si14 -0.00036 -0.00055 -0.00076
Si15 0.00327 0.03182 0.01572
Si16 -0.00037 0.00041 -0.00059
Si17 -0.00143 0.00139 0.00021
Si18 -0.01466 0.01039 0.00384
Si19 0.00053 0.00015 0.00010
Si20 -0.00078 0.00003 0.00035
Si21 0.00003 0.00006 0.00105
Si22 0.00061 -0.00110 0.00015
Si23 -0.00059 0.00060 -0.00025
Si24 -0.00023 -0.00052 -0.00077
Ni1 0.00064 -0.00076 0.00068
Ni2 0.00069 0.05261 -0.01476
Ni3 -0.00031 0.00022 -0.00125
Ni4 0.00030 0.00036 0.00045
Ni5 0.03516 -0.14160 -0.00815
Ni6 -0.00036 0.00096 0.00163
Ni7 -0.00091 0.00056 0.00119
Ni8 0.00061 -0.00186 -0.00056
Ni9 0.00028 0.00032 -0.00161
Ni10 -0.00095 -0.00099 -0.00016
Ni11 0.00021 -0.00045 0.00127
Ni12 -0.00048 0.00031 -0.00063
Ni13 -0.00054 0.00066 0.00073
Ni14 -0.00249 -0.00990 -0.00172
Ni15 0.00002 0.00075 -0.00125
Ni16 0.00033 0.00068 0.00103
Ni17 0.00787 0.00088 0.00026
Ni18 -0.00031 0.00073 -0.00017
Ni19 -0.00054 0.00032 -0.00076
Ni20 -0.00020 -0.00075 -0.00138
Ni21 0.00058 0.00109 0.00048
Ni22 -0.00161 0.00064 -0.00274
Ni23 0.00032 -0.00009 0.00014
Ni24 -0.00078 0.00036 -0.00126
In1 0.00387 0.00881 0.01236
In2 -0.00045 0.00030 -0.00724
In3 0.00027 -0.00031 0.00075
In4 -0.00037 0.00019 0.00085
In5 -0.00023 0.00074 0.00205
In6 0.00063 0.00041 -0.00118
In7 -0.00012 0.00083 -0.00158
In8 0.00025 -0.00024 0.00019
In9 0.00405 0.00133 -0.00259
In10 -0.00036 0.00048 0.00002
In11 0.00061 0.00059 0.00017
In12 -0.00054 0.00003 0.00119
In13 -0.00043 0.00041 0.00190
In14 0.00076 -0.00049 -0.00071
In15 -0.00032 -0.00039 -0.00171
In16 0.00025 0.00052 0.00038

Ni5 moved by 0.00337 -0.01462 0.00001; energy -245367.731914
Si1 0.00055 -0.00033 0.00024
Si2 -0.00218 -0.00043 0.00005
Si3 -0.00609 -0.00673 0.00093
Si4 -0.00067 -0.00005 -0.00076
Si5 -0.00082 0.00168 0.00020
Si6 0.04490 -0.03481 -0.00272
Si7 0.00120 -0.00137 0.00040
Si8 -0.00020 0.00084 -0.00007
Si9 0.00033 -0.00018 0.00081
Si10 0.00127 -0.00004 0.00024
Si11 0.00010 -0.00029 0.00115
Si12 0.00002 -0.00021 -0.00021
Si13 0.00051 -0.00038 -0.00008
Si14 -0.00038 0.00116 0.00043
Si15 -0.00335 -0.03550 -0.01523
Si16 -0.00009 0.00045 -0.00068
Si17 -0.00047 -0.00044 0.00000
Si18 0.01421 -0.00927 -0.00349
Si19 0.00019 -0.00026 0.00123
Si20 -0.00083 0.00008 0.00048
Si21 -0.00013 0.00020 0.00105
Si22 -0.00012 -0.00088 0.00014
Si23 -0.00115 0.00015 -0.00072
Si24 -0.00031 -0.00058 -0.00079
Ni1 -0.00014 0.00053 -0.00070
Ni2 0.00052 -0.05066 0.01556
Ni3 -0.00038 0.00034 -0.00112
Ni4 0.00073 0.00026 0.00103
Ni5 -0.03665 0.14176 0.00858
Ni6 -0.00092 -0.00028 -0.00045
Ni7 -0.00123 0.00069 0.00091
Ni8 0.00051 -0.00188 -0.00118
Ni9 -0.00008 -0.00034 0.00057
Ni10 0.00010 -0.00018 -0.00186
Ni11 0.00056 -0.00043 0.00077
Ni12 -0.00089 0.00034 -0.00071
Ni13 0.00019 -0.00101 0.00055
Ni14 0.00426 0.01031 0.00241
Ni15 -0.00011 0.00061 -0.00172
Ni16 -0.00005 0.00056 0.00017
Ni17 -0.00732 -0.00053 -0.00180
Ni18 -0.00068 -0.00103 0.00202
Ni19 -0.00080 0.00032 -0.00118
Ni20 -0.00019 -0.00074 -0.00110
Ni21 -0.00100 -0.00033 -0.00178
Ni22 0.00032 -0.00176 0.00085
Ni23 0.00035 -0.00010 0.00007
Ni24 0.00035 0.00047 -0.00138
In1 -0.00257 -0.00956 -0.01144
In2 0.00066 0.00006 0.00662
In3 0.00015 -0.00036 0.00080
In4 -0.00048 0.00024 0.00096
In5 -0.00019 0.00077 0.00209
In6 0.00058 0.00041 -0.00128
In7 0.00011 0.00081 -0.00146
In8 0.00017 -0.00010 0.00028
In9 -0.00369 -0.00100 0.00221
In10 0.00080 -0.00155 -0.00077
In11 0.00086 0.00056 0.00024
In12 -0.00048 0.00017 0.00125
In13 -0.00045 0.00024 0.00189
In14 0.00057 -0.00049 -0.00087
In15 -0.00028 -0.00034 -0.00194
In16 0.00028 0.00040 0.00030

Ni5 moved by -0.00113 -0.00077 0.01494; energy -245367.732504
Si1 0.00011 0.00014 -0.00062
Si2 -0.00572 0.00419 -0.00014
Si3 -0.01928 -0.00536 0.01571
Si4 -0.00060 0.00047 -0.00239
Si5 -0.00094 -0.00085 -0.00424
Si6 0.00134 -0.00044 -0.00058
Si7 0.00089 -0.00112 0.00097
Si8 -0.00021 0.00103 -0.00006
Si9 0.00045 -0.00025 0.00086
Si10 0.00115 -0.00002 -0.00025
Si11 0.00031 -0.00071 0.00016
Si12 0.00009 -0.00020 -0.00052
Si13 -0.00006 -0.00007 -0.00046
Si14 -0.00081 0.00078 -0.00079
Si15 -0.00036 0.01393 0.01359
Si16 0.00008 0.00021 -0.00048
Si17 -0.00018 0.00121 -0.00403
Si18 0.00180 -0.00073 -0.00109
Si19 0.00075 -0.00037 0.00054
Si20 -0.00100 -0.00006 0.00051
Si21 -0.00006 0.00017 0.00096
Si22 0.00034 -0.00105 0.00004
Si23 -0.00093 0.00078 -0.00095
Si24 -0.00036 -0.00070 -0.00102
Ni1 -0.00062 0.00056 -0.00474
Ni2 0.00161 -0.01715 -0.00105
Ni3 -0.00007 0.00005 -0.00127
Ni4 0.00074 0.00022 0.00108
Ni5 0.01919 0.00040 -0.06800
Ni6 0.00010 0.00165 0.00527
Ni7 -0.00164 0.00069 0.00157
Ni8 0.00024 -0.00164 -0.00102
Ni9 -0.00133 -0.00386 0.00320
Ni10 -0.00219 -0.00194 0.00011
Ni11 0.00033 -0.00010 0.00168
Ni12 -0.00062 0.00036 0.00047
Ni13 0.00016 -0.00043 0.00403
Ni14 0.01108 0.00279 -0.00327
Ni15 -0.00011 0.00069 -0.00105
Ni16 0.00014 0.00058 0.00147
Ni17 -0.00096 0.00043 -0.00279
Ni18 -0.00136 -0.00145 0.00596
Ni19 -0.00086 0.00074 -0.00034
Ni20 -0.00025 -0.00064 -0.00090
Ni21 0.00284 0.00254 0.00274
Ni22 0.00044 0.00134 0.00064
Ni23 0.00026 -0.00011 0.00021
Ni24 -0.00040 0.00054 -0.00096
In1 0.00323 0.00711 0.01033
In2 0.00303 -0.00196 0.01329
In3 0.00033 -0.00035 0.00084
In4 -0.00040 0.00020 0.00090
In5 -0.00027 0.00085 0.00207
In6 0.00060 0.00042 -0.00116
In7 -0.00011 0.00092 -0.00146
In8 0.00019 -0.00013 0.00031
In9 -0.00902 -0.00516 0.01232
In10 -0.00130 0.00038 0.00273
In11 0.00071 0.00057 0.00021
In12 -0.00060 0.00003 0.00108
In13 -0.00054 0.00032 0.00191
In14 0.00075 -0.00047 -0.00078
In15 -0.00045 -0.00039 -0.00180
In16 0.00031 0.00044 0.00041

Ni5 moved by 0.00113 0.00077 -0.01494; energy -245367.732471
Si1 0.00064 -0.00094 0.00060
Si2 0.00540 -0.00349 0.00091
Si3 0.02053 0.00517 -0.01466
Si4 -0.00036 0.00050 0.00084
Si5 0.00012 0.00052 0.00369
Si6 -0.00156 0.00166 0.00076
Si7 0.00082 -0.00038 -0.00018
Si8 -0.00032 0.00072 -0.00017
Si9 0.00006 -0.00008 0.00075
Si10 0.00101 -0.00007 0.00049
Si11 -0.00010 0.00007 0.00159
Si12 -0.00004 -0.00037 -0.00001
Si13 0.00133 -0.00057 0.00064
Si14 0.00007 -0.00018 0.00045
Si15 0.00082 -0.01581 -0.01166
Si16 -0.00055 0.00066 -0.00080
Si17 -0.00177 -0.00029 0.00418
Si18 -0.00075 0.00082 0.00137
Si19 -0.00002 0.00024 0.00080
Si20 -0.00062 0.00017 0.00031
Si21 -0.00005 0.00009 0.00114
Si22 0.00016 -0.00092 0.00028
Si23 -0.00081 -0.00004 0.00001
Si24 -0.00017 -0.00041 -0.00053
Ni1 0.00111 -0.00079 0.00467
Ni2 -0.00079 0.01686 0.00324
Ni3 -0.00061 0.00050 -0.00113
Ni4 0.00030 0.00038 0.00041
Ni5 -0.01942 -0.00078 0.06553
Ni6 -0.00137 -0.00093 -0.00392
Ni7 -0.00051 0.00057 0.00053
Ni8 0.00088 -0.00211 -0.00071
Ni9 0.00157 0.00387 -0.00426
Ni10 0.00143 0.00081 -0.00218
Ni11 0.00046 -0.00079 0.00035
Ni12 -0.00075 0.00028 -0.00186
Ni13 -0.00050 0.00008 -0.00276
Ni14 -0.00958 -0.00234 0.00400
Ni15 0.00002 0.00068 -0.00193
Ni16 0.00013 0.00066 -0.00026
Ni17 0.00158 -0.00004 0.00124
Ni18 0.00035 0.00110 -0.00396
Ni19 -0.00049 -0.00010 -0.00163
Ni20 -0.00015 -0.00085 -0.00157
Ni21 -0.00332 -0.00175 -0.00405
Ni22 -0.00170 -0.00254 -0.00252
Ni23 0.00040 -0.00008 0.00000
Ni24 -0.00003 0.00030 -0.00168
In1 -0.00201 -0.00803 -0.00982
In2 -0.00242 0.00201 -0.01290
In3 0.00010 -0.00032 0.00072
In4 -0.00045 0.00023 0.00091
In5 -0.00015 0.00067 0.00207
In6 0.00061 0.00040 -0.00131
In7 0.00011 0.00073 -0.00156
In8 0.00023 -0.00021 0.00015
In9 0.00878 0.00518 -0.01219
In10 0.00170 -0.00142 -0.00350
In11 0.00076 0.00058 0.00021
In12 -0.00042 0.00017 0.00135
In13 -0.00035 0.00033 0.00187
In14 0.00058 -0.00050 -0.00080
In15 -0.00015 -0.00034 -0.00184
In16 0.00022 0.00048 0.00028

Ni6 moved by 0.01500 -0.00001 0.00006; energy -245367.731873
Si1 0.00083 0.00171 0.00002
Si2 0.00015 0.00032 0.00067
Si3 0.00045 -0.00007 0.00076
Si4 0.02943 0.01066 -0.01511
Si5 0.04085 -0.03282 -0.00325
Si6 0.00104 0.00020 0.00012
Si7 0.00079 -0.00076 0.00050
Si8 0.00042 0.00075 -0.00031
Si9 0.00011 0.00012 0.00075
Si10 0.00112 -0.00010 0.00017
Si11 0.00015 -0.00029 0.00087
Si12 0.00014 -0.00017 0.00016
Si13 -0.00035 -0.00065 0.00060
Si14 -0.00049 0.00016 0.00005
Si15 0.00039 -0.00074 0.00096
Si16 0.00455 0.00758 -0.00040
Si17 0.01392 -0.01284 -0.00356
Si18 -0.00136 0.00002 0.00069
Si19 0.00042 -0.00009 0.00067
Si20 -0.00077 0.00042 0.00091
Si21 -0.00018 0.00010 0.00090
Si22 0.00018 -0.00096 0.00013
Si23 -0.00084 0.00041 -0.00049
Si24 -0.00019 -0.00054 -0.00126
Ni1 -0.00888 -0.00502 0.00195
Ni2 -0.00024 0.00006 0.00037
Ni3 0.00017 0.00115 -0.00236
Ni4 0.00156 -0.00046 0.00284
Ni5 0.00099 0.00041 0.00003
Ni6 -0.14568 0.00265 0.00722
Ni7 -0.00100 0.00062 0.00086
Ni8 0.00071 -0.00189 -0.00083
Ni9 0.00009 0.00005 -0.00044
Ni10 -0.00032 -0.00078 -0.00077
Ni11 0.00032 -0.00043 0.00105
Ni12 -0.00068 0.00028 -0.00079
Ni13 0.05082 0.01234 0.01642
Ni14 0.00152 -0.00002 0.00011
Ni15 0.00037 0.00091 -0.00031
Ni16 -0.00009 0.00002 -0.00026
Ni17 0.00081 0.00060 -0.00193
Ni18 -0.00166 0.00740 -0.00035
Ni19 -0.00071 0.00034 -0.00083
Ni20 -0.00039 -0.00062 -0.00123
Ni21 -0.00018 0.00044 -0.00081
Ni22 -0.00068 -0.00035 -0.00148
Ni23 0.00033 -0.00060 0.00000
Ni24 -0.00022 0.00043 -0.00131
In1 0.00075 -0.00129 0.00714
In2 0.00036 0.00430 0.00195
In3 0.00017 -0.00030 0.00075
In4 -0.00041 0.00020 0.00092
In5 -0.00009 0.00070 0.00206
In6 0.00061 0.00044 -0.00119
In7 -0.00004 0.00084 -0.00152
In8 0.00019 -0.00013 0.00014
In9 0.00134 -0.00018 -0.00052
In10 0.00897 0.00496 -0.01264
In11 0.00070 0.00059 0.00029
In12 -0.00043 0.00007 0.00125
In13 -0.00051 0.00029 0.00192
In14 0.00067 -0.00054 -0.00077
In15 -0.00031 -0.00040 -0.00177
In16 0.00031 0.00050 0.00029

Ni6 moved by -0.01500 0.00001 -0.00006; energy -245367.731943
Si1 0.00009 -0.00264 0.00017
Si2 -0.00007 0.00005 0.00088
Si3 -0.00037 -0.00059 0.00056
Si4 -0.03258 -0.01085 0.01506
Si5 -0.04398 0.03475 0.00274
Si6 -0.00082 0.00069 0.00014
Si7 0.00087 -0.00071 0.00039
Si8 -0.00095 0.00101 0.00009
Si9 0.00041 -0.00045 0.00086
Si10 0.00105 0.00002 0.00006
Si11 0.00007 -0.00035 0.00087
Si12 -0.00008 -0.00040 -0.00069
Si13 0.00160 0.00005 -0.00036
Si14 -0.00027 0.00045 -0.00036
Si15 0.00015 -0.00048 0.00100
Si16 -0.00508 -0.00655 -0.00077
Si17 -0.01457 0.01267 0.00375
Si18 0.00226 0.00022 -0.00030
Si19 0.00028 -0.00001 0.00061
Si20 -0.00086 -0.00029 -0.00013
Si21 0.00005 0.00015 0.00120
Si22 0.00031 -0.00103 0.00016
Si23 -0.00089 0.00032 -0.00047
Si24 -0.00034 -0.00056 -0.00029
Ni1 0.00932 0.00521 -0.00213
Ni2 0.00111 -0.00046 0.00165
Ni3 -0.00088 -0.00056 -0.00003
Ni4 -0.00053 0.00104 -0.00131
Ni5 -0.00065 -0.00055 -0.00164
Ni6 0.14489 -0.00360 -0.00807
Ni7 -0.00114 0.00063 0.00125
Ni8 0.00042 -0.00186 -0.00091
Ni9 0.00018 -0.00005 -0.00062
Ni10 -0.00053 -0.00038 -0.00125
Ni11 0.00045 -0.00045 0.00098
Ni12 -0.00069 0.00037 -0.00055
Ni13 -0.04897 -0.01182 -0.01389
Ni14 -0.00016 0.00040 0.00045
Ni15 -0.00048 0.00039 -0.00268
Ni16 0.00035 0.00120 0.00147
Ni17 -0.00022 -0.00021 0.00033
Ni18 0.00066 -0.00779 0.00213
Ni19 -0.00063 0.00030 -0.00112
Ni20 0.00000 -0.00087 -0.00124
Ni21 -0.00030 0.00033 -0.00050
Ni22 -0.00057 -0.00076 -0.00036
Ni23 0.00033 0.00040 0.00021
Ni24 -0.00021 0.00040 -0.00132
In1 0.00039 0.00004 -0.00701
In2 -0.00010 -0.00386 -0.00262
In3 0.00025 -0.00038 0.00080
In4 -0.00044 0.00023 0.00089
In5 -0.00033 0.00081 0.00208
In6 0.00060 0.00039 -0.00128
In7 0.00004 0.00080 -0.00151
In8 0.00022 -0.00021 0.00034
In9 -0.00103 0.00042 0.00017
In10 -0.00803 -0.00577 0.01118
In11 0.00077 0.00056 0.00012
In12 -0.00058 0.00013 0.00119
In13 -0.00037 0.00037 0.00187
In14 0.00066 -0.00044 -0.00081
In15 -0.00029 -0.00033 -0.00187
In16 0.00022 0.00042 0.00039

Ni6 moved by -0.00337 0.01462 -0.00001; energy -245367.731948
Si1 0.00245 0.00033 0.00024
Si2 -0.00012 0.00007 0.00052
Si3 0.00026 0.00016 0.00056
Si4 0.00544 0.00685 -0.00094
Si5 -0.04426 0.03453 0.00272
Si6 0.00043 -0.00134 -0.00039
Si7 0.00080 -0.00071 0.00043
Si8 -0.00054 0.00149 0.00011
Si9 0.00024 -0.00024 0.00091
Si10 0.00099 0.00002 0.00009
Si11 0.00011 -0.00038 0.00086
Si12 0.00004 -0.00021 -0.00069
Si13 0.00049 -0.00131 -0.00034
Si14 -0.00030 0.00042 -0.00007
Si15 0.00012 -0.00056 0.00099
Si16 0.00338 0.03371 0.01510
Si17 -0.01593 0.01082 0.00373
Si18 -0.00004 0.00097 0.00017
Si19 0.00033 -0.00008 0.00061
Si20 -0.00048 0.00019 -0.00014
Si21 0.00025 -0.00003 0.00116
Si22 0.00028 -0.00109 0.00016
Si23 -0.00084 0.00043 -0.00049
Si24 -0.00020 -0.00034 -0.00028
Ni1 0.00054 0.04943 -0.01427
Ni2 0.00081 -0.00084 0.00169
Ni3 -0.00016 0.00078 -0.00238
Ni4 0.00002 -0.00008 0.00153
Ni5 0.00044 0.00056 0.00035
Ni6 0.03590 -0.13935 -0.00819
Ni7 -0.00108 0.00065 0.00124
Ni8 0.00074 -0.00202 -0.00093
Ni9 0.00019 -0.00002 -0.00061
Ni10 -0.00065 -0.00052 -0.00128
Ni11 0.00045 -0.00047 0.00098
Ni12 -0.00072 0.00036 -0.00059
Ni13 -0.00327 -0.01023 -0.00138
Ni14 0.00029 0.00095 0.00046
Ni15 0.00064 0.00141 -0.00032
Ni16 -0.00077 0.00142 -0.00136
Ni17 0.00058 0.00105 -0.00166
Ni18 0.00724 0.00049 0.00217
Ni19 -0.00067 0.00035 -0.00112
Ni20 -0.00021 -0.00058 -0.00123
Ni21 -0.00017 0.00046 -0.00049
Ni22 -0.00042 -0.00057 -0.00036
Ni23 -0.00018 -0.00023 0.00019
Ni24 -0.00021 0.00040 -0.00131
In1 -0.00010 -0.00056 -0.00696
In2 0.00327 0.00928 0.01120
In3 0.00027 -0.00036 0.00078
In4 -0.00037 0.00024 0.00090
In5 -0.00031 0.00072 0.00197
In6 0.00059 0.00039 -0.00124
In7 0.00004 0.00083 -0.00152
In8 0.00025 -0.00015 0.00029
In9 -0.00040 0.00118 0.00012
In10 0.00422 0.00061 -0.00279
In11 0.00071 0.00055 0.00016
In12 -0.00060 0.00010 0.00116
In13 -0.00048 0.00038 0.00198
In14 0.00066 -0.00046 -0.00076
In15 -0.00029 -0.00033 -0.00184
In16 0.00032 0.00048 0.00041

Ni6 moved by 0.00337 -0.01462 0.00001; energy -245367.731885
Si1 -0.00155 -0.00129 -0.00005
Si2 0.00020 0.00030 0.00102
Si3 -0.00019 -0.00082 0.00077
Si4 -0.00657 -0.00585 -0.00045
Si5 0.04064 -0.03320 -0.00323
Si6 -0.00022 0.00221 0.00072
Si7 0.00086 -0.00076 0.00045
Si8 -0.00001 0.00024 -0.00033
Si9 0.00027 -0.00008 0.00070
Si10 0.00118 -0.00009 0.00013
Si11 0.00011 -0.00027 0.00088
Si12 0.00002 -0.00036 0.00017
Si13 0.00075 0.00069 0.00057
Si14 -0.00046 0.00020 -0.00023
Si15 0.00042 -0.00066 0.00097
Si16 -0.00323 -0.03048 -0.01493
Si17 0.01541 -0.01082 -0.00354
Si18 0.00092 -0.00074 0.00016
Si19 0.00037 -0.00002 0.00067
Si20 -0.00116 -0.00007 0.00092
Si21 -0.00036 0.00029 0.00094
Si22 0.00022 -0.00090 0.00014
Si23 -0.00090 0.00031 -0.00047
Si24 -0.00034 -0.00077 -0.00127
Ni1 -0.00040 -0.05196 0.01545
Ni2 0.00006 0.00044 0.00033
Ni3 -0.00048 -0.00019 -0.00001
Ni4 0.00102 0.00070 -0.00005
Ni5 -0.00012 -0.00069 -0.00194
Ni6 -0.03546 0.13991 0.00738
Ni7 -0.00106 0.00060 0.00087
Ni8 0.00038 -0.00173 -0.00079
Ni9 0.00008 0.00001 -0.00045
Ni10 -0.00020 -0.00064 -0.00075
Ni11 0.00033 -0.00040 0.00105
Ni12 -0.00065 0.00029 -0.00075
Ni13 0.00251 0.00983 0.00253
Ni14 0.00107 -0.00057 0.00011
Ni15 -0.00077 -0.00004 -0.00266
Ni16 0.00108 -0.00018 0.00262
Ni17 0.00003 -0.00068 0.00005
Ni18 -0.00815 -0.00077 -0.00039
Ni19 -0.00067 0.00029 -0.00083
Ni20 -0.00018 -0.00091 -0.00126
Ni21 -0.00031 0.00031 -0.00082
Ni22 -0.00084 -0.00054 -0.00148
Ni23 0.00085 0.00004 0.00002
Ni24 -0.00022 0.00043 -0.00133
In1 0.00124 -0.00070 0.00710
In2 -0.00323 -0.00944 -0.01261
In3 0.00015 -0.00031 0.00077
In4 -0.00048 0.00019 0.00091
In5 -0.00010 0.00080 0.00217
In6 0.00063 0.00044 -0.00123
In7 -0.00004 0.00082 -0.00151
In8 0.00017 -0.00019 0.00018
In9 0.00072 -0.00093 -0.00047
In10 -0.00381 -0.00178 0.00206
In11 0.00076 0.00060 0.00026
In12 -0.00042 0.00010 0.00128
In13 -0.00040 0.00027 0.00181
In14 0.00067 -0.00052 -0.00082
In15 -0.00031 -0.00040 -0.00180
In16 0.00021 0.00044 0.00028

Ni6 moved by -0.00113 -0.00077 0.01494; energy -245367.732440
Si1 -0.00382 0.00256 0.00127
Si2 -0.00041 0.00084 0.00024
Si3 0.00007 -0.00045 -0.00093
Si4 -0.02076 -0.00484 0.01415
Si5 0.00065 -0.00100 -0.00108
Si6 -0.00052 -0.00022 -0.00396
Si7 0.00103 -0.00066 0.00047
Si8 -0.00062 0.00101 0.00083
Si9 0.00052 -0.00052 0.00054
Si10 0.00107 -0.00006 0.00008
Si11 0.00002 -0.00027 0.00061
Si12 0.00024 -0.00058 -0.00101
Si13 0.00031 0.00013 -0.00055
Si14 -0.00111 0.00061 -0.00071
Si15 0.00067 -0.00091 0.00118
Si16 -0.00091 0.01543 0.01181
Si17 0.00064 -0.00051 -0.00122
Si18 0.00128 0.00077 -0.00399
Si19 0.00036 -0.00028 0.00068
Si20 -0.00052 -0.00017 0.00038
Si21 0.00036 0.00000 0.00085
Si22 0.00019 -0.00088 0.00001
Si23 -0.00085 0.00039 -0.00070
Si24 -0.00052 -0.00038 -0.00100
Ni1 0.00156 -0.01703 -0.00224
Ni2 -0.00040 0.00053 -0.00356
Ni3 -0.00190 -0.00348 0.00292
Ni4 -0.00114 -0.00108 0.00197
Ni5 0.00089 0.00110 0.00372
Ni6 0.01826 0.00142 -0.06599
Ni7 -0.00129 0.00080 0.00102
Ni8 -0.00016 -0.00164 -0.00032
Ni9 0.00042 -0.00025 -0.00068
Ni10 -0.00034 -0.00062 -0.00073
Ni11 0.00039 -0.00054 0.00117
Ni12 -0.00066 0.00039 -0.00056
Ni13 0.01012 0.00217 -0.00325
Ni14 0.00089 -0.00001 0.00384
Ni15 0.00304 0.00293 0.00231
Ni16 0.00125 0.00250 0.00221
Ni17 -0.00076 -0.00101 0.00395
Ni18 -0.00183 -0.00001 -0.00093
Ni19 -0.00078 0.00040 -0.00053
Ni20 -0.00059 -0.00019 -0.00072
Ni21 -0.00023 0.00032 -0.00025
Ni22 -0.00059 -0.00057 -0.00014
Ni23 0.00012 0.00014 0.00045
Ni24 -0.00026 0.00045 -0.00125
In1 0.00297 -0.00245 0.01273
In2 0.00260 0.00765 0.00975
In3 0.00021 -0.00038 0.00084
In4 -0.00050 0.00020 0.00085
In5 -0.00032 0.00081 0.00213
In6 0.00066 0.00046 -0.00113
In7 -0.00007 0.00085 -0.00146
In8 0.00017 -0.00015 0.00031
In9 -0.00131 0.00119 0.00293
In10 -0.00821 -0.00561 0.01165
In11 0.00082 0.00050 0.00003
In12 -0.00048 0.00013 0.00114
In13 -0.00046 0.00046 0.00195
In14 0.00052 -0.00040 -0.00060
In15 -0.00022 -0.00042 -0.00181
In16 0.00024 0.00046 0.00034

Ni6 moved by 0.00113 0.00077 -0.01494; energy -245367.732529
Si1 0.00501 -0.00372 -0.00039
Si2 0.00047 -0.00047 0.00133
Si3 0.00000 -0.00021 0.00231
Si4 0.01865 0.00535 -0.01536
Si5 -0.00107 0.00029 0.00067
Si6 0.00072 0.00105 0.00429
Si7 0.00064 -0.00081 0.00042
Si8 0.00005 0.00076 -0.00097
Si9 -0.00001 0.00021 0.00105
Si10 0.00111 -0.00003 0.00015
Si11 0.00020 -0.00037 0.00114
Si12 -0.00018 0.00000 0.00048
Si13 0.00092 -0.00074 0.00080
Si14 0.00034 0.00002 0.00043
Si15 -0.00012 -0.00030 0.00079
Si16 0.00053 -0.01391 -0.01303
Si17 -0.00273 0.00163 0.00148
Si18 -0.00035 -0.00051 0.00439
Si19 0.00035 0.00018 0.00060
Si20 -0.00112 0.00030 0.00039
Si21 -0.00048 0.00026 0.00124
Si22 0.00030 -0.00110 0.00029
Si23 -0.00089 0.00034 -0.00026
Si24 -0.00001 -0.00073 -0.00055
Ni1 -0.00101 0.01669 0.00206
Ni2 0.00129 -0.00094 0.00562
Ni3 0.00122 0.00402 -0.00528
Ni4 0.00207 0.00167 -0.00046
Ni5 -0.00059 -0.00126 -0.00547
Ni6 -0.01908 -0.00046 0.06797
Ni7 -0.00085 0.00045 0.00109
Ni8 0.00129 -0.00211 -0.00140
Ni9 -0.00016 0.00026 -0.00036
Ni10 -0.00051 -0.00054 -0.00131
Ni11 0.00038 -0.00034 0.00086
Ni12 -0.00071 0.00026 -0.00079
Ni13 -0.01061 -0.00261 0.00438
Ni14 0.00047 0.00039 -0.00327
Ni15 -0.00312 -0.00158 -0.00527
Ni16 -0.00098 -0.00117 -0.00096
Ni17 0.00139 0.00143 -0.00573
Ni18 0.00084 -0.00030 0.00271
Ni19 -0.00056 0.00024 -0.00142
Ni20 0.00021 -0.00130 -0.00175
Ni21 -0.00025 0.00045 -0.00106
Ni22 -0.00065 -0.00055 -0.00170
Ni23 0.00055 -0.00033 -0.00025
Ni24 -0.00017 0.00038 -0.00139
In1 -0.00224 0.00150 -0.01360
In2 -0.00247 -0.00763 -0.01074
In3 0.00021 -0.00028 0.00072
In4 -0.00035 0.00023 0.00096
In5 -0.00010 0.00070 0.00201
In6 0.00055 0.00037 -0.00134
In7 0.00007 0.00079 -0.00157
In8 0.00025 -0.00019 0.00016
In9 0.00167 -0.00097 -0.00327
In10 0.00922 0.00476 -0.01289
In11 0.00065 0.00065 0.00038
In12 -0.00053 0.00007 0.00129
In13 -0.00042 0.00020 0.00183
In14 0.00081 -0.00058 -0.00098
In15 -0.00038 -0.00031 -0.00183
In16 0.00029 0.00045 0.00035

Ni7 moved by 0.01500 -0.00001 0.00006; energy -245367.731966
Si1 0.00035 -0.00036 -0.00003
Si2 0.00034 0.00148 0.00106
Si3 0.00046 0.00011 0.00047
Si4 -0.00048 0.00048 -0.00076
Si5 -0.00041 -0.00018 -0.00017
Si6 -0.00033 0.00015 0.00092
Si7 0.00738 0.00865 -0.00963
Si8 -0.00023 0.00085 -0.00013
Si9 0.00029 -0.00022 0.00077
Si10 0.02073 -0.01841 -0.00290
Si11 0.00329 0.00318 0.00234
Si12 0.00028 -0.00029 -0.00020
Si13 0.00062 -0.00027 0.00011
Si14 -0.00031 -0.00059 -0.00053
Si15 0.00140 -0.00056 0.00093
Si16 -0.00022 0.00033 -0.00069
Si17 -0.00091 0.00060 0.00043
Si18 0.00075 0.00041 0.00038
Si19 0.00951 0.01082 0.00946
Si20 -0.00080 0.00004 0.00044
Si21 -0.00009 0.00024 0.00108
Si22 0.02364 -0.02077 0.00435
Si23 0.03626 0.01534 -0.01248
Si24 -0.00035 -0.00070 -0.00067
Ni1 0.00023 -0.00011 -0.00001
Ni2 0.00005 0.00002 0.00308
Ni3 -0.00038 0.00029 -0.00116
Ni4 0.00052 0.00032 0.00082
Ni5 0.00013 0.00008 -0.00135
Ni6 -0.00057 0.00036 0.00037
Ni7 -0.14143 0.00396 -0.00316
Ni8 0.00042 -0.00188 -0.00085
Ni9 0.00011 -0.00627 -0.01236
Ni10 -0.00427 -0.00613 0.01901
Ni11 0.00272 -0.00709 -0.01196
Ni12 0.04957 0.00979 0.01506
Ni13 -0.00018 -0.00013 0.00067
Ni14 -0.00025 0.00047 -0.00130
Ni15 -0.00011 0.00069 -0.00139
Ni16 0.00013 0.00063 0.00050
Ni17 0.00020 0.00036 -0.00099
Ni18 -0.00054 -0.00014 0.00077
Ni19 -0.00219 0.01192 -0.00201
Ni20 -0.00014 -0.00073 -0.00140
Ni21 0.00008 -0.00223 -0.00035
Ni22 0.00136 -0.00352 -0.00024
Ni23 0.00040 -0.00015 0.00014
Ni24 -0.00782 -0.00069 -0.00122
In1 0.00053 -0.00055 0.00009
In2 0.00014 0.00017 -0.00048
In3 0.00044 -0.00035 0.00074
In4 -0.00035 0.00039 0.00126
In5 -0.00015 0.00069 0.00198
In6 0.00008 -0.00026 -0.00112
In7 -0.00031 -0.00063 0.00081
In8 0.00020 -0.00024 0.00021
In9 0.00012 0.00008 -0.00016
In10 0.00022 -0.00057 -0.00038
In11 0.00065 0.00077 0.00019
In12 -0.00050 0.00003 0.00150
In13 -0.00049 0.00045 0.00196
In14 0.00028 -0.00047 -0.00086
In15 -0.00042 -0.00019 -0.00129
In16 0.00034 0.00051 0.00034

Ni7 moved by -0.01500 0.00001 -0.00006; energy -245367.731919
Si1 0.00038 -0.00044 0.00002
Si2 -0.00027 -0.00112 0.00058
Si3 -0.00039 -0.00076 0.00083
Si4 -0.00048 0.00049 -0.00073
Si5 -0.00045 -0.00021 -0.00033
Si6 0.00055 0.00073 -0.00062
Si7 -0.00613 -0.01067 0.01107
Si8 -0.00030 0.00089 -0.00009
Si9 0.00022 -0.00011 0.00085
Si10 -0.02018 0.01987 0.00319
Si11 -0.00301 -0.00392 -0.00066
Si12 -0.00021 -0.00029 -0.00033
Si13 0.00064 -0.00036 0.00010
Si14 -0.00046 0.00120 0.00019
Si15 -0.00085 -0.00065 0.00103
Si16 -0.00023 0.00053 -0.00057
Si17 -0.00100 0.00037 -0.00024
Si18 0.00013 -0.00020 -0.00003
Si19 -0.00866 -0.01064 -0.00792
Si20 -0.00082 0.00007 0.00039
Si21 -0.00002 0.00002 0.00102
Si22 -0.02162 0.01730 -0.00372
Si23 -0.03586 -0.01343 0.01034
Si24 -0.00019 -0.00040 -0.00088
Ni1 0.00026 -0.00012 -0.00004
Ni2 0.00083 -0.00042 -0.00104
Ni3 -0.00031 0.00026 -0.00121
Ni4 0.00050 0.00029 0.00065
Ni5 0.00020 -0.00023 -0.00023
Ni6 -0.00072 0.00034 0.00080
Ni7 0.14011 -0.00251 0.00636
Ni8 0.00069 -0.00186 -0.00089
Ni9 0.00019 0.00634 0.01153
Ni10 0.00319 0.00499 -0.02099
Ni11 -0.00190 0.00601 0.01364
Ni12 -0.05342 -0.00998 -0.01759
Ni13 -0.00015 -0.00023 0.00062
Ni14 0.00161 -0.00009 0.00188
Ni15 0.00002 0.00067 -0.00157
Ni16 0.00014 0.00061 0.00070
Ni17 0.00041 0.00002 -0.00059
Ni18 -0.00044 -0.00018 0.00104
Ni19 0.00084 -0.01116 0.00000
Ni20 -0.00025 -0.00075 -0.00109
Ni21 -0.00065 0.00306 -0.00090
Ni22 -0.00261 0.00243 -0.00150
Ni23 0.00026 -0.00004 0.00007
Ni24 0.00744 0.00120 -0.00135
In1 0.00061 -0.00072 0.00017
In2 0.00006 0.00020 -0.00025
In3 -0.00002 -0.00031 0.00083
In4 -0.00050 0.00003 0.00056
In5 -0.00026 0.00083 0.00217
In6 0.00112 0.00109 -0.00135
In7 0.00035 0.00228 -0.00382
In8 0.00022 -0.00009 0.00026
In9 0.00018 0.00018 -0.00015
In10 0.00024 -0.00051 -0.00040
In11 0.00082 0.00038 0.00021
In12 -0.00052 0.00017 0.00092
In13 -0.00040 0.00020 0.00184
In14 0.00106 -0.00050 -0.00072
In15 -0.00019 -0.00055 -0.00233
In16 0.00019 0.00041 0.00034

Ni7 moved by -0.00337 0.01462 -0.00001; energy -245367.731975
Si1 0.00039 -0.00040 -0.00001
Si2 -0.00084 0.00002 0.00111
Si3 0.00037 0.00010 0.00083
Si4 -0.00051 0.00051 -0.00070
Si5 -0.00038 -0.00014 -0.00035
Si6 0.00035 0.00081 -0.00009
Si7 0.00900 0.01027 -0.00753
Si8 -0.00029 0.00089 -0.00026
Si9 0.00029 -0.00014 0.00076
Si10 -0.02303 0.01575 0.00329
Si11 0.00525 0.03504 0.01014
Si12 -0.00012 -0.00022 -0.00045
Si13 0.00063 -0.00032 0.00009
Si14 0.00081 0.00097 -0.00024
Si15 0.00003 0.00054 0.00104
Si16 -0.00025 0.00045 -0.00061
Si17 -0.00088 0.00052 -0.00018
Si18 0.00025 -0.00038 -0.00062
Si19 0.00855 0.00926 0.01181
Si20 -0.00080 0.00005 0.00027
Si21 -0.00006 0.00010 0.00103
Si22 -0.02243 0.01682 -0.00360
Si23 0.00246 0.00389 -0.00195
Si24 -0.00029 -0.00031 -0.00092
Ni1 0.00030 -0.00013 -0.00014
Ni2 0.00076 -0.00054 -0.00099
Ni3 -0.00032 0.00025 -0.00122
Ni4 0.00056 0.00032 0.00082
Ni5 0.00033 -0.00014 -0.00059
Ni6 -0.00067 0.00037 0.00080
Ni7 0.03363 -0.13352 0.00715
Ni8 0.00066 -0.00190 -0.00058
Ni9 -0.00617 -0.00160 0.01158
Ni10 -0.00505 -0.00472 -0.02152
Ni11 -0.00663 0.00040 0.01376
Ni12 0.00028 -0.00695 -0.00067
Ni13 -0.00015 -0.00016 0.00060
Ni14 0.00115 -0.00069 0.00213
Ni15 -0.00001 0.00064 -0.00152
Ni16 0.00021 0.00061 0.00075
Ni17 0.00049 0.00024 -0.00027
Ni18 -0.00049 -0.00020 0.00104
Ni19 0.01088 0.00152 -0.00026
Ni20 -0.00024 -0.00078 -0.00092
Ni21 -0.00279 0.00000 -0.00100
Ni22 -0.00397 0.00074 -0.00169
Ni23 0.00040 -0.00015 0.00025
Ni24 -0.00210 0.05280 -0.01808
In1 0.00068 -0.00063 0.00013
In2 0.00005 0.00017 -0.00036
In3 0.00013 -0.00039 0.00102
In4 -0.00060 0.00002 0.00021
In5 -0.00032 0.00072 0.00218
In6 0.00096 0.00031 -0.00116
In7 -0.00176 0.00004 -0.00402
In8 0.00035 -0.00015 0.00044
In9 0.00013 0.00012 -0.00021
In10 0.00019 -0.00053 -0.00028
In11 0.00102 0.00003 -0.00026
In12 -0.00056 0.00032 0.00099
In13 -0.00043 0.00045 0.00186
In14 0.00002 -0.00108 -0.00085
In15 0.00040 -0.00017 -0.00242
In16 0.00020 0.00028 0.00043

Ni7 moved by 0.00337 -0.01462 0.00001; energy -245367.731951
Si1 0.00035 -0.00040 0.00000
Si2 0.00091 0.00036 0.00039
Si3 -0.00030 -0.00076 0.00047
Si4 -0.00045 0.00046 -0.00079
Si5 -0.00048 -0.00025 -0.00016
Si6 -0.00012 0.00008 0.00038
Si7 -0.00758 -0.01193 0.00868
Si8 -0.00024 0.00085 0.00004
Si9 0.00021 -0.00019 0.00086
Si10 0.02335 -0.01457 -0.00300
Si11 -0.00566 -0.03793 -0.00952
Si12 0.00018 -0.00036 -0.00007
Si13 0.00062 -0.00031 0.00012
Si14 -0.00156 -0.00035 0.00002
Si15 0.00052 -0.00176 0.00092
Si16 -0.00020 0.00041 -0.00065
Si17 -0.00102 0.00046 0.00038
Si18 0.00063 0.00060 0.00099
Si19 -0.00739 -0.00882 -0.00995
Si20 -0.00081 0.00006 0.00056
Si21 -0.00005 0.00016 0.00108
Si22 0.02471 -0.02001 0.00422
Si23 -0.00412 -0.00319 0.00094
Si24 -0.00024 -0.00080 -0.00063
Ni1 0.00020 -0.00010 0.00009
Ni2 0.00012 0.00013 0.00303
Ni3 -0.00037 0.00030 -0.00115
Ni4 0.00047 0.00030 0.00065
Ni5 0.00001 -0.00001 -0.00098
Ni6 -0.00063 0.00032 0.00036
Ni7 -0.03585 0.13384 -0.00405
Ni8 0.00046 -0.00184 -0.00116
Ni9 0.00636 0.00155 -0.01240
Ni10 0.00413 0.00380 0.01955
Ni11 0.00763 -0.00126 -0.01210
Ni12 -0.00132 0.00763 -0.00061
Ni13 -0.00019 -0.00019 0.00068
Ni14 0.00022 0.00107 -0.00154
Ni15 -0.00007 0.00072 -0.00145
Ni16 0.00006 0.00062 0.00045
Ni17 0.00013 0.00014 -0.00133
Ni18 -0.00049 -0.00012 0.00077
Ni19 -0.01236 -0.00092 -0.00176
Ni20 -0.00016 -0.00070 -0.00157
Ni21 0.00223 0.00084 -0.00025
Ni22 0.00270 -0.00186 -0.00005
Ni23 0.00027 -0.00004 -0.00004
Ni24 0.00192 -0.04940 0.01427
In1 0.00047 -0.00064 0.00012
In2 0.00015 0.00019 -0.00037
In3 0.00030 -0.00029 0.00054
In4 -0.00026 0.00041 0.00161
In5 -0.00010 0.00080 0.00196
In6 0.00024 0.00050 -0.00131
In7 0.00176 0.00156 0.00100
In8 0.00007 -0.00018 0.00003
In9 0.00017 0.00014 -0.00010
In10 0.00027 -0.00056 -0.00050
In11 0.00047 0.00110 0.00066
In12 -0.00046 -0.00012 0.00144
In13 -0.00046 0.00021 0.00194
In14 0.00130 0.00011 -0.00075
In15 -0.00098 -0.00053 -0.00119
In16 0.00033 0.00065 0.00025

Ni7 moved by -0.00113 -0.00077 0.01494; energy -245367.731929
Si1 0.00021 -0.00031 0.00008
Si2 -0.00019 0.00070 0.00256
Si3 -0.00035 -0.00012 0.00158
Si4 -0.00038 0.00056 -0.00058
Si5 -0.00024 -0.00032 0.00011
Si6 -0.00015 -0.00047 0.00104
Si7 -0.01143 -0.01752 0.01306
Si8 -0.00030 0.00080 -0.00040
Si9 0.00036 0.00006 0.00088
Si10 -0.00507 0.00520 -0.00084
Si11 0.00140 0.01218 0.00683
Si12 -0.00004 -0.00056 -0.00096
Si13 0.00058 -0.00031 0.00018
Si14 -0.00104 0.00042 0.00164
Si15 0.00049 -0.00091 0.00158
Si16 -0.00033 0.00046 -0.00046
Si17 -0.00072 0.00024 -0.00017
Si18 0.00122 0.00059 0.00116
Si19 0.01197 0.01325 0.01151
Si20 -0.00085 0.00021 0.00009
Si21 -0.00010 -0.00012 0.00119
Si22 0.00367 -0.00366 0.00264
Si23 -0.01904 -0.00694 0.00782
Si24 -0.00026 -0.00010 -0.00150
Ni1 0.00027 0.00005 -0.00030
Ni2 0.00266 -0.00187 -0.00270
Ni3 -0.00036 0.00016 -0.00129
Ni4 0.00051 0.00030 0.00094
Ni5 -0.00003 0.00000 -0.00024
Ni6 -0.00085 0.00049 0.00054
Ni7 0.00467 0.01226 -0.13489
Ni8 0.00052 -0.00183 -0.00068
Ni9 -0.01067 0.00939 0.02474
Ni10 0.01748 -0.01419 0.04220
Ni11 -0.00881 0.00832 0.01297
Ni12 0.00954 0.00180 -0.00079
Ni13 -0.00036 -0.00022 0.00049
Ni14 -0.00141 0.00193 -0.00520
Ni15 0.00022 0.00066 -0.00156
Ni16 0.00016 0.00052 0.00112
Ni17 0.00008 0.00045 -0.00037
Ni18 -0.00032 -0.00030 0.00113
Ni19 -0.00219 -0.00006 -0.00233
Ni20 -0.00018 -0.00060 -0.00016
Ni21 0.00245 -0.00141 -0.00153
Ni22 -0.00241 0.00093 -0.00006
Ni23 0.00051 0.00005 0.00009
Ni24 0.00231 -0.01703 0.00071
In1 0.00043 -0.00059 0.00028
In2 0.00018 0.00005 -0.00032
In3 -0.00001 -0.00009 -0.00009
In4 -0.00027 -0.00057 0.00031
In5 -0.00035 0.00095 0.00196
In6 0.00073 -0.00090 -0.00048
In7 0.00539 -0.00344 0.01686
In8 0.00005 -0.00028 0.00000
In9 -0.00002 0.00031 0.00066
In10 0.00037 -0.00062 -0.00038
In11 0.00003 0.00096 -0.00035
In12 -0.00039 -0.00054 0.00081
In13 -0.00057 0.00043 0.00193
In14 0.00164 0.00012 -0.00026
In15 -0.00039 0.00005 -0.00359
In16 -0.00007 0.00102 0.00077

Ni7 moved by 0.00113 0.00077 -0.01494; energy -245367.732036
Si1 0.00051 -0.00049 -0.00007
Si2 0.00023 -0.00036 -0.00092
Si3 0.00042 -0.00054 -0.00017
Si4 -0.00057 0.00041 -0.00091
Si5 -0.00061 -0.00007 -0.00059
Si6 0.00038 0.00133 -0.00077
Si7 0.01222 0.01512 -0.01149
Si8 -0.00023 0.00094 0.00017
Si9 0.00014 -0.00040 0.00074
Si10 0.00754 -0.00550 0.00087
Si11 -0.00120 -0.01311 -0.00513
Si12 0.00011 0.00000 0.00043
Si13 0.00067 -0.00032 0.00005
Si14 0.00027 0.00022 -0.00186
Si15 0.00005 -0.00029 0.00036
Si16 -0.00013 0.00040 -0.00080
Si17 -0.00118 0.00073 0.00037
Si18 -0.00031 -0.00037 -0.00081
Si19 -0.01082 -0.01263 -0.00986
Si20 -0.00076 -0.00011 0.00073
Si21 -0.00002 0.00038 0.00090
Si22 -0.00340 0.00184 -0.00252
Si23 0.01805 0.00799 -0.00900
Si24 -0.00028 -0.00100 -0.00007
Ni1 0.00022 -0.00028 0.00024
Ni2 -0.00170 0.00140 0.00460
Ni3 -0.00033 0.00039 -0.00108
Ni4 0.00051 0.00031 0.00052
Ni5 0.00038 -0.00017 -0.00134
Ni6 -0.00045 0.00020 0.00062
Ni7 -0.00785 -0.01064 0.13449
Ni8 0.00060 -0.00191 -0.00104
Ni9 0.01014 -0.00870 -0.02427
Ni10 -0.01724 0.01224 -0.04201
Ni11 0.01025 -0.00972 -0.01168
Ni12 -0.01084 -0.00114 -0.00040
Ni13 0.00002 -0.00013 0.00078
Ni14 0.00272 -0.00151 0.00570
Ni15 -0.00030 0.00070 -0.00141
Ni16 0.00011 0.00071 0.00008
Ni17 0.00055 -0.00009 -0.00123
Ni18 -0.00066 -0.00001 0.00068
Ni19 0.00084 0.00069 0.00038
Ni20 -0.00022 -0.00088 -0.00231
Ni21 -0.00299 0.00224 0.00032
Ni22 0.00115 -0.00204 -0.00166
Ni23 0.00016 -0.00024 0.00012
Ni24 -0.00275 0.01807 -0.00319
In1 0.00071 -0.00068 0.00000
In2 0.00002 0.00032 -0.00040
In3 0.00042 -0.00056 0.00170
In4 -0.00059 0.00098 0.00149
In5 -0.00006 0.00058 0.00219
In6 0.00054 0.00174 -0.00201
In7 -0.00580 0.00537 -0.02128
In8 0.00037 -0.00005 0.00047
In9 0.00031 -0.00005 -0.00096
In10 0.00009 -0.00046 -0.00040
In11 0.00144 0.00018 0.00075
In12 -0.00063 0.00075 0.00158
In13 -0.00032 0.00022 0.00188
In14 -0.00031 -0.00115 -0.00135
In15 -0.00021 -0.00076 -0.00008
In16 0.00059 -0.00010 -0.00011

Ni8 moved by 0.01500 -0.00001 0.00006; energy -245367.732278
Si1 0.00130 0.00150 0.00060
Si2 0.00000 0.00018 0.00074
Si3 0.00000 -0.00034 0.00069
Si4 -0.00043 0.00080 -0.00069
Si5 -0.00074 -0.00046 0.00067
Si6 0.00000 0.00043 0.00021
Si7 0.00086 -0.00070 0.00050
Si8 0.01092 0.00762 -0.00891
Si9 0.02075 -0.01489 0.00021
Si10 0.00103 -0.00011 0.00014
Si11 0.00013 -0.00019 0.00091
Si12 0.00219 0.00667 0.00527
Si13 -0.00006 -0.00133 0.00005
Si14 -0.00042 0.00033 -0.00017
Si15 0.00034 -0.00065 0.00101
Si16 0.00107 0.00033 -0.00053
Si17 -0.00059 0.00089 0.00050
Si18 0.00051 0.00019 0.00038
Si19 0.00034 -0.00012 0.00070
Si20 0.00831 0.00993 0.00788
Si21 0.02628 -0.03546 0.00694
Si22 0.00022 -0.00090 0.00021
Si23 -0.00073 0.00029 -0.00050
Si24 0.03526 0.02038 -0.01583
Ni1 -0.00026 -0.00005 0.00235
Ni2 0.00047 -0.00013 0.00102
Ni3 -0.00035 -0.00819 -0.01857
Ni4 0.00015 -0.00601 0.02083
Ni5 0.00021 0.00000 -0.00110
Ni6 -0.00051 0.00057 -0.00012
Ni7 -0.00120 0.00069 0.00101
Ni8 -0.09513 0.00809 -0.00428
Ni9 0.00016 0.00000 -0.00057
Ni10 -0.00041 -0.00059 -0.00092
Ni11 0.00038 -0.00042 0.00135
Ni12 -0.00069 0.00021 -0.00050
Ni13 -0.00080 0.00038 -0.00181
Ni14 0.00067 0.00019 0.00038
Ni15 0.00065 -0.00079 -0.00169
Ni16 0.00117 -0.00252 0.00125
Ni17 0.00029 0.00015 -0.00091
Ni18 -0.00074 -0.00007 0.00026
Ni19 -0.00069 0.00034 -0.00097
Ni20 -0.00208 0.01496 -0.00143
Ni21 -0.00026 0.00041 -0.00064
Ni22 -0.00060 -0.00056 -0.00098
Ni23 -0.00993 -0.00108 -0.00016
Ni24 -0.00020 0.00040 -0.00138
In1 0.00057 -0.00062 -0.00010
In2 0.00002 0.00030 -0.00041
In3 0.00035 -0.00033 0.00059
In4 -0.00001 0.00021 0.00037
In5 0.00011 -0.00092 0.00583
In6 0.00059 0.00029 -0.00133
In7 0.00006 0.00077 -0.00166
In8 -0.00003 -0.00032 0.00119
In9 0.00018 0.00008 -0.00019
In10 0.00023 -0.00057 -0.00037
In11 0.00061 0.00054 0.00065
In12 -0.00029 0.00041 0.00124
In13 -0.00016 0.00020 0.00317
In14 0.00074 -0.00045 -0.00083
In15 -0.00033 -0.00033 -0.00184
In16 0.00053 0.00035 0.00027

Ni8 moved by -0.01500 0.00001 -0.00006; energy -245367.732265
Si1 -0.00054 -0.00228 -0.00068
Si2 0.00008 0.00018 0.00081
Si3 0.00007 -0.00032 0.00063
Si4 -0.00054 0.00015 -0.00078
Si5 -0.00011 0.00008 -0.00118
Si6 0.00023 0.00046 0.00009
Si7 0.00081 -0.00077 0.00039
Si8 -0.01099 -0.00538 0.00814
Si9 -0.01865 0.01315 0.00143
Si10 0.00114 0.00004 0.00008
Si11 0.00008 -0.00045 0.00083
Si12 -0.00229 -0.00731 -0.00580
Si13 0.00132 0.00072 0.00018
Si14 -0.00034 0.00027 -0.00013
Si15 0.00020 -0.00056 0.00094
Si16 -0.00152 0.00054 -0.00072
Si17 -0.00130 0.00008 -0.00030
Si18 0.00038 0.00002 -0.00003
Si19 0.00036 0.00003 0.00058
Si20 -0.01008 -0.01004 -0.00723
Si21 -0.02819 0.03758 -0.00508
Si22 0.00027 -0.00109 0.00009
Si23 -0.00101 0.00045 -0.00046
Si24 -0.03777 -0.02266 0.01527
Ni1 0.00074 -0.00018 -0.00239
Ni2 0.00042 -0.00027 0.00103
Ni3 -0.00044 0.00863 0.01600
Ni4 0.00108 0.00667 -0.01949
Ni5 0.00011 -0.00014 -0.00047
Ni6 -0.00080 0.00013 0.00128
Ni7 -0.00093 0.00055 0.00110
Ni8 0.09821 -0.01152 0.00320
Ni9 0.00011 -0.00001 -0.00050
Ni10 -0.00044 -0.00057 -0.00109
Ni11 0.00040 -0.00046 0.00068
Ni12 -0.00069 0.00043 -0.00084
Ni13 0.00045 -0.00072 0.00305
Ni14 0.00069 0.00019 0.00017
Ni15 -0.00064 0.00215 -0.00139
Ni16 -0.00096 0.00374 -0.00015
Ni17 0.00032 0.00023 -0.00068
Ni18 -0.00025 -0.00025 0.00153
Ni19 -0.00064 0.00029 -0.00097
Ni20 0.00175 -0.01661 -0.00095
Ni21 -0.00022 0.00036 -0.00068
Ni22 -0.00066 -0.00055 -0.00086
Ni23 0.01051 0.00126 0.00032
Ni24 -0.00023 0.00043 -0.00125
In1 0.00058 -0.00064 0.00035
In2 0.00017 0.00006 -0.00032
In3 0.00008 -0.00033 0.00097
In4 -0.00084 0.00022 0.00145
In5 -0.00061 0.00243 -0.00186
In6 0.00063 0.00053 -0.00114
In7 -0.00007 0.00087 -0.00137
In8 0.00044 -0.00006 -0.00068
In9 0.00012 0.00017 -0.00012
In10 0.00023 -0.00051 -0.00041
In11 0.00087 0.00060 -0.00024
In12 -0.00073 -0.00021 0.00120
In13 -0.00073 0.00054 0.00061
In14 0.00059 -0.00054 -0.00075
In15 -0.00027 -0.00039 -0.00180
In16 0.00003 0.00057 0.00042

Ni8 moved by -0.00337 0.01462 -0.00001; energy -245367.731770
Si1 -0.00053 -0.00089 -0.00011
Si2 0.00009 0.00014 0.00080
Si3 0.00004 -0.00029 0.00066
Si4 0.00012 0.00090 -0.00074
Si5 -0.00011 0.00032 -0.00071
Si6 0.00013 0.00044 0.00002
Si7 0.00075 -0.00069 0.00044
Si8 0.00993 0.01296 -0.00957
Si9 -0.01788 0.00981 0.00135
Si10 0.00105 -0.00005 0.00002
Si11 0.00002 -0.00022 0.00089
Si12 0.01078 0.05475 0.02080
Si13 0.00220 0.00133 -0.00104
Si14 -0.00035 0.00026 -0.00013
Si15 0.00025 -0.00062 0.00094
Si16 -0.00067 0.00161 -0.00088
Si17 -0.00124 -0.00004 -0.00086
Si18 0.00044 0.00019 -0.00005
Si19 0.00035 -0.00002 0.00060
Si20 0.00498 0.01016 0.01121
Si21 -0.03157 0.02694 -0.00237
Si22 0.00033 -0.00098 0.00014
Si23 -0.00079 0.00050 -0.00064
Si24 -0.00155 -0.00358 -0.00259
Ni1 0.00059 -0.00048 -0.00236
Ni2 0.00048 -0.00024 0.00094
Ni3 -0.00790 0.00008 0.01543
Ni4 -0.00526 -0.00317 -0.01715
Ni5 0.00017 -0.00007 -0.00048
Ni6 -0.00070 0.00015 0.00096
Ni7 -0.00105 0.00057 0.00111
Ni8 0.03164 -0.15922 0.00267
Ni9 0.00013 0.00006 -0.00048
Ni10 -0.00042 -0.00059 -0.00104
Ni11 0.00047 -0.00045 0.00084
Ni12 -0.00062 0.00036 -0.00056
Ni13 0.00031 -0.00114 0.00296
Ni14 0.00071 0.00020 0.00025
Ni15 -0.00189 0.00027 -0.00262
Ni16 -0.00280 0.00072 0.00119
Ni17 0.00031 0.00022 -0.00067
Ni18 -0.00030 -0.00011 0.00181
Ni19 -0.00070 0.00040 -0.00088
Ni20 0.01125 -0.00001 -0.00018
Ni21 -0.00024 0.00037 -0.00071
Ni22 -0.00056 -0.00058 -0.00086
Ni23 0.00021 0.05038 -0.01316
Ni24 -0.00026 0.00037 -0.00129
In1 0.00053 -0.00063 0.00022
In2 0.00023 0.00014 -0.00034
In3 0.00027 -0.00057 -0.00006
In4 -0.00065 0.00017 0.00110
In5 -0.00146 -0.00114 -0.00091
In6 0.00057 0.00063 -0.00122
In7 -0.00007 0.00083 -0.00135
In8 0.00018 0.00009 0.00078
In9 0.00009 0.00023 -0.00007
In10 0.00019 -0.00069 -0.00040
In11 0.00057 0.00054 0.00002
In12 -0.00026 -0.00010 0.00105
In13 -0.00138 0.00048 0.00079
In14 0.00047 -0.00054 -0.00093
In15 -0.00019 -0.00044 -0.00181
In16 0.00058 -0.00004 -0.00074

Ni8 moved by 0.00337 -0.01462 0.00001; energy -245367.731820
Si1 0.00125 0.00008 0.00016
Si2 -0.00001 0.00022 0.00075
Si3 0.00003 -0.00036 0.00067
Si4 -0.00109 0.00007 -0.00073
Si5 -0.00075 -0.00072 0.00022
Si6 0.00010 0.00045 0.00028
Si7 0.00091 -0.00078 0.00045
Si8 -0.01018 -0.01091 0.00901
Si9 0.02023 -0.01152 0.00022
Si10 0.00112 -0.00003 0.00021
Si11 0.00019 -0.00043 0.00084
Si12 -0.00997 -0.05233 -0.01990
Si13 -0.00095 -0.00197 0.00113
Si14 -0.00041 0.00035 -0.00017
Si15 0.00028 -0.00059 0.00102
Si16 0.00021 -0.00074 -0.00037
Si17 -0.00066 0.00101 0.00103
Si18 0.00045 0.00002 0.00041
Si19 0.00035 -0.00007 0.00068
Si20 -0.00707 -0.01065 -0.01099
Si21 0.02946 -0.02551 0.00435
Si22 0.00016 -0.00101 0.00017
Si23 -0.00094 0.00024 -0.00032
Si24 0.00089 0.00251 0.00097
Ni1 -0.00010 0.00026 0.00231
Ni2 0.00040 -0.00016 0.00111
Ni3 0.00731 0.00056 -0.01803
Ni4 0.00634 0.00356 0.01863
Ni5 0.00015 -0.00007 -0.00109
Ni6 -0.00060 0.00055 0.00020
Ni7 -0.00109 0.00068 0.00102
Ni8 -0.03077 0.15537 -0.00541
Ni9 0.00014 -0.00006 -0.00058
Ni10 -0.00043 -0.00057 -0.00098
Ni11 0.00031 -0.00043 0.00120
Ni12 -0.00075 0.00028 -0.00078
Ni13 -0.00066 0.00080 -0.00172
Ni14 0.00065 0.00018 0.00031
Ni15 0.00185 0.00103 -0.00042
Ni16 0.00305 0.00051 -0.00007
Ni17 0.00030 0.00017 -0.00091
Ni18 -0.00069 -0.00020 0.00001
Ni19 -0.00063 0.00023 -0.00106
Ni20 -0.01150 -0.00145 -0.00224
Ni21 -0.00024 0.00040 -0.00061
Ni22 -0.00069 -0.00052 -0.00097
Ni23 0.00016 -0.05289 0.01456
Ni24 -0.00017 0.00046 -0.00135
In1 0.00063 -0.00063 0.00003
In2 -0.00003 0.00023 -0.00040
In3 0.00016 -0.00009 0.00161
In4 -0.00019 0.00025 0.00073
In5 0.00100 0.00271 0.00496
In6 0.00065 0.00019 -0.00124
In7 0.00006 0.00082 -0.00168
In8 0.00026 -0.00045 -0.00027
In9 0.00022 0.00003 -0.00024
In10 0.00027 -0.00040 -0.00039
In11 0.00090 0.00062 0.00040
In12 -0.00075 0.00029 0.00139
In13 0.00047 0.00017 0.00297
In14 0.00085 -0.00045 -0.00066
In15 -0.00042 -0.00029 -0.00184
In16 -0.00004 0.00097 0.00145

Ni8 moved by -0.00113 -0.00077 0.01494; energy -245367.731859
Si1 -0.00017 -0.00026 0.00172
Si2 0.00002 0.00025 0.00081
Si3 0.00003 -0.00028 0.00068
Si4 -0.00107 0.00082 0.00022
Si5 -0.00081 -0.00127 0.00047
Si6 0.00027 0.00028 0.00070
Si7 0.00077 -0.00070 0.00018
Si8 -0.01351 -0.01495 0.01212
Si9 -0.00470 0.00398 0.00314
Si10 0.00110 0.00000 0.00017
Si11 0.00013 -0.00029 0.00052
Si12 0.00269 0.01784 0.00802
Si13 -0.00007 -0.00031 0.00239
Si14 -0.00036 0.00028 -0.00005
Si15 0.00020 -0.00057 0.00098
Si16 -0.00003 0.00010 -0.00014
Si17 -0.00007 0.00097 0.00067
Si18 0.00072 -0.00016 0.00002
Si19 0.00036 0.00013 0.00047
Si20 0.00905 0.01205 0.01031
Si21 0.00390 0.00168 0.00192
Si22 0.00021 -0.00115 0.00021
Si23 -0.00092 0.00059 -0.00089
Si24 -0.01409 -0.00817 0.00963
Ni1 0.00242 -0.00170 -0.00357
Ni2 0.00054 -0.00003 0.00080
Ni3 -0.01323 0.01200 0.02904
Ni4 0.01885 -0.01155 0.04364
Ni5 -0.00020 0.00016 -0.00094
Ni6 -0.00064 0.00029 0.00117
Ni7 -0.00104 0.00091 0.00124
Ni8 0.00418 0.00895 -0.15454
Ni9 0.00016 -0.00013 -0.00049
Ni10 -0.00043 -0.00047 -0.00087
Ni11 0.00066 -0.00058 0.00148
Ni12 -0.00047 0.00034 -0.00086
Ni13 -0.00224 0.00173 -0.00475
Ni14 0.00054 0.00008 0.00016
Ni15 0.00176 -0.00080 -0.00180
Ni16 -0.00095 0.00221 0.00131
Ni17 0.00047 0.00011 -0.00043
Ni18 -0.00053 -0.00005 0.00146
Ni19 -0.00072 0.00039 0.00010
Ni20 -0.00175 -0.00234 -0.00383
Ni21 -0.00010 0.00023 -0.00078
Ni22 -0.00061 -0.00064 -0.00059
Ni23 0.00161 -0.01781 -0.00031
Ni24 -0.00025 0.00049 -0.00164
In1 0.00066 -0.00069 0.00024
In2 0.00010 0.00021 -0.00015
In3 0.00026 -0.00096 0.00045
In4 -0.00078 -0.00011 -0.00227
In5 0.00684 -0.00292 0.04042
In6 0.00018 -0.00010 -0.00192
In7 -0.00005 0.00083 -0.00135
In8 -0.00034 -0.00173 0.00239
In9 0.00015 0.00008 0.00001
In10 0.00006 -0.00032 0.00040
In11 0.00152 0.00028 -0.00020
In12 -0.00057 0.00007 0.00113
In13 -0.00073 0.00135 0.00171
In14 0.00025 -0.00013 -0.00075
In15 -0.00011 -0.00026 -0.00191
In16 0.00088 0.00177 0.00251

Ni8 moved by 0.00113 0.00077 -0.01494; energy -245367.731807
Si1 0.00094 -0.00052 -0.00179
Si2 0.00006 0.00011 0.00074
Si3 0.00003 -0.00037 0.00065
Si4 0.00010 0.00015 -0.00181
Si5 -0.00004 0.00090 -0.00096
Si6 -0.00004 0.00061 -0.00042
Si7 0.00089 -0.00077 0.00070
Si8 0.01390 0.01782 -0.01322
Si9 0.00495 -0.00417 -0.00137
Si10 0.00107 -0.00007 0.00005
Si11 0.00008 -0.00037 0.00123
Si12 -0.00265 -0.01805 -0.00864
Si13 0.00131 -0.00034 -0.00227
Si14 -0.00039 0.00033 -0.00027
Si15 0.00034 -0.00064 0.00097
Si16 -0.00042 0.00076 -0.00110
Si17 -0.00184 -0.00001 -0.00048
Si18 0.00017 0.00037 0.00033
Si19 0.00033 -0.00022 0.00081
Si20 -0.01109 -0.01264 -0.00985
Si21 -0.00371 -0.00177 0.00041
Si22 0.00029 -0.00085 0.00010
Si23 -0.00082 0.00016 -0.00007
Si24 0.01294 0.00693 -0.01110
Ni1 -0.00198 0.00153 0.00365
Ni2 0.00034 -0.00037 0.00125
Ni3 0.01348 -0.01228 -0.03314
Ni4 -0.01893 0.01292 -0.04445
Ni5 0.00053 -0.00029 -0.00062
Ni6 -0.00069 0.00044 0.00001
Ni7 -0.00110 0.00033 0.00085
Ni8 -0.00318 -0.01259 0.15529
Ni9 0.00011 0.00013 -0.00057
Ni10 -0.00041 -0.00070 -0.00114
Ni11 0.00011 -0.00029 0.00053
Ni12 -0.00090 0.00030 -0.00049
Ni13 0.00192 -0.00211 0.00606
Ni14 0.00082 0.00030 0.00041
Ni15 -0.00177 0.00210 -0.00124
Ni16 0.00120 -0.00096 -0.00023
Ni17 0.00013 0.00028 -0.00116
Ni18 -0.00049 -0.00025 0.00035
Ni19 -0.00062 0.00024 -0.00205
Ni20 0.00135 0.00082 0.00135
Ni21 -0.00039 0.00054 -0.00054
Ni22 -0.00065 -0.00047 -0.00124
Ni23 -0.00096 0.01742 0.00041
Ni24 -0.00017 0.00034 -0.00100
In1 0.00048 -0.00057 0.00000
In2 0.00009 0.00016 -0.00061
In3 0.00016 0.00032 0.00112
In4 -0.00008 0.00052 0.00408
In5 -0.00677 0.00415 -0.03364
In6 0.00106 0.00092 -0.00053
In7 0.00003 0.00082 -0.00167
In8 0.00066 0.00134 -0.00183
In9 0.00016 0.00018 -0.00033
In10 0.00042 -0.00078 -0.00121
In11 -0.00002 0.00087 0.00064
In12 -0.00043 0.00015 0.00132
In13 -0.00018 -0.00066 0.00208
In14 0.00108 -0.00088 -0.00081
In15 -0.00049 -0.00046 -0.00175
In16 -0.00034 -0.00079 -0.00179

Ni9 moved by 0.01500 -0.00001 0.00006; energy -245367.731285
Si1 0.00031 -0.00036 0.00004
Si2 0.04909 0.01943 -0.01270
Si3 0.00649 -0.00389 0.01640
Si4 -0.00053 0.00046 -0.00075
Si5 -0.00042 -0.00024 -0.00022
Si6 0.00010 -0.00146 -0.00112
Si7 0.00039 0.00473 0.00399
Si8 -0.00025 0.00085 -0.00019
Si9 0.00025 -0.00012 0.00082
Si10 0.00539 -0.00203 0.01101
Si11 0.00001 -0.00320 -0.00019
Si12 -0.00003 -0.00028 -0.00032
Si13 0.00063 -0.00032 0.00011
Si14 -0.00074 0.00651 0.00386
Si15 0.00234 -0.00242 0.00175
Si16 -0.00027 0.00042 -0.00070
Si17 -0.00082 0.00056 -0.00010
Si18 0.00095 -0.00012 0.00036
Si19 0.05030 0.01922 -0.01380
Si20 -0.00080 0.00008 0.00041
Si21 -0.00011 0.00018 0.00105
Si22 0.00298 -0.00280 0.00143
Si23 0.00094 0.00053 -0.00025
Si24 -0.00022 -0.00062 -0.00081
Ni1 0.00027 -0.00004 -0.00001
Ni2 0.00043 -0.00553 -0.00654
Ni3 -0.00033 0.00018 -0.00124
Ni4 0.00047 0.00034 0.00083
Ni5 0.00072 0.00024 -0.00221
Ni6 -0.00070 0.00039 0.00086
Ni7 -0.00113 -0.00582 -0.00968
Ni8 0.00058 -0.00187 -0.00084
Ni9 -0.22288 0.06954 0.00912
Ni10 0.05285 -0.05710 -0.00428
Ni11 -0.00113 0.00118 0.00233
Ni12 -0.00032 0.00159 0.00256
Ni13 -0.00018 -0.00020 0.00080
Ni14 0.00098 -0.00231 0.00241
Ni15 0.00000 0.00061 -0.00155
Ni16 0.00016 0.00063 0.00076
Ni17 0.00054 0.00122 0.00257
Ni18 -0.00043 -0.00006 0.00092
Ni19 -0.00035 -0.00195 0.00067
Ni20 -0.00019 -0.00072 -0.00106
Ni21 0.00046 0.01775 -0.00110
Ni22 0.05195 -0.05550 -0.00375
Ni23 0.00028 -0.00009 0.00009
Ni24 -0.00034 0.00047 -0.00242
In1 0.00078 -0.00069 -0.00068
In2 0.00004 0.00032 -0.00030
In3 0.00030 -0.00039 0.00058
In4 -0.00030 0.00029 0.00090
In5 -0.00025 0.00070 0.00195
In6 0.00064 0.00053 -0.00096
In7 0.00002 0.00096 -0.00217
In8 0.00017 -0.00012 0.00028
In9 0.00033 0.00016 -0.00011
In10 0.00012 -0.00050 -0.00011
In11 0.00068 0.00045 0.00012
In12 -0.00054 0.00014 0.00129
In13 -0.00043 0.00034 0.00181
In14 0.00061 -0.00041 -0.00079
In15 -0.00011 -0.00034 -0.00155
In16 0.00022 0.00050 0.00044

Ni9 moved by -0.01500 0.00001 -0.00006; energy -245367.731374
Si1 0.00041 -0.00044 -0.00004
Si2 -0.05260 -0.02071 0.01565
Si3 -0.00648 0.00326 -0.01473
Si4 -0.00043 0.00051 -0.00073
Si5 -0.00044 -0.00014 -0.00029
Si6 0.00013 0.00230 0.00145
Si7 0.00132 -0.00611 -0.00317
Si8 -0.00027 0.00089 -0.00004
Si9 0.00026 -0.00021 0.00079
Si10 -0.00319 0.00193 -0.01108
Si11 0.00020 0.00259 0.00191
Si12 0.00009 -0.00030 -0.00020
Si13 0.00062 -0.00031 0.00010
Si14 -0.00007 -0.00601 -0.00410
Si15 -0.00176 0.00120 0.00021
Si16 -0.00019 0.00045 -0.00056
Si17 -0.00108 0.00040 0.00030
Si18 -0.00007 0.00036 0.00012
Si19 -0.04615 -0.01777 0.01368
Si20 -0.00081 0.00003 0.00042
Si21 -0.00001 0.00008 0.00105
Si22 -0.00251 0.00079 -0.00114
Si23 -0.00268 0.00019 -0.00080
Si24 -0.00032 -0.00048 -0.00073
Ni1 0.00022 -0.00019 -0.00004
Ni2 0.00047 0.00523 0.00878
Ni3 -0.00036 0.00037 -0.00113
Ni4 0.00055 0.00028 0.00064
Ni5 -0.00039 -0.00037 0.00056
Ni6 -0.00060 0.00031 0.00029
Ni7 -0.00105 0.00698 0.01168
Ni8 0.00054 -0.00187 -0.00090
Ni9 0.22344 -0.06951 -0.01041
Ni10 -0.05162 0.05345 0.00237
Ni11 0.00192 -0.00205 -0.00031
Ni12 -0.00107 -0.00091 -0.00386
Ni13 -0.00016 -0.00015 0.00049
Ni14 0.00027 0.00278 -0.00193
Ni15 -0.00009 0.00075 -0.00141
Ni16 0.00011 0.00060 0.00044
Ni17 0.00006 -0.00085 -0.00418
Ni18 -0.00055 -0.00025 0.00089
Ni19 -0.00086 0.00247 -0.00253
Ni20 -0.00020 -0.00076 -0.00141
Ni21 -0.00099 -0.01691 -0.00020
Ni22 -0.05533 0.05692 0.00183
Ni23 0.00038 -0.00009 0.00011
Ni24 -0.00010 0.00034 -0.00014
In1 0.00035 -0.00056 0.00094
In2 0.00017 0.00004 -0.00042
In3 0.00013 -0.00028 0.00098
In4 -0.00055 0.00014 0.00091
In5 -0.00016 0.00081 0.00219
In6 0.00058 0.00029 -0.00151
In7 -0.00002 0.00068 -0.00087
In8 0.00024 -0.00022 0.00018
In9 -0.00002 0.00009 -0.00020
In10 0.00034 -0.00059 -0.00068
In11 0.00079 0.00069 0.00030
In12 -0.00048 0.00007 0.00116
In13 -0.00046 0.00031 0.00197
In14 0.00072 -0.00058 -0.00080
In15 -0.00051 -0.00038 -0.00210
In16 0.00031 0.00042 0.00023

Ni9 moved by -0.00337 0.01462 -0.00001; energy -245367.731374
Si1 0.00041 -0.00042 0.00000
Si2 0.00617 0.00125 -0.00312
Si3 -0.00482 0.00538 -0.01481
Si4 -0.00048 0.00042 -0.00068
Si5 -0.00047 -0.00019 -0.00028
Si6 -0.00027 0.00087 0.00011
Si7 0.00753 0.04759 0.01345
Si8 -0.00025 0.00087 -0.00010
Si9 0.00030 -0.00019 0.00082
Si10 -0.00177 0.00361 -0.01114
Si11 -0.00009 0.00152 0.00039
Si12 0.00005 -0.00022 -0.00023
Si13 0.00061 -0.00030 0.00013
Si14 0.00824 0.05592 0.01520
Si15 -0.00191 0.00103 0.00014
Si16 -0.00028 0.00039 -0.00064
Si17 -0.00094 0.00059 0.00033
Si18 -0.00140 -0.00042 0.00154
Si19 0.00557 0.00052 -0.00310
Si20 -0.00078 0.00000 0.00039
Si21 -0.00003 0.00015 0.00107
Si22 -0.00198 0.00143 -0.00122
Si23 -0.00357 -0.00034 0.00077
Si24 -0.00029 -0.00053 -0.00070
Ni1 0.00021 -0.00012 -0.00024
Ni2 -0.00482 -0.00147 0.00879
Ni3 -0.00046 0.00034 -0.00111
Ni4 0.00054 0.00032 0.00060
Ni5 0.00109 0.00043 -0.00416
Ni6 -0.00059 0.00034 0.00026
Ni7 -0.00720 -0.00090 0.01163
Ni8 0.00056 -0.00181 -0.00100
Ni9 0.11803 -0.20195 -0.01048
Ni10 -0.06458 0.03787 0.00234
Ni11 0.00228 -0.00163 -0.00023
Ni12 -0.00070 0.00024 0.00046
Ni13 -0.00007 -0.00015 0.00062
Ni14 -0.00200 -0.00002 -0.00197
Ni15 -0.00012 0.00072 -0.00143
Ni16 0.00019 0.00057 0.00048
Ni17 0.00050 0.00077 0.00056
Ni18 -0.00042 -0.00008 0.00088
Ni19 -0.00282 -0.00003 -0.00263
Ni20 -0.00015 -0.00079 -0.00126
Ni21 0.01642 0.00521 -0.00007
Ni22 -0.06896 0.04036 0.00173
Ni23 0.00037 -0.00008 0.00003
Ni24 0.00111 0.00101 -0.00444
In1 0.00040 -0.00046 0.00095
In2 0.00019 0.00011 -0.00061
In3 0.00010 -0.00037 0.00097
In4 -0.00052 0.00016 0.00091
In5 -0.00007 0.00076 0.00221
In6 0.00067 0.00040 -0.00132
In7 0.00004 0.00079 -0.00096
In8 0.00012 -0.00016 0.00013
In9 0.00013 0.00026 -0.00021
In10 0.00041 -0.00053 -0.00042
In11 0.00082 0.00066 0.00023
In12 -0.00050 0.00003 0.00113
In13 -0.00041 0.00030 0.00202
In14 0.00077 -0.00035 -0.00103
In15 -0.00035 -0.00020 -0.00207
In16 0.00024 0.00051 0.00036

Ni9 moved by 0.00337 -0.01462 0.00001; energy -245367.731283
Si1 0.00032 -0.00038 0.00000
Si2 -0.00599 -0.00081 0.00475
Si3 0.00484 -0.00598 0.01650
Si4 -0.00049 0.00055 -0.00081
Si5 -0.00039 -0.00020 -0.00023
Si6 0.00047 0.00000 0.00031
Si7 -0.00658 -0.05272 -0.01397
Si8 -0.00027 0.00086 -0.00013
Si9 0.00021 -0.00014 0.00079
Si10 0.00397 -0.00370 0.01107
Si11 0.00032 -0.00216 0.00126
Si12 0.00001 -0.00035 -0.00029
Si13 0.00064 -0.00033 0.00008
Si14 -0.00821 -0.05146 -0.01407
Si15 0.00247 -0.00228 0.00183
Si16 -0.00018 0.00047 -0.00062
Si17 -0.00096 0.00039 -0.00013
Si18 0.00233 0.00064 -0.00115
Si19 -0.00496 -0.00067 0.00431
Si20 -0.00083 0.00011 0.00044
Si21 -0.00008 0.00011 0.00104
Si22 0.00249 -0.00340 0.00150
Si23 0.00180 0.00107 -0.00175
Si24 -0.00025 -0.00057 -0.00085
Ni1 0.00028 -0.00011 0.00019
Ni2 0.00560 0.00101 -0.00656
Ni3 -0.00023 0.00021 -0.00125
Ni4 0.00049 0.00030 0.00086
Ni5 -0.00075 -0.00056 0.00257
Ni6 -0.00071 0.00036 0.00088
Ni7 0.00514 0.00220 -0.00962
Ni8 0.00056 -0.00194 -0.00074
Ni9 -0.11773 0.20162 0.00915
Ni10 0.06665 -0.04051 -0.00426
Ni11 -0.00149 0.00075 0.00224
Ni12 -0.00066 0.00043 -0.00172
Ni13 -0.00026 -0.00019 0.00067
Ni14 0.00325 0.00048 0.00245
Ni15 0.00003 0.00064 -0.00154
Ni16 0.00009 0.00066 0.00071
Ni17 0.00010 -0.00040 -0.00223
Ni18 -0.00057 -0.00025 0.00093
Ni19 0.00161 0.00056 0.00077
Ni20 -0.00024 -0.00069 -0.00121
Ni21 -0.01697 -0.00439 -0.00123
Ni22 0.06474 -0.03995 -0.00365
Ni23 0.00029 -0.00011 0.00017
Ni24 -0.00158 -0.00017 0.00185
In1 0.00073 -0.00078 -0.00070
In2 0.00002 0.00025 -0.00013
In3 0.00033 -0.00030 0.00059
In4 -0.00033 0.00027 0.00090
In5 -0.00034 0.00076 0.00193
In6 0.00054 0.00042 -0.00114
In7 -0.00004 0.00084 -0.00208
In8 0.00030 -0.00018 0.00033
In9 0.00018 -0.00001 -0.00010
In10 0.00005 -0.00057 -0.00035
In11 0.00065 0.00049 0.00019
In12 -0.00052 0.00018 0.00131
In13 -0.00048 0.00035 0.00176
In14 0.00056 -0.00064 -0.00056
In15 -0.00025 -0.00052 -0.00158
In16 0.00029 0.00040 0.00032

Ni9 moved by -0.00113 -0.00077 0.01494; energy -245367.732090
Si1 0.00043 -0.00042 -0.00029
Si2 -0.02219 -0.01003 0.00878
Si3 0.01899 -0.01580 0.04766
Si4 -0.00049 0.00051 -0.00078
Si5 -0.00025 -0.00033 -0.00034
Si6 -0.00002 0.00189 -0.00062
Si7 0.00466 0.01494 0.00604
Si8 -0.00021 0.00085 -0.00009
Si9 0.00025 -0.00020 0.00082
Si10 0.01516 -0.01177 0.03540
Si11 0.00044 0.00207 -0.00038
Si12 0.00014 -0.00026 -0.00024
Si13 0.00058 -0.00029 0.00000
Si14 0.00349 0.01583 0.00544
Si15 -0.00033 -0.00010 0.00172
Si16 -0.00024 0.00040 -0.00065
Si17 -0.00096 0.00047 0.00027
Si18 -0.00088 -0.00002 -0.00070
Si19 -0.02136 -0.00994 0.00874
Si20 -0.00077 0.00004 0.00046
Si21 -0.00006 0.00014 0.00105
Si22 -0.00080 -0.00008 0.00031
Si23 -0.00287 -0.00070 -0.00186
Si24 -0.00030 -0.00056 -0.00071
Ni1 0.00017 -0.00030 0.00002
Ni2 -0.01040 0.00910 0.02180
Ni3 -0.00039 0.00034 -0.00111
Ni4 0.00053 0.00029 0.00071
Ni5 -0.00106 -0.00148 0.00307
Ni6 -0.00055 0.00028 0.00039
Ni7 -0.01229 0.01040 0.02478
Ni8 0.00052 -0.00183 -0.00082
Ni9 0.02343 -0.00301 -0.12651
Ni10 0.00116 0.00001 -0.01675
Ni11 0.00280 -0.00238 -0.00146
Ni12 -0.00013 0.00140 0.00345
Ni13 0.00000 -0.00004 0.00068
Ni14 0.00161 -0.00021 -0.00084
Ni15 -0.00012 0.00074 -0.00146
Ni16 0.00011 0.00061 0.00056
Ni17 0.00137 0.00144 0.00248
Ni18 -0.00072 0.00001 0.00114
Ni19 0.00046 -0.00034 -0.00149
Ni20 -0.00013 -0.00073 -0.00132
Ni21 -0.00210 -0.00061 -0.00565
Ni22 0.00110 0.00000 -0.01596
Ni23 0.00038 -0.00011 0.00008
Ni24 -0.00126 -0.00057 0.00334
In1 0.00091 -0.00091 -0.00065
In2 0.00024 -0.00014 -0.00033
In3 0.00004 -0.00025 0.00062
In4 -0.00059 0.00010 0.00094
In5 -0.00015 0.00076 0.00223
In6 0.00084 0.00029 -0.00119
In7 0.00033 0.00041 -0.00241
In8 0.00018 -0.00016 -0.00001
In9 0.00006 0.00019 0.00091
In10 0.00056 -0.00061 -0.00041
In11 0.00082 0.00051 0.00003
In12 -0.00038 0.00015 0.00114
In13 -0.00036 0.00034 0.00202
In14 0.00074 -0.00052 -0.00066
In15 -0.00020 -0.00028 -0.00161
In16 0.00007 0.00047 0.00021

Ni9 moved by 0.00113 0.00077 -0.01494; energy -245367.732000
Si1 0.00029 -0.00038 0.00029
Si2 0.02174 0.01024 -0.00723
Si3 -0.01736 0.01393 -0.04330
Si4 -0.00047 0.00046 -0.00070
Si5 -0.00060 -0.00006 -0.00018
Si6 0.00025 -0.00102 0.00101
Si7 -0.00296 -0.01649 -0.00502
Si8 -0.00031 0.00089 -0.00015
Si9 0.00025 -0.00013 0.00079
Si10 -0.01432 0.01273 -0.03765
Si11 -0.00023 -0.00274 0.00205
Si12 -0.00008 -0.00032 -0.00027
Si13 0.00067 -0.00034 0.00021
Si14 -0.00429 -0.01520 -0.00586
Si15 0.00089 -0.00114 0.00032
Si16 -0.00022 0.00047 -0.00060
Si17 -0.00094 0.00050 -0.00006
Si18 0.00177 0.00024 0.00116
Si19 0.02262 0.01001 -0.00743
Si20 -0.00083 0.00007 0.00036
Si21 -0.00005 0.00012 0.00105
Si22 0.00129 -0.00190 -0.00005
Si23 0.00117 0.00146 0.00082
Si24 -0.00024 -0.00054 -0.00083
Ni1 0.00032 0.00007 -0.00004
Ni2 0.01044 -0.00879 -0.01843
Ni3 -0.00030 0.00021 -0.00126
Ni4 0.00049 0.00033 0.00076
Ni5 0.00137 0.00136 -0.00469
Ni6 -0.00074 0.00041 0.00073
Ni7 0.01106 -0.00993 -0.02416
Ni8 0.00060 -0.00191 -0.00092
Ni9 -0.02343 0.00324 0.12481
Ni10 -0.00260 -0.00069 0.01479
Ni11 -0.00208 0.00155 0.00355
Ni12 -0.00122 -0.00073 -0.00476
Ni13 -0.00032 -0.00031 0.00063
Ni14 -0.00031 0.00063 0.00136
Ni15 0.00003 0.00062 -0.00149
Ni16 0.00016 0.00063 0.00064
Ni17 -0.00079 -0.00106 -0.00411
Ni18 -0.00027 -0.00032 0.00065
Ni19 -0.00175 0.00093 -0.00040
Ni20 -0.00027 -0.00075 -0.00116
Ni21 0.00161 0.00139 0.00435
Ni22 -0.00175 -0.00160 0.01414
Ni23 0.00027 -0.00008 0.00013
Ni24 0.00083 0.00138 -0.00595
In1 0.00020 -0.00033 0.00089
In2 -0.00003 0.00050 -0.00040
In3 0.00039 -0.00041 0.00094
In4 -0.00025 0.00034 0.00088
In5 -0.00026 0.00075 0.00191
In6 0.00038 0.00054 -0.00130
In7 -0.00035 0.00124 -0.00063
In8 0.00025 -0.00018 0.00048
In9 0.00025 0.00006 -0.00124
In10 -0.00009 -0.00049 -0.00038
In11 0.00064 0.00065 0.00040
In12 -0.00064 0.00006 0.00130
In13 -0.00053 0.00031 0.00177
In14 0.00060 -0.00048 -0.00096
In15 -0.00041 -0.00045 -0.00203
In16 0.00047 0.00045 0.00047

Ni10 moved by 0.01500 -0.00001 0.00006; energy -245367.731449
Si1 0.00040 -0.00038 0.00011
Si2 0.03369 0.01022 0.00832
Si3 0.00845 -0.00115 -0.00560
Si4 -0.00037 0.00052 -0.00074
Si5 -0.00015 -0.00005 -0.00015
Si6 0.00127 0.00057 -0.00197
Si7 0.03461 0.00918 0.00892
Si8 -0.00029 0.00090 -0.00015
Si9 0.00026 -0.00025 0.00086
Si10 0.00153 -0.00085 -0.00138
Si11 0.00047 -0.00073 0.00257
Si12 -0.00006 -0.00025 -0.00027
Si13 0.00068 -0.00031 0.00030
Si14 0.00167 0.00356 -0.00223
Si15 0.00131 -0.00172 -0.00059
Si16 -0.00026 0.00034 -0.00063
Si17 -0.00116 0.00052 0.00017
Si18 0.00088 -0.00018 0.00166
Si19 0.00245 0.00385 -0.00150
Si20 -0.00078 0.00001 0.00039
Si21 -0.00004 0.00019 0.00103
Si22 0.01234 -0.00631 -0.01397
Si23 0.00024 0.00165 -0.00299
Si24 -0.00029 -0.00059 -0.00070
Ni1 0.00019 -0.00010 0.00004
Ni2 0.00203 -0.00324 -0.00057
Ni3 -0.00041 0.00032 -0.00116
Ni4 0.00053 0.00027 0.00056
Ni5 0.00163 -0.00026 -0.00247
Ni6 -0.00054 0.00015 0.00068
Ni7 -0.00469 -0.00499 0.01806
Ni8 0.00058 -0.00186 -0.00088
Ni9 0.05129 -0.05405 0.00240
Ni10 -0.20090 0.09297 -0.02701
Ni11 -0.00018 0.00014 0.00275
Ni12 0.00189 0.00041 -0.00351
Ni13 -0.00008 -0.00013 0.00030
Ni14 -0.00285 -0.00620 0.01784
Ni15 -0.00005 0.00070 -0.00153
Ni16 0.00021 0.00063 0.00050
Ni17 0.00014 -0.00087 0.00031
Ni18 -0.00048 -0.00004 0.00098
Ni19 0.00115 -0.00286 -0.00231
Ni20 -0.00024 -0.00076 -0.00133
Ni21 0.05102 -0.05388 0.00414
Ni22 0.00121 0.01500 -0.00097
Ni23 0.00037 -0.00007 0.00010
Ni24 -0.00033 -0.00102 0.00005
In1 0.00059 -0.00090 0.00027
In2 0.00021 0.00032 -0.00025
In3 0.00022 -0.00022 0.00098
In4 -0.00035 0.00020 0.00084
In5 -0.00016 0.00074 0.00208
In6 0.00066 0.00061 -0.00117
In7 -0.00029 0.00078 -0.00163
In8 0.00020 -0.00025 0.00019
In9 -0.00025 0.00004 -0.00032
In10 0.00039 -0.00043 -0.00048
In11 0.00064 0.00079 0.00033
In12 -0.00057 -0.00012 0.00116
In13 -0.00047 0.00036 0.00197
In14 0.00080 -0.00057 -0.00087
In15 -0.00030 -0.00081 -0.00179
In16 0.00035 0.00049 0.00024

Ni10 moved by -0.01500 0.00001 -0.00006; energy -245367.731543
Si1 0.00033 -0.00042 -0.00010
Si2 -0.03068 -0.00872 -0.00572
Si3 -0.00853 0.00054 0.00728
Si4 -0.00059 0.00045 -0.00075
Si5 -0.00071 -0.00035 -0.00037
Si6 -0.00102 0.00034 0.00221
Si7 -0.03595 -0.01184 -0.00920
Si8 -0.00024 0.00084 -0.00008
Si9 0.00026 -0.00008 0.00075
Si10 0.00066 0.00078 0.00164
Si11 -0.00023 0.00012 -0.00077
Si12 0.00012 -0.00033 -0.00025
Si13 0.00057 -0.00031 -0.00008
Si14 -0.00249 -0.00298 0.00198
Si15 -0.00077 0.00050 0.00250
Si16 -0.00020 0.00053 -0.00063
Si17 -0.00073 0.00044 0.00000
Si18 0.00000 0.00036 -0.00138
Si19 -0.00169 -0.00393 0.00272
Si20 -0.00084 0.00010 0.00044
Si21 -0.00007 0.00007 0.00107
Si22 -0.01175 0.00419 0.01375
Si23 -0.00200 -0.00093 0.00208
Si24 -0.00025 -0.00051 -0.00086
Ni1 0.00030 -0.00014 -0.00010
Ni2 -0.00107 0.00279 0.00267
Ni3 -0.00028 0.00023 -0.00121
Ni4 0.00050 0.00034 0.00091
Ni5 -0.00134 0.00013 0.00095
Ni6 -0.00075 0.00055 0.00050
Ni7 0.00274 0.00628 -0.01600
Ni8 0.00054 -0.00189 -0.00086
Ni9 -0.05313 0.05653 -0.00342
Ni10 0.20021 -0.09405 0.02525
Ni11 0.00094 -0.00100 -0.00074
Ni12 -0.00318 0.00026 0.00212
Ni13 -0.00025 -0.00022 0.00099
Ni14 0.00401 0.00650 -0.01725
Ni15 -0.00004 0.00066 -0.00143
Ni16 0.00006 0.00060 0.00069
Ni17 0.00048 0.00128 -0.00189
Ni18 -0.00051 -0.00028 0.00083
Ni19 -0.00253 0.00350 0.00034
Ni20 -0.00015 -0.00072 -0.00115
Ni21 -0.04943 0.05224 -0.00545
Ni22 -0.00252 -0.01606 -0.00087
Ni23 0.00029 -0.00011 0.00010
Ni24 -0.00013 0.00181 -0.00268
In1 0.00057 -0.00037 -0.00001
In2 -0.00002 0.00006 -0.00047
In3 0.00020 -0.00046 0.00058
In4 -0.00050 0.00023 0.00097
In5 -0.00025 0.00078 0.00206
In6 0.00056 0.00021 -0.00130
In7 0.00028 0.00087 -0.00142
In8 0.00022 -0.00010 0.00027
In9 0.00056 0.00022 0.00003
In10 0.00005 -0.00066 -0.00028
In11 0.00083 0.00036 0.00008
In12 -0.00044 0.00032 0.00127
In13 -0.00041 0.00030 0.00181
In14 0.00053 -0.00041 -0.00072
In15 -0.00031 0.00008 -0.00187
In16 0.00018 0.00043 0.00044

Ni10 moved by -0.00337 0.01462 -0.00001; energy -245367.731557
Si1 0.00036 -0.00041 -0.00011
Si2 0.00272 0.00298 0.00294
Si3 -0.00278 0.00773 0.00747
Si4 -0.00054 0.00044 -0.00074
Si5 -0.00034 0.00010 -0.00036
Si6 -0.00023 0.00087 -0.00150
Si7 0.00423 0.00207 0.00247
Si8 -0.00026 0.00086 -0.00011
Si9 0.00027 -0.00012 0.00078
Si10 0.00013 0.00009 0.00162
Si11 0.00098 0.00118 0.00320
Si12 0.00015 -0.00030 -0.00033
Si13 0.00066 -0.00025 -0.00009
Si14 0.00129 0.03132 -0.00615
Si15 -0.00107 0.00012 0.00256
Si16 -0.00025 0.00056 -0.00064
Si17 -0.00085 0.00029 -0.00003
Si18 0.00031 0.00125 0.00225
Si19 0.00302 0.03604 -0.00806
Si20 -0.00089 0.00010 0.00040
Si21 -0.00008 0.00010 0.00107
Si22 -0.00763 0.00961 0.01368
Si23 -0.00128 0.00046 -0.00190
Si24 -0.00031 -0.00060 -0.00084
Ni1 0.00025 -0.00001 0.00028
Ni2 -0.00284 0.00059 0.00252
Ni3 -0.00027 0.00024 -0.00122
Ni4 0.00049 0.00039 0.00089
Ni5 -0.00083 -0.00059 -0.00182
Ni6 -0.00087 0.00040 0.00052
Ni7 -0.00561 -0.00372 -0.01642
Ni8 0.00054 -0.00189 -0.00075
Ni9 -0.06690 0.03996 -0.00351
Ni10 0.13563 -0.17277 0.02448
Ni11 0.00104 -0.00079 -0.00079
Ni12 -0.00211 -0.00006 -0.00186
Ni13 -0.00015 -0.00024 0.00061
Ni14 -0.00455 -0.00436 -0.01716
Ni15 -0.00001 0.00066 -0.00145
Ni16 0.00012 0.00062 0.00077
Ni17 -0.00028 0.00161 0.00089
Ni18 -0.00035 -0.00013 0.00085
Ni19 -0.00434 0.00126 0.00051
Ni20 -0.00015 -0.00069 -0.00126
Ni21 -0.06178 0.03623 -0.00539
Ni22 0.01411 0.00503 -0.00089
Ni23 0.00032 -0.00012 0.00016
Ni24 -0.00069 0.00270 0.00115
In1 0.00033 -0.00070 -0.00004
In2 0.00017 0.00038 -0.00028
In3 0.00026 -0.00044 0.00051
In4 -0.00042 0.00024 0.00092
In5 -0.00020 0.00082 0.00207
In6 0.00054 0.00052 -0.00109
In7 -0.00007 0.00058 -0.00141
In8 0.00022 -0.00008 0.00032
In9 0.00015 -0.00026 0.00001
In10 0.00032 -0.00042 -0.00051
In11 0.00072 0.00040 0.00005
In12 -0.00047 0.00026 0.00128
In13 -0.00047 0.00027 0.00175
In14 0.00077 -0.00056 -0.00085
In15 -0.00041 -0.00024 -0.00183
In16 0.00016 0.00040 0.00040

Ni10 moved by 0.00337 -0.01462 0.00001; energy -245367.731469
Si1 0.00037 -0.00039 0.00012
Si2 -0.00266 -0.00257 -0.00134
Si3 0.00278 -0.00824 -0.00579
Si4 -0.00041 0.00052 -0.00075
Si5 -0.00051 -0.00048 -0.00016
Si6 0.00049 0.00002 0.00171
Si7 -0.00256 -0.00359 -0.00164
Si8 -0.00027 0.00088 -0.00013
Si9 0.00024 -0.00021 0.00083
Si10 0.00204 -0.00017 -0.00135
Si11 -0.00075 -0.00180 -0.00142
Si12 -0.00009 -0.00028 -0.00019
Si13 0.00059 -0.00037 0.00031
Si14 -0.00246 -0.03380 0.00687
Si15 0.00162 -0.00134 -0.00064
Si16 -0.00021 0.00031 -0.00062
Si17 -0.00105 0.00066 0.00020
Si18 0.00056 -0.00106 -0.00194
Si19 -0.00184 -0.03304 0.00826
Si20 -0.00072 0.00001 0.00042
Si21 -0.00004 0.00016 0.00103
Si22 0.00827 -0.01166 -0.01390
Si23 -0.00048 0.00024 0.00102
Si24 -0.00023 -0.00050 -0.00071
Ni1 0.00024 -0.00022 -0.00033
Ni2 0.00378 -0.00107 -0.00042
Ni3 -0.00042 0.00031 -0.00116
Ni4 0.00054 0.00022 0.00057
Ni5 0.00115 0.00044 0.00026
Ni6 -0.00043 0.00029 0.00066
Ni7 0.00345 0.00476 0.01846
Ni8 0.00058 -0.00186 -0.00098
Ni9 0.06425 -0.03843 0.00249
Ni10 -0.13650 0.17148 -0.02628
Ni11 -0.00027 -0.00008 0.00279
Ni12 0.00077 0.00074 0.00052
Ni13 -0.00018 -0.00011 0.00067
Ni14 0.00594 0.00495 0.01775
Ni15 -0.00008 0.00070 -0.00152
Ni16 0.00016 0.00061 0.00043
Ni17 0.00087 -0.00118 -0.00241
Ni18 -0.00063 -0.00017 0.00096
Ni19 0.00298 -0.00060 -0.00247
Ni20 -0.00024 -0.00079 -0.00121
Ni21 0.06410 -0.03692 0.00408
Ni22 -0.01542 -0.00609 -0.00096
Ni23 0.00035 -0.00007 0.00005
Ni24 0.00025 -0.00195 -0.00383
In1 0.00082 -0.00058 0.00029
In2 0.00003 -0.00001 -0.00042
In3 0.00016 -0.00024 0.00106
In4 -0.00044 0.00019 0.00088
In5 -0.00021 0.00070 0.00208
In6 0.00067 0.00030 -0.00139
In7 0.00005 0.00107 -0.00164
In8 0.00020 -0.00026 0.00014
In9 0.00015 0.00051 -0.00030
In10 0.00013 -0.00067 -0.00027
In11 0.00076 0.00075 0.00037
In12 -0.00055 -0.00006 0.00115
In13 -0.00042 0.00039 0.00203
In14 0.00056 -0.00042 -0.00074
In15 -0.00019 -0.00047 -0.00183
In16 0.00037 0.00052 0.00028

Ni10 moved by -0.00113 -0.00077 0.01494; energy -245367.731812
Si1 0.00028 -0.00033 0.00008
Si2 0.00650 0.00378 0.00723
Si3 -0.00956 0.00642 0.02191
Si4 -0.00034 0.00048 -0.00101
Si5 -0.00050 -0.00016 0.00000
Si6 -0.00086 -0.00072 0.00378
Si7 0.00843 0.00292 0.00646
Si8 -0.00028 0.00086 -0.00015
Si9 0.00023 -0.00013 0.00082
Si10 0.00066 0.00051 -0.00029
Si11 0.00084 -0.00090 0.00332
Si12 -0.00004 -0.00028 -0.00046
Si13 0.00064 -0.00037 0.00003
Si14 -0.00298 -0.01164 0.00736
Si15 0.00041 -0.00070 0.00140
Si16 -0.00016 0.00030 -0.00087
Si17 -0.00121 0.00068 0.00035
Si18 0.00125 0.00123 0.00345
Si19 -0.00228 -0.01276 0.00762
Si20 -0.00075 0.00000 0.00033
Si21 -0.00009 0.00014 0.00096
Si22 -0.01543 0.01077 0.03205
Si23 -0.00039 -0.00031 0.00223
Si24 -0.00021 -0.00046 -0.00086
Ni1 0.00026 0.00009 0.00026
Ni2 0.00143 -0.00074 0.00060
Ni3 -0.00026 0.00020 -0.00115
Ni4 0.00037 0.00030 0.00070
Ni5 0.00190 0.00126 0.00082
Ni6 -0.00041 0.00014 0.00089
Ni7 0.01864 -0.01461 0.04213
Ni8 0.00064 -0.00188 -0.00074
Ni9 -0.00390 0.00513 -0.01659
Ni10 -0.01573 0.02050 -0.15714
Ni11 -0.00121 0.00097 0.00195
Ni12 0.00091 0.00174 0.00208
Ni13 -0.00039 -0.00022 0.00086
Ni14 0.02112 -0.01501 0.04813
Ni15 0.00008 0.00060 -0.00146
Ni16 0.00013 0.00073 0.00065
Ni17 -0.00053 -0.00189 0.00031
Ni18 -0.00094 0.00018 0.00173
Ni19 0.00057 -0.00017 -0.00054
Ni20 -0.00024 -0.00074 -0.00086
Ni21 -0.00379 0.00513 -0.01599
Ni22 -0.00212 -0.00180 -0.00419
Ni23 0.00035 -0.00007 0.00009
Ni24 -0.00122 -0.00157 0.00102
In1 -0.00045 0.00023 0.00119
In2 0.00003 -0.00060 -0.00021
In3 0.00023 -0.00030 0.00084
In4 -0.00049 0.00006 0.00069
In5 -0.00010 0.00076 0.00206
In6 0.00090 0.00056 -0.00103
In7 -0.00073 0.00139 -0.00210
In8 0.00008 -0.00024 0.00020
In9 -0.00015 0.00040 -0.00191
In10 0.00094 -0.00035 -0.00029
In11 0.00058 0.00060 0.00038
In12 -0.00060 -0.00003 0.00080
In13 -0.00054 0.00039 0.00198
In14 0.00070 -0.00063 -0.00055
In15 -0.00044 -0.00043 -0.00163
In16 0.00022 0.00060 0.00027

Ni10 moved by 0.00113 0.00077 -0.01494; energy -245367.731847
Si1 0.00044 -0.00046 -0.00006
Si2 -0.00630 -0.00335 -0.00569
Si3 0.00854 -0.00620 -0.01885
Si4 -0.00062 0.00049 -0.00048
Si5 -0.00035 -0.00023 -0.00051
Si6 0.00112 0.00160 -0.00360
Si7 -0.00688 -0.00447 -0.00555
Si8 -0.00025 0.00088 -0.00007
Si9 0.00028 -0.00020 0.00078
Si10 0.00151 -0.00058 0.00049
Si11 -0.00064 0.00029 -0.00148
Si12 0.00010 -0.00030 -0.00005
Si13 0.00061 -0.00026 0.00019
Si14 0.00216 0.01178 -0.00758
Si15 0.00012 -0.00051 0.00059
Si16 -0.00030 0.00057 -0.00039
Si17 -0.00069 0.00028 -0.00020
Si18 -0.00036 -0.00104 -0.00320
Si19 0.00305 0.01313 -0.00640
Si20 -0.00087 0.00011 0.00051
Si21 -0.00002 0.00012 0.00114
Si22 0.01739 -0.01393 -0.03418
Si23 -0.00139 0.00105 -0.00308
Si24 -0.00033 -0.00064 -0.00069
Ni1 0.00022 -0.00033 -0.00030
Ni2 -0.00048 0.00027 0.00149
Ni3 -0.00043 0.00035 -0.00122
Ni4 0.00066 0.00031 0.00076
Ni5 -0.00157 -0.00140 -0.00229
Ni6 -0.00088 0.00055 0.00030
Ni7 -0.02201 0.01678 -0.04227
Ni8 0.00048 -0.00186 -0.00100
Ni9 0.00475 -0.00558 0.01537
Ni10 0.01438 -0.02128 0.15569
Ni11 0.00201 -0.00186 0.00001
Ni12 -0.00226 -0.00108 -0.00353
Ni13 0.00007 -0.00012 0.00043
Ni14 -0.01843 0.01443 -0.04509
Ni15 -0.00017 0.00076 -0.00152
Ni16 0.00015 0.00050 0.00055
Ni17 0.00113 0.00225 -0.00181
Ni18 -0.00006 -0.00048 0.00008
Ni19 -0.00196 0.00085 -0.00142
Ni20 -0.00015 -0.00074 -0.00161
Ni21 0.00272 -0.00389 0.01472
Ni22 0.00085 0.00069 0.00236
Ni23 0.00032 -0.00011 0.00012
Ni24 0.00079 0.00240 -0.00375
In1 0.00163 -0.00152 -0.00093
In2 0.00016 0.00099 -0.00048
In3 0.00019 -0.00037 0.00073
In4 -0.00038 0.00037 0.00111
In5 -0.00032 0.00076 0.00208
In6 0.00032 0.00025 -0.00147
In7 0.00072 0.00026 -0.00096
In8 0.00035 -0.00010 0.00026
In9 0.00046 -0.00015 0.00162
In10 -0.00050 -0.00073 -0.00046
In11 0.00090 0.00054 0.00003
In12 -0.00042 0.00024 0.00163
In13 -0.00035 0.00026 0.00180
In14 0.00064 -0.00035 -0.00106
In15 -0.00018 -0.00027 -0.00202
In16 0.00031 0.00031 0.00040

Ni11 moved by 0.01500 -0.00001 0.00006; energy -245367.732056
Si1 0.00039 -0.00044 0.00002
Si2 -0.00021 0.00023 0.00088
Si3 0.00043 -0.00061 0.00096
Si4 -0.00048 0.00048 -0.00077
Si5 -0.00049 -0.00016 -0.00022
Si6 0.00015 0.00060 0.00000
Si7 0.00146 -0.00042 0.00020
Si8 -0.00020 0.00093 -0.00019
Si9 0.00043 -0.00013 0.00077
Si10 0.00263 0.00050 0.00140
Si11 0.04503 0.02014 -0.01911
Si12 0.00034 -0.00023 -0.00077
Si13 0.00064 -0.00032 0.00006
Si14 -0.00030 0.00040 0.00011
Si15 0.00013 -0.00047 0.00114
Si16 -0.00022 0.00044 -0.00061
Si17 -0.00101 0.00051 -0.00005
Si18 0.00045 0.00004 0.00048
Si19 -0.00038 -0.00007 0.00109
Si20 -0.00084 0.00000 0.00021
Si21 -0.00010 0.00006 0.00106
Si22 -0.00441 -0.00602 0.01466
Si23 0.00059 0.01207 0.00281
Si24 -0.00059 -0.00050 -0.00082
Ni1 0.00026 -0.00011 0.00003
Ni2 0.00067 -0.00035 0.00013
Ni3 -0.00036 0.00026 -0.00111
Ni4 0.00048 0.00030 0.00084
Ni5 0.00023 -0.00023 -0.00085
Ni6 -0.00071 0.00039 0.00059
Ni7 0.00120 -0.00600 -0.00837
Ni8 0.00055 -0.00179 -0.00058
Ni9 -0.00139 0.00156 0.00185
Ni10 -0.00095 -0.00004 -0.00261
Ni11 -0.12115 -0.01304 0.00273
Ni12 0.02684 0.00398 0.00947
Ni13 -0.00015 -0.00021 0.00061
Ni14 0.00074 0.00021 0.00045
Ni15 0.00002 0.00068 -0.00155
Ni16 0.00012 0.00064 0.00061
Ni17 0.00032 0.00010 -0.00114
Ni18 -0.00041 -0.00017 0.00088
Ni19 -0.00202 -0.00298 0.00085
Ni20 -0.00003 -0.00076 -0.00096
Ni21 0.00036 0.00044 -0.00174
Ni22 -0.00027 -0.00057 -0.00107
Ni23 0.00025 -0.00004 0.00024
Ni24 -0.00419 0.00158 -0.00365
In1 0.00054 -0.00063 0.00019
In2 0.00012 0.00021 -0.00028
In3 -0.00018 0.00065 0.00264
In4 -0.00083 -0.00072 -0.00054
In5 -0.00030 0.00095 0.00267
In6 0.00724 0.01242 -0.01939
In7 0.02196 -0.01863 0.01061
In8 0.00049 -0.00027 0.00027
In9 0.00008 0.00011 -0.00014
In10 0.00022 -0.00050 -0.00044
In11 0.00159 0.00019 0.00017
In12 -0.00031 0.00048 0.00088
In13 -0.00046 0.00023 0.00197
In14 0.00416 0.01128 0.01225
In15 0.02167 -0.01701 -0.01026
In16 0.00019 0.00038 0.00048

Ni11 moved by -0.01500 0.00001 -0.00006; energy -245367.732105
Si1 0.00034 -0.00036 -0.00002
Si2 0.00028 0.00012 0.00067
Si3 -0.00037 -0.00005 0.00036
Si4 -0.00048 0.00049 -0.00071
Si5 -0.00037 -0.00023 -0.00029
Si6 0.00008 0.00029 0.00029
Si7 0.00018 -0.00106 0.00069
Si8 -0.00033 0.00081 -0.00004
Si9 0.00007 -0.00020 0.00084
Si10 -0.00047 -0.00052 -0.00114
Si11 -0.04727 -0.02237 0.02251
Si12 -0.00028 -0.00034 0.00025
Si13 0.00061 -0.00031 0.00015
Si14 -0.00046 0.00022 -0.00041
Si15 0.00042 -0.00074 0.00081
Si16 -0.00024 0.00043 -0.00065
Si17 -0.00088 0.00046 0.00023
Si18 0.00044 0.00018 -0.00013
Si19 0.00108 -0.00002 0.00018
Si20 -0.00078 0.00011 0.00061
Si21 -0.00002 0.00020 0.00104
Si22 0.00461 0.00413 -0.01463
Si23 -0.00247 -0.01145 -0.00373
Si24 0.00005 -0.00060 -0.00073
Ni1 0.00023 -0.00011 -0.00009
Ni2 0.00022 -0.00006 0.00192
Ni3 -0.00033 0.00029 -0.00127
Ni4 0.00055 0.00032 0.00063
Ni5 0.00009 0.00009 -0.00072
Ni6 -0.00058 0.00030 0.00058
Ni7 -0.00339 0.00748 0.01102
Ni8 0.00057 -0.00195 -0.00115
Ni9 0.00167 -0.00159 -0.00297
Ni10 0.00014 -0.00112 0.00064
Ni11 0.12335 0.01256 -0.00150
Ni12 -0.02685 -0.00290 -0.00984
Ni13 -0.00019 -0.00014 0.00066
Ni14 0.00061 0.00017 0.00011
Ni15 -0.00011 0.00069 -0.00142
Ni16 0.00016 0.00059 0.00059
Ni17 0.00028 0.00028 -0.00044
Ni18 -0.00057 -0.00015 0.00094
Ni19 0.00067 0.00366 -0.00292
Ni20 -0.00036 -0.00072 -0.00150
Ni21 -0.00085 0.00035 0.00046
Ni22 -0.00101 -0.00053 -0.00076
Ni23 0.00042 -0.00015 -0.00004
Ni24 0.00376 -0.00058 0.00095
In1 0.00061 -0.00064 0.00006
In2 0.00007 0.00016 -0.00045
In3 0.00061 -0.00133 -0.00109
In4 -0.00001 0.00116 0.00237
In5 -0.00012 0.00057 0.00146
In6 -0.00585 -0.01114 0.01633
In7 -0.02289 0.02138 -0.01419
In8 -0.00007 -0.00007 0.00020
In9 0.00022 0.00015 -0.00017
In10 0.00024 -0.00058 -0.00035
In11 -0.00013 0.00097 0.00025
In12 -0.00070 -0.00031 0.00154
In13 -0.00042 0.00042 0.00181
In14 -0.00275 -0.01248 -0.01405
In15 -0.02139 0.01522 0.00599
In16 0.00034 0.00054 0.00021

Ni11 moved by -0.00337 0.01462 -0.00001; energy -245367.732099
Si1 0.00032 -0.00045 0.00005
Si2 0.00015 0.00026 0.00051
Si3 -0.00041 0.00006 0.00023
Si4 -0.00043 0.00046 -0.00070
Si5 -0.00037 -0.00025 -0.00027
Si6 -0.00001 0.00038 0.00004
Si7 0.00093 -0.00136 -0.00023
Si8 -0.00029 0.00092 0.00001
Si9 0.00019 -0.00007 0.00073
Si10 0.00121 0.00166 -0.00134
Si11 0.01205 0.00380 -0.00246
Si12 0.00014 -0.00047 -0.00018
Si13 0.00067 -0.00030 0.00016
Si14 -0.00030 0.00004 -0.00024
Si15 0.00044 -0.00073 0.00078
Si16 -0.00017 0.00044 -0.00059
Si17 -0.00091 0.00038 0.00025
Si18 0.00064 0.00019 0.00040
Si19 0.00051 0.00053 0.00089
Si20 -0.00082 0.00001 0.00044
Si21 -0.00003 0.00010 0.00115
Si22 -0.00378 -0.00649 -0.01415
Si23 0.00880 0.04827 0.01900
Si24 -0.00036 -0.00056 -0.00014
Ni1 0.00022 -0.00011 0.00001
Ni2 0.00019 0.00007 0.00185
Ni3 -0.00035 0.00032 -0.00118
Ni4 0.00041 0.00031 0.00063
Ni5 0.00015 -0.00004 -0.00044
Ni6 -0.00062 0.00030 0.00048
Ni7 -0.00813 0.00149 0.01183
Ni8 0.00059 -0.00190 -0.00108
Ni9 0.00207 -0.00119 -0.00295
Ni10 0.00026 -0.00094 0.00080
Ni11 0.01531 -0.11908 0.00492
Ni12 0.00157 -0.00320 0.00239
Ni13 -0.00015 -0.00020 0.00057
Ni14 0.00066 0.00024 -0.00006
Ni15 -0.00001 0.00065 -0.00139
Ni16 0.00004 0.00064 0.00043
Ni17 0.00015 0.00023 -0.00072
Ni18 -0.00051 -0.00012 0.00085
Ni19 -0.00340 -0.00178 -0.00312
Ni20 -0.00021 -0.00064 -0.00148
Ni21 -0.00049 0.00101 0.00051
Ni22 -0.00060 -0.00032 -0.00066
Ni23 0.00036 0.00007 -0.00003
Ni24 -0.00289 0.02782 -0.01107
In1 0.00060 -0.00068 0.00017
In2 0.00010 0.00017 -0.00036
In3 -0.00005 -0.00113 0.00071
In4 -0.00057 0.00006 0.00033
In5 -0.00018 0.00096 0.00174
In6 0.01249 0.00572 -0.01541
In7 -0.02451 0.01945 -0.01449
In8 0.00031 -0.00034 0.00008
In9 0.00019 0.00007 -0.00006
In10 0.00022 -0.00050 -0.00044
In11 0.00127 0.00142 0.00101
In12 -0.00062 -0.00022 0.00131
In13 -0.00045 0.00024 0.00169
In14 0.00897 0.00528 0.01127
In15 -0.02084 0.01854 0.00661
In16 0.00034 0.00046 0.00038

Ni11 moved by 0.00337 -0.01462 0.00001; energy -245367.732120
Si1 0.00041 -0.00035 -0.00005
Si2 -0.00008 0.00010 0.00103
Si3 0.00047 -0.00071 0.00108
Si4 -0.00053 0.00051 -0.00078
Si5 -0.00048 -0.00014 -0.00024
Si6 0.00024 0.00050 0.00025
Si7 0.00072 -0.00010 0.00111
Si8 -0.00024 0.00082 -0.00023
Si9 0.00032 -0.00026 0.00088
Si10 0.00092 -0.00174 0.00159
Si11 -0.01172 -0.00427 0.00425
Si12 -0.00009 -0.00012 -0.00034
Si13 0.00059 -0.00033 0.00006
Si14 -0.00044 0.00058 -0.00006
Si15 0.00010 -0.00049 0.00117
Si16 -0.00029 0.00042 -0.00067
Si17 -0.00098 0.00059 -0.00006
Si18 0.00025 0.00003 -0.00005
Si19 0.00019 -0.00061 0.00039
Si20 -0.00079 0.00010 0.00038
Si21 -0.00008 0.00015 0.00095
Si22 0.00410 0.00476 0.01416
Si23 -0.00959 -0.04493 -0.01838
Si24 -0.00017 -0.00053 -0.00141
Ni1 0.00027 -0.00012 -0.00007
Ni2 0.00070 -0.00048 0.00019
Ni3 -0.00034 0.00024 -0.00120
Ni4 0.00062 0.00031 0.00083
Ni5 0.00018 -0.00009 -0.00114
Ni6 -0.00068 0.00039 0.00068
Ni7 0.00573 -0.00025 -0.00915
Ni8 0.00054 -0.00185 -0.00067
Ni9 -0.00178 0.00118 0.00182
Ni10 -0.00108 -0.00024 -0.00276
Ni11 -0.01460 0.11695 -0.00381
Ni12 -0.00310 0.00378 -0.00379
Ni13 -0.00018 -0.00016 0.00070
Ni14 0.00069 0.00015 0.00063
Ni15 -0.00008 0.00071 -0.00158
Ni16 0.00023 0.00060 0.00077
Ni17 0.00046 0.00016 -0.00086
Ni18 -0.00047 -0.00020 0.00097
Ni19 0.00201 0.00242 0.00105
Ni20 -0.00019 -0.00084 -0.00099
Ni21 -0.00001 -0.00024 -0.00178
Ni22 -0.00068 -0.00077 -0.00116
Ni23 0.00031 -0.00025 0.00024
Ni24 0.00233 -0.02847 0.00942
In1 0.00055 -0.00059 0.00008
In2 0.00010 0.00019 -0.00037
In3 0.00049 0.00043 0.00086
In4 -0.00027 0.00036 0.00147
In5 -0.00024 0.00056 0.00239
In6 -0.01115 -0.00498 0.01283
In7 0.02321 -0.01706 0.01086
In8 0.00012 -0.00001 0.00040
In9 0.00011 0.00019 -0.00026
In10 0.00024 -0.00059 -0.00034
In11 0.00021 -0.00026 -0.00064
In12 -0.00040 0.00043 0.00112
In13 -0.00043 0.00042 0.00210
In14 -0.00798 -0.00647 -0.01327
In15 0.02153 -0.02001 -0.01092
In16 0.00019 0.00046 0.00030

Ni11 moved by -0.00113 -0.00077 0.01494; energy -245367.731860
Si1 0.00037 -0.00038 0.00012
Si2 -0.00043 0.00013 0.00041
Si3 -0.00003 -0.00026 0.00070
Si4 -0.00050 0.00045 -0.00078
Si5 -0.00048 -0.00017 -0.00013
Si6 0.00000 0.00047 0.00021
Si7 0.00132 -0.00156 0.00106
Si8 -0.00021 0.00093 -0.00034
Si9 0.00044 -0.00018 0.00094
Si10 0.00158 -0.00057 0.00030
Si11 -0.03257 -0.01432 0.00798
Si12 0.00045 -0.00046 -0.00063
Si13 0.00066 -0.00035 0.00012
Si14 -0.00043 0.00078 -0.00054
Si15 0.00014 -0.00053 0.00084
Si16 -0.00020 0.00041 -0.00059
Si17 -0.00092 0.00052 0.00009
Si18 0.00033 0.00025 0.00012
Si19 0.00128 -0.00041 0.00103
Si20 -0.00106 0.00021 0.00020
Si21 -0.00019 0.00005 0.00112
Si22 0.01705 -0.01331 0.08318
Si23 0.00337 0.02591 0.00299
Si24 -0.00002 -0.00073 -0.00069
Ni1 0.00028 0.00000 -0.00022
Ni2 0.00035 -0.00014 0.00179
Ni3 -0.00042 0.00015 -0.00088
Ni4 0.00054 0.00031 0.00070
Ni5 0.00023 0.00022 -0.00012
Ni6 -0.00062 0.00032 0.00075
Ni7 -0.01402 0.01172 0.01364
Ni8 0.00089 -0.00199 -0.00038
Ni9 0.00149 -0.00104 -0.00309
Ni10 0.00133 -0.00205 0.00012
Ni11 0.01284 0.01203 -0.15451
Ni12 0.01037 0.00265 0.00100
Ni13 -0.00029 -0.00018 0.00039
Ni14 0.00082 0.00007 0.00004
Ni15 0.00005 0.00072 -0.00140
Ni16 0.00016 0.00055 0.00063
Ni17 0.00007 0.00006 -0.00013
Ni18 -0.00053 -0.00013 0.00117
Ni19 0.00196 -0.00095 -0.00130
Ni20 -0.00014 -0.00079 -0.00080
Ni21 -0.00084 0.00082 -0.00314
Ni22 -0.00069 -0.00055 -0.00045
Ni23 0.00060 0.00005 -0.00055
Ni24 0.00101 -0.01537 0.00247
In1 0.00057 -0.00059 0.00010
In2 0.00005 0.00012 -0.00036
In3 0.00077 0.00099 0.00351
In4 -0.00078 -0.00121 -0.00064
In5 -0.00056 0.00081 0.00229
In6 -0.01222 -0.01687 0.02252
In7 0.00635 -0.00450 0.00097
In8 0.00063 -0.00084 -0.00111
In9 0.00024 0.00009 -0.00024
In10 0.00030 -0.00053 -0.00037
In11 -0.00119 0.00230 0.00140
In12 0.00017 -0.00065 0.00187
In13 -0.00061 0.00044 0.00214
In14 0.00944 0.00978 0.01245
In15 -0.00894 0.00650 0.00094
In16 0.00037 0.00079 0.00109

Ni11 moved by 0.00113 0.00077 -0.01494; energy -245367.731816
Si1 0.00036 -0.00043 -0.00012
Si2 0.00049 0.00021 0.00113
Si3 0.00010 -0.00040 0.00063
Si4 -0.00046 0.00052 -0.00070
Si5 -0.00038 -0.00022 -0.00038
Si6 0.00024 0.00041 0.00007
Si7 0.00030 0.00010 -0.00014
Si8 -0.00033 0.00081 0.00011
Si9 0.00007 -0.00013 0.00067
Si10 0.00062 0.00045 -0.00012
Si11 0.03178 0.01328 -0.00619
Si12 -0.00041 -0.00013 0.00009
Si13 0.00060 -0.00028 0.00010
Si14 -0.00030 -0.00014 0.00024
Si15 0.00040 -0.00068 0.00113
Si16 -0.00026 0.00046 -0.00066
Si17 -0.00098 0.00045 0.00008
Si18 0.00055 -0.00004 0.00022
Si19 -0.00059 0.00033 0.00026
Si20 -0.00055 -0.00010 0.00060
Si21 0.00009 0.00019 0.00097
Si22 -0.01541 0.01054 -0.07769
Si23 -0.00509 -0.02475 -0.00408
Si24 -0.00052 -0.00032 -0.00087
Ni1 0.00021 -0.00022 0.00017
Ni2 0.00053 -0.00027 0.00024
Ni3 -0.00027 0.00039 -0.00149
Ni4 0.00048 0.00030 0.00076
Ni5 0.00009 -0.00036 -0.00146
Ni6 -0.00068 0.00038 0.00042
Ni7 0.01123 -0.00992 -0.01073
Ni8 0.00023 -0.00176 -0.00135
Ni9 -0.00122 0.00103 0.00198
Ni10 -0.00215 0.00087 -0.00203
Ni11 -0.01236 -0.01268 0.15219
Ni12 -0.01153 -0.00194 -0.00241
Ni13 -0.00005 -0.00017 0.00089
Ni14 0.00054 0.00031 0.00056
Ni15 -0.00012 0.00064 -0.00157
Ni16 0.00011 0.00068 0.00058
Ni17 0.00053 0.00034 -0.00146
Ni18 -0.00045 -0.00019 0.00065
Ni19 -0.00326 0.00157 -0.00064
Ni20 -0.00026 -0.00068 -0.00163
Ni21 0.00033 -0.00004 0.00185
Ni22 -0.00059 -0.00054 -0.00139
Ni23 0.00007 -0.00023 0.00076
Ni24 -0.00145 0.01574 -0.00507
In1 0.00057 -0.00068 0.00015
In2 0.00014 0.00025 -0.00037
In3 -0.00030 -0.00166 -0.00195
In4 -0.00008 0.00165 0.00246
In5 0.00013 0.00070 0.00184
In6 0.01438 0.01865 -0.02605
In7 -0.00642 0.00621 -0.00387
In8 -0.00018 0.00049 0.00159
In9 0.00006 0.00017 -0.00008
In10 0.00016 -0.00055 -0.00041
In11 0.00268 -0.00110 -0.00106
In12 -0.00121 0.00083 0.00048
In13 -0.00028 0.00024 0.00167
In14 -0.00854 -0.01138 -0.01455
In15 0.00844 -0.00732 -0.00456
In16 0.00018 0.00013 -0.00043

Ni12 moved by 0.01500 -0.00001 0.00006; energy -245367.731730
Si1 0.00040 -0.00043 0.00002
Si2 0.00105 0.00042 0.00101
Si3 -0.00018 -0.00035 0.00027
Si4 -0.00051 0.00048 -0.00074
Si5 -0.00047 -0.00022 -0.00024
Si6 0.00014 0.00053 -0.00025
Si7 0.00114 0.00103 0.00212
Si8 -0.00021 0.00086 -0.00024
Si9 0.00031 -0.00011 0.00075
Si10 0.00468 0.00909 0.00137
Si11 0.01852 -0.01230 -0.00546
Si12 0.00005 -0.00028 -0.00025
Si13 0.00063 -0.00035 0.00010
Si14 -0.00063 0.00033 0.00030
Si15 0.00025 -0.00043 0.00086
Si16 -0.00019 0.00043 -0.00060
Si17 -0.00093 0.00057 0.00007
Si18 0.00062 0.00009 0.00038
Si19 0.00037 -0.00098 -0.00056
Si20 -0.00086 0.00005 0.00033
Si21 -0.00011 0.00007 0.00098
Si22 0.03349 0.01151 -0.02140
Si23 0.03037 -0.02754 0.00214
Si24 -0.00042 -0.00036 -0.00059
Ni1 0.00030 -0.00013 -0.00008
Ni2 0.00053 -0.00004 0.00119
Ni3 -0.00031 0.00024 -0.00117
Ni4 0.00052 0.00034 0.00075
Ni5 0.00017 0.00015 -0.00071
Ni6 -0.00064 0.00031 0.00061
Ni7 0.05169 0.01378 0.01641
Ni8 0.00056 -0.00181 -0.00065
Ni9 0.00055 0.00003 0.00004
Ni10 0.00210 -0.00150 0.00076
Ni11 0.02655 0.00797 0.01413
Ni12 -0.16333 -0.00691 -0.00198
Ni13 -0.00017 -0.00013 0.00049
Ni14 0.00060 0.00026 -0.00004
Ni15 -0.00005 0.00069 -0.00146
Ni16 0.00012 0.00062 0.00061
Ni17 0.00031 -0.00045 -0.00084
Ni18 -0.00047 -0.00021 0.00091
Ni19 -0.00808 -0.00555 0.00125
Ni20 -0.00023 -0.00082 -0.00114
Ni21 0.00001 0.00169 -0.00173
Ni22 -0.00087 -0.00100 -0.00115
Ni23 0.00058 -0.00025 0.00019
Ni24 -0.00275 0.00648 -0.00200
In1 0.00052 -0.00072 0.00012
In2 0.00008 0.00026 -0.00039
In3 0.00041 -0.00002 0.00143
In4 -0.00021 0.00023 0.00095
In5 -0.00037 0.00069 0.00192
In6 -0.00075 0.00068 -0.00135
In7 0.00325 0.00417 -0.00672
In8 0.00061 -0.00023 0.00014
In9 0.00016 0.00021 -0.00017
In10 0.00028 -0.00062 -0.00047
In11 0.00035 0.00085 0.00025
In12 -0.00064 0.00010 0.00115
In13 -0.00038 0.00039 0.00164
In14 0.00144 -0.00241 -0.00079
In15 -0.00019 0.00006 -0.00285
In16 0.00026 0.00047 0.00034

Ni12 moved by -0.01500 0.00001 -0.00006; energy -245367.731815
Si1 0.00033 -0.00037 -0.00002
Si2 -0.00095 -0.00003 0.00055
Si3 0.00023 -0.00030 0.00104
Si4 -0.00045 0.00048 -0.00074
Si5 -0.00038 -0.00016 -0.00027
Si6 0.00009 0.00035 0.00054
Si7 0.00066 -0.00265 -0.00098
Si8 -0.00032 0.00088 0.00001
Si9 0.00020 -0.00022 0.00086
Si10 -0.00261 -0.00889 -0.00099
Si11 -0.01689 0.01026 0.00710
Si12 0.00001 -0.00030 -0.00027
Si13 0.00062 -0.00028 0.00012
Si14 -0.00015 0.00028 -0.00064
Si15 0.00030 -0.00080 0.00109
Si16 -0.00027 0.00043 -0.00066
Si17 -0.00096 0.00040 0.00011
Si18 0.00026 0.00013 -0.00003
Si19 0.00036 0.00094 0.00188
Si20 -0.00076 0.00006 0.00050
Si21 0.00000 0.00020 0.00113
Si22 -0.03527 -0.01486 0.02331
Si23 -0.03396 0.03038 -0.00333
Si24 -0.00011 -0.00074 -0.00095
Ni1 0.00019 -0.00010 0.00002
Ni2 0.00035 -0.00036 0.00090
Ni3 -0.00038 0.00031 -0.00120
Ni4 0.00051 0.00027 0.00071
Ni5 0.00015 -0.00028 -0.00086
Ni6 -0.00065 0.00038 0.00056
Ni7 -0.05132 -0.01167 -0.01319
Ni8 0.00056 -0.00194 -0.00109
Ni9 -0.00022 -0.00012 -0.00114
Ni10 -0.00293 0.00030 -0.00273
Ni11 -0.02711 -0.00925 -0.01285
Ni12 0.16328 0.00703 -0.00075
Ni13 -0.00017 -0.00023 0.00079
Ni14 0.00076 0.00013 0.00059
Ni15 -0.00004 0.00067 -0.00151
Ni16 0.00015 0.00062 0.00059
Ni17 0.00029 0.00083 -0.00074
Ni18 -0.00051 -0.00010 0.00091
Ni19 0.00664 0.00656 -0.00334
Ni20 -0.00016 -0.00066 -0.00133
Ni21 -0.00054 -0.00083 0.00039
Ni22 -0.00040 -0.00012 -0.00067
Ni23 0.00008 0.00007 0.00002
Ni24 0.00227 -0.00573 -0.00066
In1 0.00063 -0.00055 0.00013
In2 0.00011 0.00011 -0.00034
In3 0.00002 -0.00064 0.00012
In4 -0.00064 0.00019 0.00086
In5 -0.00005 0.00083 0.00222
In6 0.00194 0.00015 -0.00118
In7 -0.00295 -0.00229 0.00326
In8 -0.00018 -0.00010 0.00032
In9 0.00015 0.00004 -0.00015
In10 0.00018 -0.00047 -0.00031
In11 0.00113 0.00027 0.00017
In12 -0.00037 0.00011 0.00129
In13 -0.00050 0.00026 0.00215
In14 -0.00011 0.00145 -0.00080
In15 -0.00040 -0.00080 -0.00079
In16 0.00027 0.00045 0.00034

Ni12 moved by -0.00337 0.01462 -0.00001; energy -245367.731949
Si1 0.00034 -0.00039 -0.00001
Si2 -0.00024 0.00094 0.00088
Si3 0.00024 -0.00049 0.00069
Si4 -0.00045 0.00045 -0.00077
Si5 -0.00039 -0.00015 -0.00030
Si6 0.00018 0.00061 0.00050
Si7 0.00266 -0.00039 -0.00098
Si8 -0.00024 0.00089 -0.00010
Si9 0.00019 -0.00018 0.00085
Si10 0.00789 0.04312 0.01932
Si11 -0.01638 0.01027 0.00689
Si12 0.00003 -0.00029 -0.00032
Si13 0.00056 -0.00023 0.00012
Si14 -0.00030 0.00028 -0.00065
Si15 0.00008 -0.00056 0.00118
Si16 -0.00023 0.00047 -0.00068
Si17 -0.00103 0.00045 0.00006
Si18 0.00038 0.00009 -0.00008
Si19 0.00000 -0.00023 0.00081
Si20 -0.00070 -0.00002 0.00034
Si21 -0.00006 0.00024 0.00108
Si22 0.00784 0.00682 -0.00323
Si23 -0.03549 0.03122 -0.00199
Si24 -0.00018 -0.00057 -0.00092
Ni1 0.00018 -0.00008 0.00008
Ni2 0.00045 -0.00005 0.00085
Ni3 -0.00030 0.00023 -0.00123
Ni4 0.00054 0.00032 0.00085
Ni5 0.00044 -0.00007 -0.00074
Ni6 -0.00069 0.00038 0.00064
Ni7 -0.00322 -0.00732 -0.00042
Ni8 0.00045 -0.00187 -0.00090
Ni9 0.00123 0.00017 0.00047
Ni10 -0.00091 -0.00076 -0.00003
Ni11 -0.00225 -0.00506 0.00042
Ni12 0.02958 -0.13954 -0.00579
Ni13 -0.00011 -0.00019 0.00085
Ni14 0.00086 0.00034 0.00042
Ni15 -0.00001 0.00065 -0.00154
Ni16 0.00009 0.00065 0.00059
Ni17 -0.00024 0.00011 -0.00059
Ni18 -0.00048 -0.00013 0.00090
Ni19 -0.00073 0.05317 -0.01521
Ni20 -0.00021 -0.00077 -0.00119
Ni21 -0.00017 0.00064 -0.00226
Ni22 -0.00167 0.00110 -0.00236
Ni23 0.00020 -0.00003 0.00023
Ni24 0.00767 -0.00034 0.00009
In1 0.00060 -0.00063 0.00021
In2 0.00016 0.00018 -0.00034
In3 0.00013 -0.00040 0.00105
In4 -0.00053 0.00019 0.00085
In5 -0.00042 0.00073 0.00205
In6 0.00085 -0.00085 -0.00139
In7 0.00243 0.00292 -0.00372
In8 0.00029 -0.00006 0.00041
In9 0.00010 0.00004 -0.00015
In10 0.00020 -0.00047 -0.00039
In11 0.00126 -0.00027 -0.00041
In12 -0.00039 0.00034 0.00133
In13 -0.00042 0.00035 0.00203
In14 0.00034 0.00065 -0.00077
In15 -0.00023 0.00283 0.00203
In16 0.00026 0.00054 0.00042

Ni12 moved by 0.00337 -0.01462 0.00001; energy -245367.731907
Si1 0.00039 -0.00041 0.00001
Si2 0.00031 -0.00058 0.00068
Si3 -0.00016 -0.00018 0.00063
Si4 -0.00051 0.00052 -0.00071
Si5 -0.00047 -0.00024 -0.00020
Si6 0.00006 0.00028 -0.00021
Si7 -0.00084 -0.00119 0.00210
Si8 -0.00029 0.00085 -0.00013
Si9 0.00032 -0.00016 0.00077
Si10 -0.00490 -0.04032 -0.01759
Si11 0.01817 -0.01199 -0.00523
Si12 0.00004 -0.00028 -0.00019
Si13 0.00069 -0.00040 0.00009
Si14 -0.00047 0.00034 0.00031
Si15 0.00045 -0.00064 0.00077
Si16 -0.00023 0.00040 -0.00058
Si17 -0.00086 0.00052 0.00012
Si18 0.00049 0.00012 0.00043
Si19 0.00067 0.00012 0.00051
Si20 -0.00091 0.00013 0.00049
Si21 -0.00005 0.00002 0.00102
Si22 -0.00763 -0.00876 0.00361
Si23 0.03126 -0.02882 0.00072
Si24 -0.00036 -0.00053 -0.00063
Ni1 0.00031 -0.00015 -0.00013
Ni2 0.00043 -0.00036 0.00120
Ni3 -0.00039 0.00032 -0.00113
Ni4 0.00048 0.00029 0.00062
Ni5 -0.00012 -0.00007 -0.00084
Ni6 -0.00060 0.00032 0.00053
Ni7 0.00069 0.00854 0.00242
Ni8 0.00067 -0.00188 -0.00084
Ni9 -0.00102 -0.00017 -0.00155
Ni10 0.00008 -0.00040 -0.00198
Ni11 0.00314 0.00425 0.00176
Ni12 -0.03021 0.13944 0.00202
Ni13 -0.00022 -0.00016 0.00043
Ni14 0.00049 0.00004 0.00016
Ni15 -0.00008 0.00071 -0.00142
Ni16 0.00018 0.00058 0.00061
Ni17 0.00085 0.00027 -0.00099
Ni18 -0.00050 -0.00018 0.00092
Ni19 -0.00092 -0.05507 0.01449
Ni20 -0.00019 -0.00071 -0.00129
Ni21 -0.00024 0.00014 0.00090
Ni22 0.00044 -0.00220 0.00059
Ni23 0.00046 -0.00016 -0.00003
Ni24 -0.00801 0.00119 -0.00275
In1 0.00055 -0.00065 0.00004
In2 0.00003 0.00019 -0.00039
In3 0.00028 -0.00026 0.00051
In4 -0.00032 0.00023 0.00096
In5 0.00000 0.00079 0.00210
In6 0.00036 0.00171 -0.00110
In7 -0.00241 -0.00129 0.00070
In8 0.00013 -0.00028 0.00007
In9 0.00021 0.00021 -0.00016
In10 0.00026 -0.00061 -0.00040
In11 0.00023 0.00142 0.00084
In12 -0.00061 -0.00013 0.00111
In13 -0.00046 0.00030 0.00175
In14 0.00100 -0.00163 -0.00085
In15 -0.00045 -0.00376 -0.00592
In16 0.00028 0.00037 0.00025

Ni12 moved by -0.00113 -0.00077 0.01494; energy -245367.732564
Si1 0.00040 -0.00042 0.00008
Si2 -0.00004 0.00044 0.00183
Si3 -0.00019 -0.00022 0.00025
Si4 -0.00050 0.00041 -0.00077
Si5 -0.00048 -0.00009 -0.00044
Si6 -0.00003 0.00045 -0.00031
Si7 -0.00065 0.00108 0.00603
Si8 -0.00026 0.00091 -0.00001
Si9 0.00016 -0.00009 0.00085
Si10 0.00107 0.01734 0.01180
Si11 -0.00145 -0.00156 0.00148
Si12 0.00003 -0.00035 -0.00001
Si13 0.00059 -0.00031 0.00020
Si14 -0.00002 -0.00010 -0.00073
Si15 0.00041 -0.00072 0.00065
Si16 -0.00018 0.00047 -0.00057
Si17 -0.00105 0.00048 -0.00012
Si18 0.00080 0.00002 -0.00052
Si19 -0.00039 0.00056 -0.00012
Si20 -0.00080 -0.00003 0.00043
Si21 0.00002 0.00017 0.00121
Si22 -0.02403 -0.00717 0.01629
Si23 0.00237 -0.00540 0.00335
Si24 0.00000 -0.00066 -0.00060
Ni1 0.00023 -0.00006 0.00027
Ni2 0.00031 0.00037 0.00187
Ni3 -0.00009 0.00015 -0.00132
Ni4 0.00033 0.00043 0.00071
Ni5 0.00023 -0.00003 0.00040
Ni6 -0.00077 0.00041 0.00069
Ni7 0.01076 0.00363 0.00100
Ni8 0.00074 -0.00173 -0.00105
Ni9 0.00321 0.00182 0.00381
Ni10 -0.00348 -0.00236 0.00130
Ni11 0.00765 0.00443 0.00261
Ni12 0.01189 0.00446 -0.06269
Ni13 -0.00018 -0.00017 0.00085
Ni14 0.00006 0.00021 0.00054
Ni15 0.00005 0.00051 -0.00163
Ni16 0.00002 0.00075 0.00065
Ni17 0.00022 0.00024 -0.00054
Ni18 -0.00046 -0.00014 0.00105
Ni19 0.00098 -0.01789 -0.00029
Ni20 -0.00029 -0.00090 -0.00118
Ni21 -0.00142 -0.00319 0.00391
Ni22 0.00063 0.00188 0.00097
Ni23 0.00023 0.00006 -0.00002
Ni24 -0.00206 0.00020 -0.00224
In1 0.00047 -0.00048 0.00006
In2 0.00013 0.00018 -0.00037
In3 0.00022 -0.00070 -0.00010
In4 -0.00048 0.00018 0.00074
In5 -0.00022 0.00067 0.00196
In6 0.00102 -0.00011 -0.00255
In7 -0.00564 -0.00288 0.00597
In8 -0.00007 0.00032 0.00067
In9 0.00002 0.00021 -0.00014
In10 0.00021 -0.00054 -0.00037
In11 0.00106 -0.00005 -0.00072
In12 -0.00043 0.00006 0.00077
In13 -0.00029 0.00013 0.00174
In14 -0.00079 0.00155 0.00090
In15 0.00012 0.00268 0.00093
In16 0.00008 0.00049 0.00054

Ni12 moved by 0.00113 0.00077 -0.01494; energy -245367.732496
Si1 0.00033 -0.00038 -0.00008
Si2 0.00008 -0.00003 -0.00017
Si3 0.00023 -0.00044 0.00106
Si4 -0.00046 0.00056 -0.00071
Si5 -0.00038 -0.00029 -0.00008
Si6 0.00026 0.00044 0.00059
Si7 0.00295 -0.00301 -0.00410
Si8 -0.00027 0.00083 -0.00022
Si9 0.00035 -0.00024 0.00076
Si10 0.00121 -0.01680 -0.01162
Si11 0.00152 0.00101 0.00042
Si12 0.00005 -0.00023 -0.00051
Si13 0.00066 -0.00032 0.00001
Si14 -0.00077 0.00072 0.00038
Si15 0.00014 -0.00047 0.00129
Si16 -0.00028 0.00040 -0.00069
Si17 -0.00085 0.00049 0.00029
Si18 0.00009 0.00019 0.00086
Si19 0.00107 -0.00065 0.00140
Si20 -0.00082 0.00014 0.00039
Si21 -0.00014 0.00010 0.00089
Si22 0.02317 0.00457 -0.01569
Si23 -0.00392 0.00598 -0.00417
Si24 -0.00053 -0.00046 -0.00097
Ni1 0.00026 -0.00017 -0.00032
Ni2 0.00059 -0.00078 0.00021
Ni3 -0.00060 0.00040 -0.00105
Ni4 0.00070 0.00018 0.00076
Ni5 0.00010 -0.00011 -0.00193
Ni6 -0.00053 0.00029 0.00048
Ni7 -0.01295 -0.00242 0.00098
Ni8 0.00038 -0.00202 -0.00068
Ni9 -0.00296 -0.00185 -0.00486
Ni10 0.00254 0.00119 -0.00328
Ni11 -0.00715 -0.00532 -0.00053
Ni12 -0.01274 -0.00330 0.06027
Ni13 -0.00015 -0.00018 0.00043
Ni14 0.00130 0.00016 0.00002
Ni15 -0.00013 0.00086 -0.00134
Ni16 0.00025 0.00048 0.00056
Ni17 0.00039 0.00015 -0.00105
Ni18 -0.00052 -0.00018 0.00078
Ni19 -0.00227 0.01836 -0.00181
Ni20 -0.00010 -0.00058 -0.00130
Ni21 0.00096 0.00399 -0.00524
Ni22 -0.00188 -0.00289 -0.00275
Ni23 0.00043 -0.00023 0.00024
Ni24 0.00163 0.00061 -0.00042
In1 0.00067 -0.00079 0.00018
In2 0.00006 0.00019 -0.00037
In3 0.00021 0.00003 0.00164
In4 -0.00038 0.00021 0.00106
In5 -0.00020 0.00086 0.00219
In6 0.00014 0.00101 0.00004
In7 0.00611 0.00478 -0.00935
In8 0.00049 -0.00066 -0.00019
In9 0.00028 0.00004 -0.00018
In10 0.00025 -0.00054 -0.00042
In11 0.00045 0.00116 0.00119
In12 -0.00058 0.00016 0.00170
In13 -0.00060 0.00052 0.00205
In14 0.00214 -0.00252 -0.00252
In15 -0.00075 -0.00361 -0.00466
In16 0.00046 0.00044 0.00015

Ni13 moved by 0.01500 -0.00001 0.00006; energy -245367.731856
Si1 0.00687 0.00822 -0.00939
Si2 0.00002 0.00006 0.00082
Si3 0.00018 -0.00055 0.00069
Si4 0.02845 -0.02502 0.00099
Si5 0.05093 0.02075 -0.01987
Si6 0.00097 0.00095 -0.00034
Si7 0.00091 -0.00069 0.00048
Si8 0.00033 0.00271 0.00083
Si9 0.00138 -0.00027 0.00057
Si10 0.00118 -0.00006 0.00018
Si11 0.00019 -0.00025 0.00101
Si12 0.00042 0.00009 0.00002
Si13 0.00945 0.00692 0.00570
Si14 -0.00035 0.00050 -0.00031
Si15 0.00021 -0.00050 0.00124
Si16 0.01679 -0.01631 -0.00320
Si17 0.00223 0.00550 0.00289
Si18 0.00040 -0.00027 0.00085
Si19 0.00028 -0.00008 0.00068
Si20 -0.00099 -0.00085 0.00045
Si21 0.00018 0.00001 0.00095
Si22 0.00021 -0.00102 0.00026
Si23 -0.00098 0.00033 -0.00047
Si24 -0.00069 -0.00049 -0.00012
Ni1 -0.00092 0.01265 -0.00118
Ni2 0.00037 -0.00041 0.00108
Ni3 -0.00004 -0.00200 -0.00024
Ni4 -0.00289 -0.00693 0.02168
Ni5 0.00094 -0.00027 -0.00040
Ni6 0.04815 0.00854 0.01460
Ni7 -0.00109 0.00064 0.00086
Ni8 -0.00007 -0.00152 -0.00299
Ni9 0.00013 0.00010 -0.00037
Ni10 -0.00034 -0.00054 -0.00123
Ni11 0.00041 -0.00042 0.00089
Ni12 -0.00069 0.00038 -0.00068
Ni13 -0.15303 0.00077 -0.01133
Ni14 0.00089 0.00004 0.00009
Ni15 0.00026 -0.00415 -0.01241
Ni16 0.00147 -0.00239 0.00132
Ni17 -0.00041 0.00044 -0.00165
Ni18 -0.00973 -0.00274 0.00148
Ni19 -0.00063 0.00036 -0.00109
Ni20 -0.00066 -0.00061 0.00095
Ni21 -0.00019 0.00037 -0.00073
Ni22 -0.00064 -0.00059 -0.00090
Ni23 0.00016 0.00005 -0.00007
Ni24 -0.00017 0.00037 -0.00135
In1 0.00000 0.00007 0.00120
In2 -0.00060 -0.00155 0.00077
In3 0.00020 -0.00040 0.00072
In4 -0.00038 0.00035 0.00101
In5 -0.00026 0.00077 0.00199
In6 0.00062 0.00046 -0.00126
In7 -0.00002 0.00087 -0.00142
In8 0.00018 -0.00011 0.00016
In9 0.00073 -0.00023 -0.00048
In10 -0.00067 -0.00241 0.00513
In11 0.00068 0.00053 0.00021
In12 -0.00052 0.00006 0.00117
In13 -0.00037 0.00037 0.00190
In14 0.00062 -0.00055 -0.00083
In15 -0.00030 -0.00040 -0.00182
In16 0.00028 0.00039 0.00031

Ni13 moved by -0.01500 0.00001 -0.00006; energy -245367.731850
Si1 -0.00664 -0.00956 0.00996
Si2 0.00005 0.00031 0.00073
Si3 -0.00010 -0.00010 0.00063
Si4 -0.02764 0.02429 -0.00219
Si5 -0.04895 -0.01969 0.01787
Si6 -0.00073 -0.00006 0.00062
Si7 0.00076 -0.00077 0.00041
Si8 -0.00086 -0.00097 -0.00095
Si9 -0.00088 -0.00006 0.00103
Si10 0.00099 -0.00002 0.00005
Si11 0.00003 -0.00039 0.00073
Si12 -0.00037 -0.00067 -0.00055
Si13 -0.00803 -0.00733 -0.00526
Si14 -0.00040 0.00011 0.00001
Si15 0.00032 -0.00072 0.00073
Si16 -0.01882 0.01856 0.00202
Si17 -0.00408 -0.00455 -0.00273
Si18 0.00047 0.00050 -0.00051
Si19 0.00042 -0.00002 0.00060
Si20 -0.00063 0.00096 0.00037
Si21 -0.00030 0.00024 0.00114
Si22 0.00028 -0.00097 0.00005
Si23 -0.00076 0.00041 -0.00049
Si24 0.00017 -0.00062 -0.00143
Ni1 0.00141 -0.01275 0.00108
Ni2 0.00050 0.00001 0.00095
Ni3 -0.00070 0.00259 -0.00208
Ni4 0.00371 0.00757 -0.02031
Ni5 -0.00061 0.00012 -0.00118
Ni6 -0.05165 -0.00858 -0.01464
Ni7 -0.00106 0.00061 0.00125
Ni8 0.00119 -0.00224 0.00130
Ni9 0.00014 -0.00010 -0.00070
Ni10 -0.00050 -0.00062 -0.00079
Ni11 0.00036 -0.00046 0.00114
Ni12 -0.00069 0.00027 -0.00065
Ni13 0.15221 -0.00108 0.01375
Ni14 0.00047 0.00034 0.00047
Ni15 -0.00034 0.00562 0.00965
Ni16 -0.00120 0.00364 -0.00002
Ni17 0.00100 -0.00006 0.00005
Ni18 0.00887 0.00206 0.00037
Ni19 -0.00071 0.00028 -0.00086
Ni20 0.00028 -0.00087 -0.00342
Ni21 -0.00029 0.00040 -0.00058
Ni22 -0.00062 -0.00051 -0.00094
Ni23 0.00052 -0.00024 0.00029
Ni24 -0.00026 0.00046 -0.00128
In1 0.00116 -0.00131 -0.00097
In2 0.00079 0.00187 -0.00150
In3 0.00023 -0.00027 0.00084
In4 -0.00047 0.00008 0.00080
In5 -0.00016 0.00075 0.00215
In6 0.00059 0.00037 -0.00121
In7 0.00001 0.00077 -0.00161
In8 0.00024 -0.00023 0.00031
In9 -0.00044 0.00048 0.00013
In10 0.00123 0.00132 -0.00576
In11 0.00079 0.00062 0.00020
In12 -0.00050 0.00015 0.00127
In13 -0.00051 0.00029 0.00188
In14 0.00071 -0.00044 -0.00075
In15 -0.00030 -0.00032 -0.00182
In16 0.00025 0.00053 0.00037

Ni13 moved by -0.00337 0.01462 -0.00001; energy -245367.731898
Si1 0.00735 0.01025 -0.00572
Si2 -0.00009 0.00020 0.00075
Si3 0.00016 -0.00029 0.00045
Si4 -0.02999 0.02251 -0.00215
Si5 0.00492 0.00368 -0.00342
Si6 0.00038 0.00125 0.00070
Si7 0.00083 -0.00072 0.00042
Si8 -0.00133 0.00036 -0.00028
Si9 0.00024 0.00126 0.00142
Si10 0.00105 -0.00005 0.00006
Si11 0.00010 -0.00029 0.00074
Si12 -0.00010 -0.00082 -0.00100
Si13 0.00606 0.00748 0.00916
Si14 -0.00015 0.00034 0.00004
Si15 0.00003 -0.00059 0.00085
Si16 -0.02171 0.01480 0.00178
Si17 0.00599 0.04569 0.01572
Si18 0.00005 0.00007 -0.00053
Si19 0.00039 -0.00009 0.00065
Si20 0.00079 0.00098 0.00020
Si21 0.00023 0.00064 0.00126
Si22 0.00025 -0.00092 0.00010
Si23 -0.00085 0.00030 -0.00044
Si24 -0.00038 -0.00007 -0.00135
Ni1 0.01228 0.00153 0.00017
Ni2 0.00024 -0.00007 0.00111
Ni3 -0.00305 -0.00017 -0.00192
Ni4 -0.00594 -0.00301 -0.02292
Ni5 -0.00015 0.00078 -0.00110
Ni6 0.00008 -0.00888 0.00016
Ni7 -0.00102 0.00064 0.00106
Ni8 0.00123 -0.00280 0.00150
Ni9 0.00011 -0.00001 -0.00044
Ni10 -0.00040 -0.00064 -0.00101
Ni11 0.00035 -0.00047 0.00104
Ni12 -0.00064 0.00030 -0.00066
Ni13 0.03485 -0.14273 0.02214
Ni14 0.00046 0.00003 0.00013
Ni15 -0.00540 -0.00115 0.00848
Ni16 -0.00251 0.00125 -0.00023
Ni17 0.00071 -0.00045 0.00011
Ni18 -0.00374 0.05126 -0.01500
Ni19 -0.00069 0.00032 -0.00075
Ni20 0.00019 -0.00118 -0.00344
Ni21 -0.00023 0.00041 -0.00090
Ni22 -0.00061 -0.00037 -0.00082
Ni23 0.00058 -0.00017 0.00079
Ni24 -0.00026 0.00048 -0.00130
In1 0.00016 -0.00013 0.00032
In2 -0.00114 -0.00072 -0.00160
In3 0.00025 -0.00027 0.00082
In4 -0.00041 0.00019 0.00079
In5 -0.00020 0.00064 0.00205
In6 0.00062 0.00041 -0.00123
In7 -0.00003 0.00080 -0.00157
In8 0.00023 -0.00021 0.00025
In9 0.00081 -0.00036 -0.00116
In10 -0.00149 -0.00196 -0.00568
In11 0.00077 0.00058 0.00026
In12 -0.00054 0.00013 0.00126
In13 -0.00037 0.00029 0.00192
In14 0.00069 -0.00045 -0.00067
In15 -0.00029 -0.00035 -0.00182
In16 0.00028 0.00051 0.00048

Ni13 moved by 0.00337 -0.01462 0.00001; energy -245367.731893
Si1 -0.00680 -0.01124 0.00592
Si2 0.00017 0.00016 0.00080
Si3 -0.00008 -0.00037 0.00088
Si4 0.03111 -0.02295 0.00094
Si5 -0.00578 -0.00416 0.00289
Si6 -0.00015 -0.00038 -0.00042
Si7 0.00083 -0.00075 0.00047
Si8 0.00080 0.00138 0.00003
Si9 0.00026 -0.00159 0.00018
Si10 0.00112 -0.00002 0.00016
Si11 0.00011 -0.00036 0.00100
Si12 0.00016 0.00024 0.00049
Si13 -0.00445 -0.00754 -0.00841
Si14 -0.00061 0.00027 -0.00035
Si15 0.00051 -0.00063 0.00110
Si16 0.01954 -0.01270 -0.00296
Si17 -0.00859 -0.04753 -0.01684
Si18 0.00081 0.00015 0.00088
Si19 0.00031 -0.00001 0.00064
Si20 -0.00240 -0.00086 0.00074
Si21 -0.00034 -0.00038 0.00083
Si22 0.00025 -0.00107 0.00020
Si23 -0.00088 0.00044 -0.00051
Si24 -0.00015 -0.00104 -0.00021
Ni1 -0.01194 -0.00181 -0.00028
Ni2 0.00064 -0.00034 0.00094
Ni3 0.00230 0.00076 -0.00039
Ni4 0.00695 0.00391 0.02442
Ni5 0.00049 -0.00092 -0.00048
Ni6 -0.00099 0.00959 0.00104
Ni7 -0.00112 0.00060 0.00105
Ni8 -0.00011 -0.00095 -0.00320
Ni9 0.00016 0.00001 -0.00063
Ni10 -0.00045 -0.00052 -0.00101
Ni11 0.00043 -0.00041 0.00099
Ni12 -0.00073 0.00034 -0.00068
Ni13 -0.03533 0.14262 -0.01988
Ni14 0.00089 0.00036 0.00041
Ni15 0.00525 0.00245 -0.01129
Ni16 0.00275 -0.00003 0.00153
Ni17 -0.00011 0.00084 -0.00172
Ni18 0.00296 -0.04928 0.01560
Ni19 -0.00065 0.00031 -0.00120
Ni20 -0.00058 -0.00031 0.00097
Ni21 -0.00025 0.00036 -0.00043
Ni22 -0.00064 -0.00074 -0.00101
Ni23 0.00010 -0.00002 -0.00058
Ni24 -0.00017 0.00035 -0.00133
In1 0.00099 -0.00112 -0.00010
In2 0.00138 0.00110 0.00087
In3 0.00018 -0.00040 0.00074
In4 -0.00045 0.00025 0.00101
In5 -0.00022 0.00088 0.00210
In6 0.00059 0.00042 -0.00123
In7 0.00002 0.00085 -0.00145
In8 0.00019 -0.00013 0.00021
In9 -0.00054 0.00060 0.00083
In10 0.00198 0.00079 0.00506
In11 0.00071 0.00057 0.00016
In12 -0.00048 0.00007 0.00118
In13 -0.00052 0.00036 0.00186
In14 0.00064 -0.00053 -0.00091
In15 -0.00031 -0.00038 -0.00182
In16 0.00025 0.00041 0.00020

Ni13 moved by -0.00113 -0.00077 0.01494; energy -245367.731802
Si1 -0.01180 -0.01694 0.01303
Si2 0.00000 0.00018 0.00021
Si3 0.00022 0.00016 0.00021
Si4 0.00398 -0.00271 0.00576
Si5 -0.02475 -0.00677 0.01119
Si6 0.00098 -0.00033 0.00191
Si7 0.00069 -0.00068 0.00050
Si8 -0.00079 0.00140 0.00196
Si9 0.00079 -0.00030 0.00190
Si10 0.00105 -0.00007 -0.00017
Si11 0.00020 -0.00027 0.00111
Si12 0.00084 0.00038 0.00042
Si13 0.01040 0.01040 0.01121
Si14 -0.00013 0.00008 -0.00114
Si15 -0.00025 -0.00087 0.00050
Si16 -0.00628 0.00591 0.00113
Si17 -0.00223 0.01507 0.00768
Si18 -0.00029 0.00075 -0.00376
Si19 0.00045 -0.00015 0.00044
Si20 -0.00123 0.00034 0.00215
Si21 0.00003 0.00061 0.00216
Si22 0.00026 -0.00091 -0.00008
Si23 -0.00079 0.00032 -0.00025
Si24 -0.00100 -0.00140 -0.00044
Ni1 -0.00052 -0.00020 -0.00284
Ni2 0.00042 0.00000 0.00308
Ni3 0.00235 -0.00079 -0.00147
Ni4 0.02093 -0.01717 0.05151
Ni5 0.00001 -0.00004 0.00260
Ni6 0.01011 0.00160 -0.00322
Ni7 -0.00105 0.00059 0.00093
Ni8 -0.00185 0.00000 -0.00631
Ni9 0.00029 0.00000 -0.00052
Ni10 -0.00078 -0.00069 -0.00081
Ni11 0.00036 -0.00051 0.00077
Ni12 -0.00084 0.00051 -0.00046
Ni13 -0.00082 0.02588 -0.15224
Ni14 0.00053 0.00009 0.00249
Ni15 -0.00912 0.00694 0.02029
Ni16 -0.00122 0.00203 0.00025
Ni17 -0.00034 0.00077 -0.00539
Ni18 0.00256 -0.01785 -0.00063
Ni19 -0.00061 0.00027 -0.00122
Ni20 0.00229 -0.00272 -0.00525
Ni21 -0.00016 0.00023 -0.00042
Ni22 -0.00050 -0.00023 -0.00069
Ni23 0.00006 -0.00028 0.00073
Ni24 -0.00027 0.00040 -0.00107
In1 0.00079 -0.00258 0.00133
In2 -0.00075 0.00120 -0.00088
In3 0.00019 -0.00049 0.00075
In4 -0.00034 0.00013 0.00099
In5 -0.00068 0.00101 0.00217
In6 0.00045 0.00045 -0.00105
In7 0.00007 0.00089 -0.00131
In8 0.00056 0.00000 0.00041
In9 0.00186 0.00029 0.00116
In10 0.00499 -0.00389 0.03781
In11 0.00078 0.00066 0.00019
In12 -0.00045 -0.00001 0.00132
In13 -0.00038 0.00010 0.00187
In14 0.00072 -0.00049 -0.00078
In15 -0.00030 -0.00039 -0.00183
In16 0.00032 0.00011 0.00012

Ni13 moved by 0.00113 0.00077 -0.01494; energy -245367.731903
Si1 0.01168 0.01530 -0.01240
Si2 0.00006 0.00020 0.00136
Si3 -0.00012 -0.00080 0.00110
Si4 -0.00523 0.00389 -0.00742
Si5 0.02473 0.00670 -0.01189
Si6 -0.00072 0.00119 -0.00162
Si7 0.00097 -0.00079 0.00039
Si8 0.00028 0.00031 -0.00209
Si9 -0.00027 -0.00002 -0.00031
Si10 0.00111 0.00000 0.00039
Si11 0.00002 -0.00037 0.00063
Si12 -0.00078 -0.00095 -0.00092
Si13 -0.00873 -0.01032 -0.01058
Si14 -0.00061 0.00052 0.00084
Si15 0.00077 -0.00037 0.00145
Si16 0.00607 -0.00523 -0.00250
Si17 0.00034 -0.01435 -0.00750
Si18 0.00111 -0.00048 0.00414
Si19 0.00026 0.00004 0.00085
Si20 -0.00038 -0.00019 -0.00121
Si21 -0.00014 -0.00036 0.00003
Si22 0.00023 -0.00107 0.00038
Si23 -0.00094 0.00042 -0.00070
Si24 0.00046 0.00027 -0.00115
Ni1 0.00101 -0.00005 0.00274
Ni2 0.00047 -0.00040 -0.00110
Ni3 -0.00309 0.00140 -0.00081
Ni4 -0.01869 0.01683 -0.04759
Ni5 0.00034 -0.00012 -0.00414
Ni6 -0.01132 -0.00085 0.00449
Ni7 -0.00109 0.00066 0.00118
Ni8 0.00290 -0.00371 0.00455
Ni9 -0.00003 0.00000 -0.00055
Ni10 -0.00008 -0.00047 -0.00122
Ni11 0.00041 -0.00037 0.00126
Ni12 -0.00054 0.00014 -0.00089
Ni13 0.00000 -0.02632 0.15190
Ni14 0.00083 0.00029 -0.00199
Ni15 0.00829 -0.00500 -0.02190
Ni16 0.00147 -0.00080 0.00106
Ni17 0.00093 -0.00037 0.00385
Ni18 -0.00359 0.01774 0.00256
Ni19 -0.00072 0.00037 -0.00074
Ni20 -0.00262 0.00117 0.00264
Ni21 -0.00032 0.00054 -0.00091
Ni22 -0.00075 -0.00086 -0.00117
Ni23 0.00064 0.00007 -0.00052
Ni24 -0.00016 0.00043 -0.00156
In1 0.00044 0.00131 -0.00118
In2 0.00095 -0.00084 0.00014
In3 0.00024 -0.00018 0.00081
In4 -0.00052 0.00030 0.00083
In5 0.00025 0.00052 0.00198
In6 0.00076 0.00037 -0.00141
In7 -0.00008 0.00075 -0.00170
In8 -0.00014 -0.00033 0.00005
In9 -0.00154 -0.00010 -0.00156
In10 -0.00500 0.00313 -0.04160
In11 0.00070 0.00049 0.00023
In12 -0.00057 0.00022 0.00113
In13 -0.00051 0.00054 0.00194
In14 0.00061 -0.00049 -0.00080
In15 -0.00030 -0.00034 -0.00182
In16 0.00022 0.00080 0.00056

Ni14 moved by 0.01500 -0.00001 0.00006; energy -245367.731895
Si1 0.00037 -0.00049 0.00009
Si2 0.00653 0.00838 -0.00876
Si3 0.03015 -0.02610 0.00266
Si4 -0.00040 0.00021 -0.00067
Si5 0.00038 0.00031 -0.00065
Si6 0.04648 0.01933 -0.01678
Si7 0.00127 0.00102 0.00107
Si8 -0.00019 0.00092 -0.00013
Si9 0.00029 -0.00016 0.00084
Si10 0.00220 -0.00008 -0.00006
Si11 0.00027 -0.00011 0.00111
Si12 0.00009 -0.00030 -0.00023
Si13 0.00060 -0.00013 -0.00006
Si14 0.00822 0.00844 0.00539
Si15 0.01637 -0.01635 -0.00110
Si16 -0.00020 0.00058 -0.00033
Si17 -0.00087 0.00007 0.00064
Si18 0.00325 0.00570 0.00319
Si19 0.00022 -0.00126 0.00073
Si20 -0.00087 0.00006 0.00040
Si21 -0.00004 0.00013 0.00112
Si22 0.00054 -0.00057 0.00025
Si23 -0.00123 0.00023 0.00018
Si24 -0.00025 -0.00059 -0.00081
Ni1 0.00018 -0.00033 0.00002
Ni2 -0.00079 0.01223 0.00040
Ni3 -0.00026 0.00031 -0.00101
Ni4 0.00062 0.00038 0.00062
Ni5 0.05160 0.00845 0.01442
Ni6 0.00019 0.00015 0.00086
Ni7 -0.00201 0.00090 -0.00111
Ni8 0.00055 -0.00184 -0.00101
Ni9 0.00053 -0.00264 0.00028
Ni10 -0.00375 -0.00680 0.01849
Ni11 0.00045 -0.00044 0.00115
Ni12 -0.00077 0.00050 -0.00129
Ni13 0.00004 -0.00035 0.00051
Ni14 -0.14981 0.00121 -0.01312
Ni15 -0.00002 0.00065 -0.00156
Ni16 0.00005 0.00062 0.00062
Ni17 -0.00875 -0.00162 -0.00050
Ni18 -0.00121 0.00015 -0.00005
Ni19 -0.00098 0.00040 0.00124
Ni20 -0.00022 -0.00074 -0.00109
Ni21 -0.00005 -0.00581 -0.01316
Ni22 0.00092 -0.00334 -0.00014
Ni23 0.00039 -0.00012 0.00003
Ni24 -0.00014 0.00061 -0.00152
In1 0.00000 -0.00222 0.00130
In2 -0.00061 0.00078 0.00064
In3 0.00021 -0.00031 0.00078
In4 -0.00050 0.00018 0.00083
In5 -0.00025 0.00077 0.00209
In6 0.00061 0.00045 -0.00133
In7 -0.00001 0.00083 -0.00158
In8 0.00025 -0.00014 0.00022
In9 -0.00084 -0.00189 0.00542
In10 0.00073 -0.00081 -0.00064
In11 0.00074 0.00049 0.00016
In12 -0.00052 0.00008 0.00125
In13 -0.00043 0.00033 0.00188
In14 0.00070 -0.00047 -0.00076
In15 -0.00023 -0.00031 -0.00176
In16 0.00021 0.00048 0.00031

Ni14 moved by -0.01500 0.00001 -0.00006; energy -245367.731837
Si1 0.00037 -0.00032 -0.00009
Si2 -0.00595 -0.00750 0.00976
Si3 -0.03198 0.02726 -0.00164
Si4 -0.00056 0.00076 -0.00082
Si5 -0.00125 -0.00071 0.00015
Si6 -0.04898 -0.01986 0.01850
Si7 0.00041 -0.00247 -0.00029
Si8 -0.00034 0.00082 -0.00010
Si9 0.00022 -0.00016 0.00077
Si10 -0.00003 0.00001 0.00029
Si11 -0.00005 -0.00053 0.00064
Si12 -0.00003 -0.00028 -0.00030
Si13 0.00065 -0.00050 0.00026
Si14 -0.00912 -0.00804 -0.00589
Si15 -0.01438 0.01387 0.00300
Si16 -0.00025 0.00029 -0.00094
Si17 -0.00101 0.00088 -0.00045
Si18 -0.00245 -0.00551 -0.00282
Si19 0.00049 0.00117 0.00056
Si20 -0.00075 0.00005 0.00043
Si21 -0.00007 0.00013 0.00098
Si22 -0.00006 -0.00142 0.00006
Si23 -0.00050 0.00051 -0.00114
Si24 -0.00029 -0.00051 -0.00074
Ni1 0.00032 0.00010 -0.00006
Ni2 0.00166 -0.01279 0.00170
Ni3 -0.00043 0.00025 -0.00135
Ni4 0.00041 0.00024 0.00086
Ni5 -0.04907 -0.00786 -0.01478
Ni6 -0.00148 0.00056 0.00031
Ni7 -0.00014 0.00036 0.00320
Ni8 0.00057 -0.00190 -0.00072
Ni9 -0.00020 0.00261 -0.00142
Ni10 0.00313 0.00565 -0.02042
Ni11 0.00033 -0.00044 0.00087
Ni12 -0.00061 0.00016 -0.00005
Ni13 -0.00038 0.00000 0.00077
Ni14 0.15183 -0.00106 0.01257
Ni15 -0.00007 0.00071 -0.00141
Ni16 0.00022 0.00062 0.00058
Ni17 0.00925 0.00237 -0.00111
Ni18 0.00024 -0.00047 0.00189
Ni19 -0.00036 0.00023 -0.00318
Ni20 -0.00017 -0.00074 -0.00139
Ni21 -0.00047 0.00647 0.01161
Ni22 -0.00220 0.00221 -0.00179
Ni23 0.00027 -0.00007 0.00019
Ni24 -0.00030 0.00022 -0.00114
In1 0.00115 0.00099 -0.00106
In2 0.00080 -0.00045 -0.00136
In3 0.00021 -0.00036 0.00077
In4 -0.00036 0.00025 0.00098
In5 -0.00017 0.00074 0.00205
In6 0.00060 0.00038 -0.00114
In7 0.00001 0.00081 -0.00145
In8 0.00017 -0.00021 0.00025
In9 0.00104 0.00215 -0.00589
In10 -0.00026 -0.00027 -0.00012
In11 0.00073 0.00066 0.00026
In12 -0.00049 0.00012 0.00119
In13 -0.00045 0.00032 0.00191
In14 0.00063 -0.00052 -0.00082
In15 -0.00037 -0.00042 -0.00188
In16 0.00033 0.00044 0.00037

Ni14 moved by -0.00337 0.01462 -0.00001; energy -245367.731855
Si1 0.00029 -0.00043 -0.00007
Si2 0.00615 0.01047 -0.00477
Si3 -0.03416 0.02475 -0.00168
Si4 -0.00033 0.00052 -0.00101
Si5 -0.00011 0.00075 0.00014
Si6 0.00517 0.00458 -0.00295
Si7 -0.00026 -0.00120 0.00038
Si8 -0.00025 0.00093 -0.00011
Si9 0.00025 -0.00018 0.00073
Si10 0.00086 0.00109 0.00035
Si11 0.00015 -0.00075 0.00024
Si12 -0.00001 -0.00022 -0.00032
Si13 0.00081 -0.00029 0.00025
Si14 0.00606 0.00835 0.00923
Si15 -0.01718 0.01033 0.00290
Si16 -0.00051 0.00046 -0.00072
Si17 -0.00138 0.00048 -0.00056
Si18 0.00888 0.05180 0.01856
Si19 0.00189 0.00072 -0.00007
Si20 -0.00079 0.00002 0.00041
Si21 -0.00009 0.00014 0.00100
Si22 0.00053 -0.00061 0.00008
Si23 -0.00072 0.00055 -0.00076
Si24 -0.00029 -0.00058 -0.00076
Ni1 0.00003 0.00006 0.00011
Ni2 0.01296 0.00158 0.00178
Ni3 -0.00037 0.00027 -0.00111
Ni4 0.00055 0.00023 0.00069
Ni5 0.00013 -0.00935 -0.00109
Ni6 -0.00105 0.00111 0.00035
Ni7 -0.00060 -0.00025 0.00319
Ni8 0.00056 -0.00187 -0.00094
Ni9 -0.00241 -0.00026 -0.00140
Ni10 -0.00575 -0.00537 -0.02051
Ni11 0.00039 -0.00039 0.00088
Ni12 -0.00061 0.00045 -0.00050
Ni13 -0.00036 -0.00033 0.00056
Ni14 0.03581 -0.14556 0.01179
Ni15 -0.00004 0.00074 -0.00166
Ni16 0.00017 0.00076 0.00074
Ni17 -0.00306 0.04911 -0.01443
Ni18 0.00000 -0.00080 0.00190
Ni19 -0.00054 0.00007 -0.00321
Ni20 -0.00017 -0.00078 -0.00114
Ni21 -0.00635 -0.00076 0.01160
Ni22 -0.00372 0.00020 -0.00169
Ni23 0.00030 -0.00005 0.00022
Ni24 0.00000 0.00033 -0.00068
In1 -0.00090 -0.00159 -0.00101
In2 -0.00031 0.00060 -0.00006
In3 0.00017 -0.00033 0.00073
In4 -0.00038 0.00026 0.00096
In5 -0.00025 0.00076 0.00205
In6 0.00062 0.00044 -0.00118
In7 0.00001 0.00079 -0.00150
In8 0.00023 -0.00016 0.00026
In9 -0.00158 -0.00129 -0.00583
In10 0.00099 -0.00107 -0.00143
In11 0.00070 0.00066 0.00032
In12 -0.00045 0.00012 0.00124
In13 -0.00044 0.00032 0.00183
In14 0.00068 -0.00048 -0.00074
In15 -0.00029 -0.00033 -0.00193
In16 0.00035 0.00043 0.00037

Ni14 moved by 0.00337 -0.01462 0.00001; energy -245367.731896
Si1 0.00044 -0.00038 0.00006
Si2 -0.00590 -0.00992 0.00612
Si3 0.03204 -0.02395 0.00270
Si4 -0.00064 0.00044 -0.00049
Si5 -0.00074 -0.00113 -0.00065
Si6 -0.00493 -0.00361 0.00326
Si7 0.00192 -0.00028 0.00052
Si8 -0.00028 0.00081 -0.00012
Si9 0.00026 -0.00015 0.00088
Si10 0.00131 -0.00117 -0.00012
Si11 0.00007 0.00010 0.00149
Si12 0.00008 -0.00036 -0.00021
Si13 0.00044 -0.00034 -0.00005
Si14 -0.00721 -0.00837 -0.01010
Si15 0.01928 -0.01267 -0.00099
Si16 0.00005 0.00041 -0.00054
Si17 -0.00051 0.00048 0.00075
Si18 -0.00726 -0.04865 -0.01678
Si19 -0.00120 -0.00083 0.00125
Si20 -0.00083 0.00009 0.00041
Si21 -0.00003 0.00012 0.00110
Si22 -0.00004 -0.00137 0.00023
Si23 -0.00102 0.00018 -0.00018
Si24 -0.00025 -0.00052 -0.00079
Ni1 0.00047 -0.00028 -0.00016
Ni2 -0.01194 -0.00194 0.00032
Ni3 -0.00032 0.00029 -0.00125
Ni4 0.00047 0.00038 0.00078
Ni5 -0.00018 0.00922 -0.00052
Ni6 -0.00026 -0.00042 0.00082
Ni7 -0.00155 0.00150 -0.00110
Ni8 0.00056 -0.00188 -0.00079
Ni9 0.00272 0.00020 0.00026
Ni10 0.00495 0.00399 0.01858
Ni11 0.00038 -0.00049 0.00115
Ni12 -0.00076 0.00021 -0.00085
Ni13 0.00003 -0.00002 0.00073
Ni14 -0.03403 0.14538 -0.01228
Ni15 -0.00005 0.00062 -0.00130
Ni16 0.00011 0.00048 0.00047
Ni17 0.00345 -0.05102 0.01403
Ni18 -0.00097 0.00047 -0.00006
Ni19 -0.00079 0.00057 0.00126
Ni20 -0.00022 -0.00070 -0.00134
Ni21 0.00596 0.00159 -0.01314
Ni22 0.00248 -0.00129 -0.00024
Ni23 0.00037 -0.00014 -0.00001
Ni24 -0.00044 0.00051 -0.00196
In1 0.00200 0.00031 0.00126
In2 0.00051 -0.00024 -0.00064
In3 0.00025 -0.00035 0.00083
In4 -0.00047 0.00017 0.00085
In5 -0.00016 0.00075 0.00210
In6 0.00060 0.00038 -0.00128
In7 -0.00001 0.00085 -0.00154
In8 0.00019 -0.00018 0.00021
In9 0.00186 0.00164 0.00536
In10 -0.00050 0.00000 0.00066
In11 0.00077 0.00048 0.00010
In12 -0.00056 0.00008 0.00120
In13 -0.00045 0.00034 0.00196
In14 0.00065 -0.00050 -0.00084
In15 -0.00030 -0.00039 -0.00171
In16 0.00019 0.00049 0.00031

Ni14 moved by -0.00113 -0.00077 0.01494; energy -245367.731899
Si1 0.00039 -0.00039 -0.00074
Si2 -0.00984 -0.01426 0.01298
Si3 0.00473 -0.00377 0.00695
Si4 -0.00041 0.00093 -0.00131
Si5 0.00025 -0.00089 0.00144
Si6 -0.02404 -0.00608 0.01137
Si7 0.00059 -0.00030 0.00214
Si8 -0.00042 0.00098 0.00017
Si9 0.00013 -0.00016 0.00063
Si10 0.00137 -0.00054 0.00119
Si11 0.00068 0.00029 0.00130
Si12 -0.00002 -0.00021 0.00001
Si13 0.00085 -0.00053 -0.00086
Si14 0.00972 0.01153 0.01064
Si15 -0.00586 0.00472 0.00284
Si16 -0.00060 0.00023 -0.00123
Si17 -0.00159 0.00099 -0.00386
Si18 -0.00035 0.01666 0.00826
Si19 -0.00026 -0.00007 0.00229
Si20 -0.00066 -0.00007 0.00041
Si21 -0.00009 0.00022 0.00084
Si22 -0.00009 -0.00066 0.00158
Si23 -0.00096 -0.00045 0.00018
Si24 -0.00011 -0.00060 -0.00049
Ni1 0.00036 0.00009 0.00229
Ni2 -0.00092 -0.00075 -0.00144
Ni3 -0.00028 0.00038 -0.00108
Ni4 0.00029 0.00010 0.00094
Ni5 0.01096 0.00110 -0.00451
Ni6 -0.00090 0.00047 0.00410
Ni7 -0.00255 0.00214 -0.00432
Ni8 0.00066 -0.00188 -0.00097
Ni9 0.00244 -0.00155 -0.00163
Ni10 0.01688 -0.01320 0.04437
Ni11 0.00056 -0.00075 0.00072
Ni12 -0.00101 0.00038 -0.00038
Ni13 -0.00037 -0.00033 0.00291
Ni14 -0.00003 0.01734 -0.15024
Ni15 -0.00013 0.00060 -0.00136
Ni16 0.00035 0.00082 0.00091
Ni17 0.00341 -0.01711 -0.00272
Ni18 -0.00115 0.00045 -0.00371
Ni19 0.00118 -0.00122 -0.00450
Ni20 -0.00024 -0.00079 -0.00147
Ni21 -0.00932 0.00810 0.02197
Ni22 -0.00198 0.00089 -0.00136
Ni23 0.00026 -0.00003 0.00022
Ni24 -0.00027 0.00071 -0.00109
In1 -0.00019 0.00037 -0.00040
In2 0.00012 -0.00171 0.00082
In3 0.00013 -0.00057 0.00063
In4 -0.00053 0.00029 0.00100
In5 -0.00012 0.00067 0.00218
In6 0.00097 0.00057 -0.00091
In7 -0.00057 0.00108 -0.00145
In8 0.00015 -0.00018 0.00033
In9 0.00566 -0.00402 0.04096
In10 0.00183 -0.00007 0.00097
In11 0.00086 0.00037 0.00009
In12 -0.00040 0.00024 0.00133
In13 -0.00029 0.00033 0.00191
In14 0.00047 -0.00081 -0.00048
In15 0.00004 -0.00052 -0.00165
In16 0.00025 0.00043 0.00028

Ni14 moved by 0.00113 0.00077 -0.01494; energy -245367.731823
Si1 0.00036 -0.00043 0.00071
Si2 0.01077 0.01546 -0.01210
Si3 -0.00434 0.00286 -0.00544
Si4 -0.00057 0.00002 -0.00016
Si5 -0.00113 0.00052 -0.00196
Si6 0.02346 0.00666 -0.01087
Si7 0.00109 -0.00114 -0.00137
Si8 -0.00011 0.00076 -0.00040
Si9 0.00038 -0.00017 0.00099
Si10 0.00081 0.00046 -0.00095
Si11 -0.00046 -0.00095 0.00045
Si12 0.00008 -0.00036 -0.00054
Si13 0.00039 -0.00009 0.00106
Si14 -0.01087 -0.01160 -0.01132
Si15 0.00617 -0.00576 -0.00079
Si16 0.00016 0.00066 -0.00002
Si17 -0.00025 -0.00007 0.00401
Si18 0.00122 -0.01620 -0.00791
Si19 0.00095 -0.00004 -0.00113
Si20 -0.00096 0.00019 0.00041
Si21 -0.00002 0.00004 0.00127
Si22 0.00055 -0.00131 -0.00141
Si23 -0.00076 0.00119 -0.00113
Si24 -0.00042 -0.00051 -0.00107
Ni1 0.00012 -0.00032 -0.00228
Ni2 0.00181 0.00036 0.00352
Ni3 -0.00041 0.00017 -0.00128
Ni4 0.00074 0.00052 0.00055
Ni5 -0.01075 -0.00128 0.00282
Ni6 -0.00042 0.00024 -0.00297
Ni7 0.00045 -0.00092 0.00651
Ni8 0.00045 -0.00186 -0.00076
Ni9 -0.00210 0.00148 0.00049
Ni10 -0.01886 0.01286 -0.04873
Ni11 0.00022 -0.00012 0.00126
Ni12 -0.00039 0.00030 -0.00095
Ni13 0.00004 -0.00001 -0.00156
Ni14 0.00169 -0.01662 0.15246
Ni15 0.00004 0.00076 -0.00159
Ni16 -0.00008 0.00041 0.00032
Ni17 -0.00277 0.01732 0.00103
Ni18 0.00018 -0.00078 0.00548
Ni19 -0.00259 0.00190 0.00271
Ni20 -0.00015 -0.00069 -0.00101
Ni21 0.00964 -0.00802 -0.02474
Ni22 0.00072 -0.00200 -0.00058
Ni23 0.00040 -0.00016 -0.00001
Ni24 -0.00020 0.00014 -0.00155
In1 0.00132 -0.00162 0.00066
In2 0.00000 0.00207 -0.00146
In3 0.00030 -0.00010 0.00091
In4 -0.00031 0.00014 0.00080
In5 -0.00030 0.00085 0.00196
In6 0.00023 0.00025 -0.00156
In7 0.00058 0.00055 -0.00158
In8 0.00027 -0.00016 0.00015
In9 -0.00489 0.00394 -0.03828
In10 -0.00138 -0.00095 -0.00166
In11 0.00060 0.00078 0.00032
In12 -0.00062 -0.00004 0.00111
In13 -0.00061 0.00033 0.00187
In14 0.00086 -0.00017 -0.00110
In15 -0.00065 -0.00019 -0.00200
In16 0.00029 0.00049 0.00040

Ni15 moved by 0.01500 -0.00001 0.00006; energy -245367.731337
Si1 0.00016 0.00661 0.00388
Si2 0.00001 0.00021 0.00080
Si3 0.00004 -0.00033 0.00062
Si4 0.00131 -0.00089 0.00016
Si5 -0.00015 -0.00059 0.00024
Si6 0.00027 0.00055 -0.00003
Si7 0.00085 -0.00075 0.00039
Si8 0.04584 0.01583 -0.01212
Si9 0.00209 -0.00097 0.00192
Si10 0.00110 -0.00002 -0.00001
Si11 0.00012 -0.00035 0.00081
Si12 0.00115 -0.00104 0.00005
Si13 0.04617 0.01707 -0.01222
Si14 -0.00040 0.00037 -0.00012
Si15 0.00021 -0.00069 0.00098
Si16 0.00603 -0.00294 0.01276
Si17 -0.00067 -0.00091 -0.00100
Si18 0.00052 0.00009 0.00023
Si19 0.00038 -0.00003 0.00056
Si20 -0.00067 0.00762 0.00395
Si21 0.00780 -0.00462 0.01740
Si22 0.00022 -0.00103 0.00004
Si23 -0.00098 0.00039 -0.00042
Si24 -0.00059 -0.00126 -0.00205
Ni1 0.00041 -0.00248 0.00186
Ni2 0.00048 -0.00023 0.00111
Ni3 0.00194 0.01651 -0.00188
Ni4 0.05372 -0.05595 -0.00330
Ni5 0.00022 0.00001 -0.00084
Ni6 -0.00023 0.00118 0.00377
Ni7 -0.00114 0.00064 0.00131
Ni8 0.00113 -0.00364 0.00083
Ni9 0.00018 -0.00007 -0.00061
Ni10 -0.00043 -0.00055 -0.00088
Ni11 0.00045 -0.00039 0.00111
Ni12 -0.00069 0.00036 -0.00058
Ni13 0.00012 -0.00560 -0.00837
Ni14 0.00071 0.00021 0.00020
Ni15 -0.21818 0.07707 0.00742
Ni16 0.04672 -0.05344 -0.00100
Ni17 0.00023 0.00020 -0.00048
Ni18 0.00005 0.00010 -0.00062
Ni19 -0.00066 0.00035 -0.00082
Ni20 0.00166 -0.00919 -0.01641
Ni21 -0.00016 0.00029 -0.00070
Ni22 -0.00068 -0.00048 -0.00084
Ni23 0.00111 0.00100 0.00325
Ni24 -0.00021 0.00039 -0.00122
In1 0.00042 -0.00066 0.00044
In2 0.00016 0.00023 -0.00015
In3 0.00018 -0.00042 0.00094
In4 -0.00045 0.00009 0.00073
In5 -0.00033 0.00105 0.00207
In6 0.00055 0.00047 -0.00126
In7 0.00007 0.00086 -0.00162
In8 0.00056 -0.00016 0.00033
In9 0.00013 0.00033 0.00000
In10 0.00049 -0.00077 -0.00079
In11 0.00087 0.00070 0.00020
In12 -0.00045 -0.00004 0.00103
In13 -0.00021 -0.00001 0.00104
In14 0.00064 -0.00041 -0.00080
In15 -0.00029 -0.00036 -0.00189
In16 0.00011 0.00044 0.00057

Ni15 moved by -0.01500 0.00001 -0.00006; energy -245367.731379
Si1 0.00063 -0.00728 -0.00392
Si2 0.00008 0.00015 0.00074
Si3 0.00004 -0.00032 0.00070
Si4 -0.00229 0.00184 -0.00165
Si5 -0.00070 0.00017 -0.00085
Si6 -0.00003 0.00034 0.00031
Si7 0.00081 -0.00071 0.00049
Si8 -0.05002 -0.01548 0.01322
Si9 -0.00155 0.00065 -0.00034
Si10 0.00107 -0.00006 0.00023
Si11 0.00009 -0.00030 0.00092
Si12 -0.00106 0.00047 -0.00047
Si13 -0.04169 -0.01618 0.01128
Si14 -0.00035 0.00024 -0.00019
Si15 0.00033 -0.00052 0.00097
Si16 -0.00646 0.00380 -0.01432
Si17 -0.00124 0.00191 0.00114
Si18 0.00036 0.00011 0.00012
Si19 0.00032 -0.00007 0.00072
Si20 -0.00099 -0.00762 -0.00310
Si21 -0.00802 0.00485 -0.01496
Si22 0.00027 -0.00096 0.00026
Si23 -0.00075 0.00035 -0.00054
Si24 0.00004 0.00013 0.00049
Ni1 0.00016 0.00217 -0.00186
Ni2 0.00040 -0.00017 0.00093
Ni3 -0.00259 -0.01588 -0.00052
Ni4 -0.05065 0.05410 0.00480
Ni5 0.00010 -0.00015 -0.00074
Ni6 -0.00106 -0.00048 -0.00259
Ni7 -0.00100 0.00061 0.00081
Ni8 -0.00015 -0.00008 -0.00262
Ni9 0.00009 0.00007 -0.00046
Ni10 -0.00042 -0.00061 -0.00113
Ni11 0.00033 -0.00049 0.00092
Ni12 -0.00068 0.00029 -0.00076
Ni13 -0.00045 0.00514 0.00944
Ni14 0.00065 0.00018 0.00036
Ni15 0.21830 -0.07573 -0.01048
Ni16 -0.04832 0.05701 0.00209
Ni17 0.00039 0.00019 -0.00109
Ni18 -0.00103 -0.00043 0.00250
Ni19 -0.00067 0.00028 -0.00113
Ni20 -0.00197 0.00785 0.01416
Ni21 -0.00032 0.00048 -0.00062
Ni22 -0.00057 -0.00062 -0.00099
Ni23 -0.00043 -0.00120 -0.00305
Ni24 -0.00023 0.00044 -0.00141
In1 0.00073 -0.00060 -0.00018
In2 0.00004 0.00014 -0.00059
In3 0.00025 -0.00027 0.00061
In4 -0.00040 0.00034 0.00107
In5 -0.00009 0.00047 0.00208
In6 0.00066 0.00035 -0.00119
In7 -0.00007 0.00078 -0.00141
In8 -0.00014 -0.00017 0.00014
In9 0.00016 -0.00008 -0.00032
In10 -0.00002 -0.00033 0.00000
In11 0.00060 0.00046 0.00021
In12 -0.00056 0.00024 0.00140
In13 -0.00069 0.00066 0.00275
In14 0.00068 -0.00057 -0.00078
In15 -0.00031 -0.00037 -0.00175
In16 0.00041 0.00047 0.00011

Ni15 moved by -0.00337 0.01462 -0.00001; energy -245367.731293
Si1 0.00818 0.05470 0.01594
Si2 0.00005 0.00019 0.00078
Si3 -0.00004 -0.00044 0.00063
Si4 -0.00209 0.00180 -0.00161
Si5 -0.00201 -0.00044 0.00076
Si6 0.00015 0.00059 0.00032
Si7 0.00089 -0.00074 0.00047
Si8 0.00371 0.00223 -0.00368
Si9 -0.00144 0.00063 -0.00037
Si10 0.00105 -0.00001 0.00022
Si11 0.00012 -0.00037 0.00091
Si12 -0.00137 -0.00031 0.00108
Si13 0.00545 0.00144 -0.00284
Si14 -0.00038 0.00031 -0.00017
Si15 0.00029 -0.00064 0.00103
Si16 -0.00466 0.00595 -0.01480
Si17 -0.00158 0.00052 -0.00009
Si18 0.00037 0.00018 0.00011
Si19 0.00041 -0.00006 0.00063
Si20 0.00784 0.05018 0.01423
Si21 -0.00541 0.00679 -0.01207
Si22 0.00028 -0.00097 0.00023
Si23 -0.00082 0.00041 -0.00046
Si24 -0.00116 0.00011 -0.00235
Ni1 -0.00238 -0.00056 -0.00254
Ni2 0.00050 -0.00019 0.00113
Ni3 0.01409 0.00628 -0.00017
Ni4 -0.06343 0.03872 0.00470
Ni5 0.00024 0.00001 -0.00075
Ni6 -0.00050 0.00094 0.00217
Ni7 -0.00104 0.00058 0.00098
Ni8 -0.00107 -0.00216 -0.00286
Ni9 0.00006 0.00004 -0.00046
Ni10 -0.00040 -0.00060 -0.00111
Ni11 0.00037 -0.00048 0.00103
Ni12 -0.00067 0.00029 -0.00086
Ni13 -0.00498 -0.00182 0.00792
Ni14 0.00064 0.00024 0.00022
Ni15 0.12356 -0.20967 -0.02067
Ni16 -0.06620 0.04473 0.00270
Ni17 0.00033 0.00016 -0.00107
Ni18 0.00026 0.00043 -0.00209
Ni19 -0.00067 0.00031 -0.00115
Ni20 -0.00818 -0.00271 0.01321
Ni21 -0.00034 0.00041 -0.00063
Ni22 -0.00059 -0.00060 -0.00100
Ni23 0.00090 0.00112 0.00148
Ni24 -0.00022 0.00044 -0.00139
In1 0.00079 -0.00058 0.00007
In2 0.00013 0.00030 -0.00046
In3 0.00019 -0.00035 0.00071
In4 -0.00046 0.00026 0.00094
In5 0.00018 0.00071 0.00218
In6 0.00067 0.00035 -0.00110
In7 -0.00002 0.00084 -0.00149
In8 -0.00001 -0.00001 -0.00009
In9 0.00023 -0.00001 -0.00041
In10 0.00003 -0.00030 0.00016
In11 0.00061 0.00065 0.00026
In12 -0.00060 0.00008 0.00119
In13 -0.00061 0.00032 0.00252
In14 0.00071 -0.00050 -0.00076
In15 -0.00032 -0.00039 -0.00182
In16 0.00037 0.00062 0.00041

Ni15 moved by 0.00337 -0.01462 0.00001; energy -245367.731200
Si1 -0.00822 -0.05955 -0.01756
Si2 0.00003 0.00017 0.00077
Si3 0.00011 -0.00022 0.00068
Si4 0.00112 -0.00083 0.00011
Si5 0.00113 0.00004 -0.00131
Si6 0.00009 0.00029 -0.00004
Si7 0.00077 -0.00072 0.00042
Si8 -0.00419 -0.00047 0.00355
Si9 0.00197 -0.00097 0.00196
Si10 0.00112 -0.00007 0.00000
Si11 0.00009 -0.00027 0.00083
Si12 0.00148 -0.00025 -0.00156
Si13 -0.00428 -0.00208 0.00298
Si14 -0.00038 0.00029 -0.00014
Si15 0.00025 -0.00057 0.00092
Si16 0.00423 -0.00506 0.01320
Si17 -0.00030 0.00045 0.00014
Si18 0.00052 0.00003 0.00023
Si19 0.00029 -0.00003 0.00065
Si20 -0.00867 -0.04652 -0.01214
Si21 0.00528 -0.00654 0.01452
Si22 0.00022 -0.00102 0.00007
Si23 -0.00092 0.00033 -0.00050
Si24 0.00062 -0.00123 0.00088
Ni1 0.00297 0.00024 0.00253
Ni2 0.00037 -0.00022 0.00091
Ni3 -0.01474 -0.00564 -0.00219
Ni4 0.06730 -0.03954 -0.00321
Ni5 0.00008 -0.00014 -0.00082
Ni6 -0.00080 -0.00025 -0.00093
Ni7 -0.00110 0.00066 0.00114
Ni8 0.00208 -0.00153 0.00104
Ni9 0.00021 -0.00004 -0.00061
Ni10 -0.00044 -0.00056 -0.00090
Ni11 0.00040 -0.00040 0.00100
Ni12 -0.00070 0.00036 -0.00048
Ni13 0.00471 0.00155 -0.00673
Ni14 0.00071 0.00014 0.00034
Ni15 -0.12346 0.21128 0.01808
Ni16 0.06347 -0.04187 -0.00160
Ni17 0.00027 0.00022 -0.00049
Ni18 -0.00125 -0.00074 0.00391
Ni19 -0.00066 0.00032 -0.00079
Ni20 0.00768 0.00114 -0.01550
Ni21 -0.00014 0.00036 -0.00069
Ni22 -0.00066 -0.00051 -0.00083
Ni23 -0.00026 -0.00131 -0.00133
Ni24 -0.00021 0.00039 -0.00124
In1 0.00036 -0.00068 0.00017
In2 0.00006 0.00007 -0.00027
In3 0.00023 -0.00033 0.00084
In4 -0.00039 0.00017 0.00087
In5 -0.00060 0.00080 0.00198
In6 0.00054 0.00048 -0.00135
In7 0.00001 0.00080 -0.00153
In8 0.00043 -0.00033 0.00056
In9 0.00006 0.00026 0.00010
In10 0.00044 -0.00081 -0.00095
In11 0.00087 0.00049 0.00015
In12 -0.00041 0.00013 0.00124
In13 -0.00028 0.00034 0.00129
In14 0.00062 -0.00048 -0.00081
In15 -0.00028 -0.00034 -0.00182
In16 0.00015 0.00030 0.00027

Ni15 moved by -0.00113 -0.00077 0.01494; energy -245367.731907
Si1 0.00477 0.01820 0.00660
Si2 0.00009 0.00014 0.00056
Si3 0.00001 -0.00033 0.00055
Si4 -0.00100 0.00130 -0.00017
Si5 -0.00174 -0.00031 -0.00143
Si6 0.00016 0.00046 0.00018
Si7 0.00082 -0.00070 0.00050
Si8 -0.01743 -0.00633 0.00838
Si9 -0.00075 -0.00063 0.00099
Si10 0.00116 -0.00007 0.00019
Si11 0.00027 -0.00026 0.00098
Si12 -0.00072 -0.00017 -0.00032
Si13 -0.01701 -0.00876 0.00664
Si14 -0.00023 0.00020 -0.00050
Si15 0.00019 -0.00055 0.00087
Si16 0.01487 -0.01265 0.04024
Si17 -0.00132 0.00202 -0.00089
Si18 0.00056 -0.00002 0.00023
Si19 0.00033 -0.00001 0.00070
Si20 0.00275 0.01437 0.00560
Si21 0.01602 -0.01372 0.04177
Si22 0.00017 -0.00102 0.00018
Si23 -0.00101 0.00036 -0.00048
Si24 0.00092 -0.00011 -0.00065
Ni1 0.00115 -0.00051 -0.00035
Ni2 0.00061 -0.00003 0.00109
Ni3 -0.00208 -0.00098 -0.00595
Ni4 0.00025 0.00226 -0.01371
Ni5 -0.00006 0.00011 -0.00034
Ni6 0.00048 0.00171 0.00420
Ni7 -0.00098 0.00061 0.00098
Ni8 0.00039 -0.00285 -0.00127
Ni9 0.00006 0.00004 -0.00052
Ni10 -0.00047 -0.00055 -0.00098
Ni11 0.00032 -0.00036 0.00109
Ni12 -0.00066 0.00026 -0.00082
Ni13 -0.01058 0.00762 0.02101
Ni14 0.00060 -0.00001 0.00038
Ni15 0.02207 -0.01268 -0.13842
Ni16 0.00456 -0.00161 -0.01449
Ni17 0.00037 0.00015 -0.00088
Ni18 -0.00147 -0.00144 0.00447
Ni19 -0.00067 0.00027 -0.00107
Ni20 -0.01850 0.01525 0.03287
Ni21 -0.00023 0.00040 -0.00053
Ni22 -0.00061 -0.00056 -0.00091
Ni23 0.00078 0.00065 0.00376
Ni24 -0.00020 0.00037 -0.00146
In1 0.00101 -0.00067 0.00022
In2 -0.00006 0.00023 0.00067
In3 0.00028 -0.00036 0.00065
In4 -0.00044 0.00039 0.00110
In5 0.00013 0.00097 0.00227
In6 0.00054 0.00040 -0.00133
In7 0.00007 0.00082 -0.00145
In8 0.00011 -0.00062 0.00050
In9 0.00033 -0.00030 -0.00014
In10 0.00053 -0.00076 -0.00140
In11 0.00072 0.00060 0.00036
In12 -0.00071 0.00008 0.00098
In13 -0.00052 0.00046 0.00092
In14 0.00068 -0.00063 -0.00105
In15 -0.00040 -0.00032 -0.00192
In16 0.00071 0.00018 0.00074

Ni15 moved by 0.00113 0.00077 -0.01494; energy -245367.732030
Si1 -0.00400 -0.01911 -0.00649
Si2 0.00000 0.00022 0.00099
Si3 0.00006 -0.00033 0.00076
Si4 0.00002 -0.00031 -0.00140
Si5 0.00087 -0.00009 0.00082
Si6 0.00008 0.00041 0.00008
Si7 0.00084 -0.00076 0.00038
Si8 0.01649 0.00796 -0.00855
Si9 0.00131 0.00026 0.00064
Si10 0.00101 -0.00001 0.00003
Si11 -0.00006 -0.00039 0.00076
Si12 0.00081 -0.00038 -0.00011
Si13 0.01869 0.00826 -0.00644
Si14 -0.00052 0.00041 0.00019
Si15 0.00035 -0.00066 0.00108
Si16 -0.01671 0.01469 -0.04431
Si17 -0.00057 -0.00106 0.00097
Si18 0.00032 0.00023 0.00013
Si19 0.00036 -0.00009 0.00059
Si20 -0.00438 -0.01419 -0.00495
Si21 -0.01479 0.01282 -0.03698
Si22 0.00033 -0.00097 0.00013
Si23 -0.00073 0.00038 -0.00049
Si24 -0.00142 -0.00105 -0.00078
Ni1 -0.00060 0.00024 0.00034
Ni2 0.00026 -0.00037 0.00093
Ni3 0.00141 0.00159 0.00356
Ni4 0.00019 -0.00116 0.01525
Ni5 0.00039 -0.00025 -0.00121
Ni6 -0.00175 -0.00101 -0.00299
Ni7 -0.00116 0.00064 0.00115
Ni8 0.00063 -0.00088 -0.00049
Ni9 0.00020 -0.00005 -0.00055
Ni10 -0.00037 -0.00061 -0.00103
Ni11 0.00046 -0.00052 0.00094
Ni12 -0.00071 0.00038 -0.00054
Ni13 0.01111 -0.00865 -0.02108
Ni14 0.00075 0.00040 0.00016
Ni15 -0.02180 0.01378 0.13491
Ni16 -0.00374 0.00234 0.01580
Ni17 0.00024 0.00024 -0.00067
Ni18 0.00050 0.00111 -0.00263
Ni19 -0.00066 0.00036 -0.00087
Ni20 0.01692 -0.01571 -0.03351
Ni21 -0.00025 0.00037 -0.00078
Ni22 -0.00065 -0.00055 -0.00092
Ni23 -0.00017 -0.00086 -0.00358
Ni24 -0.00023 0.00046 -0.00119
In1 0.00013 -0.00058 0.00003
In2 0.00025 0.00013 -0.00138
In3 0.00015 -0.00032 0.00090
In4 -0.00042 0.00004 0.00072
In5 -0.00053 0.00056 0.00186
In6 0.00067 0.00042 -0.00113
In7 -0.00008 0.00083 -0.00158
In8 0.00030 0.00029 -0.00002
In9 -0.00004 0.00056 -0.00018
In10 -0.00004 -0.00035 0.00062
In11 0.00075 0.00055 0.00005
In12 -0.00031 0.00011 0.00146
In13 -0.00039 0.00022 0.00289
In14 0.00065 -0.00035 -0.00052
In15 -0.00020 -0.00041 -0.00172
In16 -0.00018 0.00073 -0.00005

Ni16 moved by 0.01500 -0.00001 0.00006; energy -245367.731508
Si1 0.00142 0.00284 -0.00208
Si2 0.00011 0.00017 0.00082
Si3 0.00000 -0.00046 0.00062
Si4 0.00033 -0.00056 -0.00200
Si5 0.00004 -0.00047 0.00126
Si6 -0.00012 0.00047 0.00022
Si7 0.00084 -0.00074 0.00046
Si8 0.00080 0.00549 -0.00312
Si9 0.00722 -0.00046 -0.00224
Si10 0.00108 -0.00006 0.00016
Si11 0.00009 -0.00024 0.00086
Si12 0.00092 0.00070 -0.00248
Si13 0.03426 0.00960 0.00709
Si14 -0.00042 0.00037 -0.00016
Si15 0.00044 -0.00055 0.00095
Si16 0.01024 -0.00155 -0.00966
Si17 0.00032 0.00073 -0.00188
Si18 0.00071 0.00024 0.00012
Si19 0.00037 -0.00012 0.00062
Si20 0.03495 0.01015 0.01009
Si21 0.00140 -0.00066 -0.00059
Si22 0.00024 -0.00091 0.00026
Si23 -0.00083 0.00034 -0.00047
Si24 0.00039 -0.00151 0.00072
Ni1 -0.00175 -0.00721 0.02193
Ni2 0.00054 -0.00017 0.00086
Ni3 0.05121 -0.05357 -0.00030
Ni4 0.00274 0.01503 0.00066
Ni5 0.00016 0.00013 -0.00077
Ni6 -0.00088 -0.00067 0.00163
Ni7 -0.00107 0.00070 0.00109
Ni8 0.00166 -0.00465 -0.00200
Ni9 0.00017 0.00006 -0.00055
Ni10 -0.00035 -0.00058 -0.00101
Ni11 0.00037 -0.00054 0.00104
Ni12 -0.00070 0.00027 -0.00079
Ni13 0.00114 -0.00255 -0.00075
Ni14 0.00059 0.00021 0.00049
Ni15 0.04840 -0.05608 0.00335
Ni16 -0.19827 0.09330 -0.03485
Ni17 0.00043 0.00000 -0.00064
Ni18 0.00125 -0.00040 -0.00081
Ni19 -0.00065 0.00030 -0.00105
Ni20 -0.00209 -0.00793 0.01616
Ni21 -0.00029 0.00038 -0.00059
Ni22 -0.00067 -0.00054 -0.00110
Ni23 0.00180 -0.00010 -0.00181
Ni24 -0.00023 0.00045 -0.00139
In1 0.00078 -0.00051 -0.00005
In2 -0.00034 0.00011 -0.00086
In3 0.00021 -0.00031 0.00075
In4 -0.00050 0.00020 0.00107
In5 -0.00005 0.00043 0.00217
In6 0.00066 0.00040 -0.00119
In7 -0.00007 0.00087 -0.00145
In8 0.00027 0.00002 0.00026
In9 0.00024 0.00029 -0.00017
In10 0.00020 -0.00077 -0.00024
In11 0.00082 0.00048 0.00020
In12 -0.00053 0.00017 0.00113
In13 -0.00061 0.00026 0.00217
In14 0.00073 -0.00053 -0.00073
In15 -0.00032 -0.00035 -0.00184
In16 0.00024 0.00060 0.00038

Ni16 moved by -0.01500 0.00001 -0.00006; energy -245367.731507
Si1 -0.00062 -0.00364 0.00204
Si2 -0.00002 0.00019 0.00072
Si3 0.00007 -0.00020 0.00070
Si4 -0.00129 0.00154 0.00057
Si5 -0.00089 0.00011 -0.00170
Si6 0.00034 0.00042 0.00008
Si7 0.00082 -0.00072 0.00043
Si8 -0.00133 -0.00371 0.00294
Si9 -0.00692 0.00015 0.00408
Si10 0.00108 -0.00002 0.00006
Si11 0.00012 -0.00040 0.00088
Si12 -0.00084 -0.00127 0.00191
Si13 -0.03599 -0.01148 -0.00784
Si14 -0.00033 0.00024 -0.00015
Si15 0.00011 -0.00066 0.00101
Si16 -0.01055 0.00231 0.00798
Si17 -0.00224 0.00023 0.00211
Si18 0.00018 -0.00002 0.00024
Si19 0.00033 0.00002 0.00066
Si20 -0.03350 -0.00895 -0.00808
Si21 -0.00152 0.00089 0.00265
Si22 0.00026 -0.00108 0.00004
Si23 -0.00091 0.00040 -0.00049
Si24 -0.00089 0.00040 -0.00234
Ni1 0.00250 0.00710 -0.02213
Ni2 0.00034 -0.00024 0.00118
Ni3 -0.05401 0.05661 -0.00195
Ni4 -0.00174 -0.01448 0.00079
Ni5 0.00017 -0.00026 -0.00080
Ni6 -0.00042 0.00135 -0.00048
Ni7 -0.00107 0.00055 0.00103
Ni8 -0.00049 0.00085 0.00028
Ni9 0.00011 -0.00006 -0.00051
Ni10 -0.00050 -0.00057 -0.00100
Ni11 0.00041 -0.00033 0.00100
Ni12 -0.00067 0.00037 -0.00055
Ni13 -0.00155 0.00223 0.00201
Ni14 0.00077 0.00018 0.00007
Ni15 -0.04658 0.05508 -0.00630
Ni16 0.19864 -0.09199 0.03598
Ni17 0.00017 0.00038 -0.00095
Ni18 -0.00218 0.00009 0.00257
Ni19 -0.00068 0.00034 -0.00089
Ni20 0.00153 0.00644 -0.01860
Ni21 -0.00019 0.00039 -0.00072
Ni22 -0.00059 -0.00056 -0.00074
Ni23 -0.00119 -0.00010 0.00207
Ni24 -0.00020 0.00037 -0.00125
In1 0.00038 -0.00075 0.00028
In2 0.00054 0.00025 0.00010
In3 0.00021 -0.00036 0.00081
In4 -0.00035 0.00022 0.00074
In5 -0.00035 0.00110 0.00198
In6 0.00055 0.00042 -0.00127
In7 0.00007 0.00077 -0.00158
In8 0.00015 -0.00037 0.00020
In9 0.00006 -0.00004 -0.00016
In10 0.00024 -0.00031 -0.00055
In11 0.00066 0.00067 0.00022
In12 -0.00049 0.00003 0.00129
In13 -0.00028 0.00039 0.00164
In14 0.00060 -0.00045 -0.00085
In15 -0.00028 -0.00037 -0.00180
In16 0.00030 0.00033 0.00031

Ni16 moved by -0.00337 0.01462 -0.00001; energy -245367.731434
Si1 0.00278 0.04109 -0.01042
Si2 0.00007 0.00021 0.00068
Si3 0.00002 -0.00014 0.00069
Si4 -0.00159 0.00100 0.00043
Si5 -0.00040 0.00114 0.00229
Si6 0.00021 0.00020 0.00011
Si7 0.00076 -0.00072 0.00044
Si8 0.00418 0.03771 -0.00924
Si9 -0.00192 0.00588 0.00597
Si10 0.00110 -0.00002 0.00005
Si11 0.00007 -0.00044 0.00087
Si12 -0.00020 -0.00034 -0.00180
Si13 0.00431 0.00225 0.00207
Si14 -0.00029 0.00025 -0.00019
Si15 0.00017 -0.00065 0.00099
Si16 -0.00505 0.00946 0.00910
Si17 -0.00137 0.00071 -0.00149
Si18 0.00055 0.00037 0.00025
Si19 0.00029 0.00003 0.00066
Si20 0.00181 0.00190 0.00237
Si21 -0.00098 0.00116 0.00218
Si22 0.00030 -0.00106 0.00005
Si23 -0.00094 0.00039 -0.00050
Si24 -0.00051 0.00024 0.00187
Ni1 -0.00631 -0.00481 -0.02005
Ni2 0.00043 -0.00030 0.00082
Ni3 -0.06710 0.03977 -0.00188
Ni4 0.01438 0.00593 0.00104
Ni5 0.00033 -0.00002 -0.00081
Ni6 -0.00118 0.00121 0.00210
Ni7 -0.00106 0.00060 0.00096
Ni8 -0.00271 -0.00189 0.00069
Ni9 0.00015 -0.00005 -0.00053
Ni10 -0.00043 -0.00057 -0.00090
Ni11 0.00041 -0.00039 0.00095
Ni12 -0.00068 0.00037 -0.00051
Ni13 -0.00344 0.00035 0.00210
Ni14 0.00070 0.00033 0.00043
Ni15 -0.06301 0.04322 -0.00695
Ni16 0.13486 -0.18370 0.04045
Ni17 0.00008 0.00029 -0.00103
Ni18 -0.00162 -0.00072 -0.00035
Ni19 -0.00061 0.00036 -0.00085
Ni20 -0.00635 -0.00197 -0.02068
Ni21 -0.00016 0.00038 -0.00070
Ni22 -0.00067 -0.00051 -0.00080
Ni23 -0.00115 -0.00043 -0.00092
Ni24 -0.00016 0.00041 -0.00122
In1 0.00073 -0.00045 0.00003
In2 0.00013 -0.00027 0.00000
In3 0.00024 -0.00029 0.00080
In4 -0.00037 0.00018 0.00080
In5 -0.00040 0.00085 0.00171
In6 0.00057 0.00048 -0.00130
In7 0.00002 0.00076 -0.00163
In8 0.00043 -0.00030 0.00038
In9 0.00023 0.00024 -0.00001
In10 -0.00009 -0.00050 -0.00052
In11 0.00078 0.00061 0.00013
In12 -0.00050 0.00006 0.00125
In13 -0.00055 0.00023 0.00184
In14 0.00060 -0.00051 -0.00083
In15 -0.00026 -0.00033 -0.00177
In16 0.00040 0.00075 0.00028

Ni16 moved by 0.00337 -0.01462 0.00001; energy -245367.731409
Si1 -0.00162 -0.03845 0.00923
Si2 0.00001 0.00015 0.00086
Si3 0.00006 -0.00052 0.00062
Si4 0.00063 -0.00005 -0.00187
Si5 -0.00043 -0.00151 -0.00275
Si6 0.00002 0.00069 0.00020
Si7 0.00090 -0.00074 0.00045
Si8 -0.00537 -0.03920 0.01011
Si9 0.00233 -0.00610 -0.00409
Si10 0.00107 -0.00006 0.00018
Si11 0.00014 -0.00020 0.00087
Si12 0.00030 -0.00021 0.00120
Si13 -0.00304 -0.00292 -0.00193
Si14 -0.00046 0.00036 -0.00013
Si15 0.00037 -0.00056 0.00096
Si16 0.00469 -0.00874 -0.01084
Si17 -0.00055 0.00024 0.00174
Si18 0.00032 -0.00017 0.00011
Si19 0.00041 -0.00013 0.00061
Si20 -0.00340 -0.00170 -0.00149
Si21 0.00087 -0.00092 -0.00012
Si22 0.00020 -0.00093 0.00025
Si23 -0.00079 0.00035 -0.00046
Si24 0.00000 -0.00136 -0.00348
Ni1 0.00675 0.00440 0.01989
Ni2 0.00044 -0.00011 0.00123
Ni3 0.06351 -0.03776 -0.00037
Ni4 -0.01342 -0.00533 0.00044
Ni5 0.00000 -0.00013 -0.00076
Ni6 -0.00011 -0.00057 -0.00099
Ni7 -0.00108 0.00064 0.00116
Ni8 0.00388 -0.00192 -0.00241
Ni9 0.00013 0.00005 -0.00053
Ni10 -0.00042 -0.00058 -0.00112
Ni11 0.00036 -0.00048 0.00108
Ni12 -0.00069 0.00027 -0.00083
Ni13 0.00306 -0.00065 -0.00084
Ni14 0.00066 0.00005 0.00012
Ni15 0.06591 -0.04354 0.00403
Ni16 -0.13453 0.18503 -0.03908
Ni17 0.00053 0.00010 -0.00056
Ni18 0.00066 0.00042 0.00216
Ni19 -0.00072 0.00027 -0.00110
Ni20 0.00604 0.00068 0.01835
Ni21 -0.00032 0.00039 -0.00061
Ni22 -0.00059 -0.00059 -0.00104
Ni23 0.00180 0.00023 0.00114
Ni24 -0.00027 0.00042 -0.00142
In1 0.00043 -0.00081 0.00021
In2 0.00007 0.00064 -0.00076
In3 0.00019 -0.00038 0.00076
In4 -0.00048 0.00025 0.00101
In5 -0.00003 0.00065 0.00244
In6 0.00065 0.00035 -0.00116
In7 -0.00002 0.00089 -0.00140
In8 0.00000 -0.00004 0.00010
In9 0.00007 0.00000 -0.00033
In10 0.00054 -0.00056 -0.00027
In11 0.00069 0.00053 0.00029
In12 -0.00052 0.00014 0.00117
In13 -0.00034 0.00042 0.00198
In14 0.00073 -0.00047 -0.00075
In15 -0.00035 -0.00040 -0.00187
In16 0.00013 0.00018 0.00042

Ni16 moved by -0.00113 -0.00077 0.01494; energy -245367.731859
Si1 -0.00217 -0.01446 0.00721
Si2 0.00006 0.00015 0.00062
Si3 0.00010 -0.00051 0.00044
Si4 -0.00037 0.00037 -0.00024
Si5 0.00031 0.00073 0.00290
Si6 -0.00011 0.00064 0.00038
Si7 0.00088 -0.00068 0.00040
Si8 -0.00488 -0.01572 0.00611
Si9 -0.00565 0.00453 0.01903
Si10 0.00104 -0.00015 -0.00007
Si11 0.00017 -0.00008 0.00076
Si12 -0.00078 -0.00160 0.00377
Si13 0.00613 0.00271 0.00535
Si14 -0.00046 0.00042 -0.00013
Si15 0.00041 -0.00064 0.00075
Si16 -0.01150 0.00783 0.02257
Si17 -0.00190 -0.00045 0.00356
Si18 0.00044 0.00013 0.00029
Si19 0.00038 -0.00013 0.00059
Si20 0.00701 0.00341 0.00744
Si21 0.00072 0.00048 0.00146
Si22 0.00019 -0.00084 0.00002
Si23 -0.00070 0.00034 -0.00070
Si24 0.00010 -0.00033 0.00258
Ni1 0.02342 -0.01540 0.04879
Ni2 0.00029 -0.00020 0.00135
Ni3 -0.00549 0.00630 -0.01609
Ni4 -0.00073 -0.00128 -0.00247
Ni5 -0.00040 0.00022 0.00005
Ni6 -0.00147 -0.00184 0.00177
Ni7 -0.00118 0.00074 0.00159
Ni8 0.00137 -0.00085 0.00002
Ni9 0.00029 -0.00008 -0.00056
Ni10 -0.00052 -0.00043 -0.00096
Ni11 0.00040 -0.00060 0.00103
Ni12 -0.00068 0.00032 -0.00063
Ni13 0.00052 -0.00070 0.00028
Ni14 0.00071 0.00033 0.00055
Ni15 -0.00254 0.00534 -0.01677
Ni16 -0.02437 0.03497 -0.15046
Ni17 0.00060 -0.00004 -0.00038
Ni18 0.00100 0.00109 0.00305
Ni19 -0.00067 0.00024 -0.00062
Ni20 0.01919 -0.01793 0.04493
Ni21 -0.00017 0.00023 -0.00063
Ni22 -0.00080 -0.00043 -0.00103
Ni23 0.00189 0.00119 0.00157
Ni24 -0.00033 0.00054 -0.00124
In1 0.00122 -0.00047 0.00030
In2 -0.00013 0.00047 -0.00204
In3 0.00032 -0.00036 0.00062
In4 -0.00034 0.00033 0.00114
In5 -0.00094 0.00095 0.00252
In6 0.00052 0.00055 -0.00129
In7 -0.00004 0.00083 -0.00126
In8 0.00041 0.00002 0.00116
In9 0.00005 -0.00059 0.00004
In10 -0.00078 0.00022 0.00079
In11 0.00081 0.00016 -0.00008
In12 -0.00056 0.00005 0.00098
In13 -0.00075 0.00052 0.00070
In14 0.00057 -0.00043 -0.00086
In15 -0.00030 -0.00037 -0.00173
In16 0.00015 0.00026 0.00079

Ni16 moved by 0.00113 0.00077 -0.01494; energy -245367.731873
Si1 0.00296 0.01416 -0.00726
Si2 0.00002 0.00022 0.00092
Si3 -0.00003 -0.00015 0.00089
Si4 -0.00058 0.00061 -0.00127
Si5 -0.00117 -0.00110 -0.00330
Si6 0.00034 0.00025 -0.00006
Si7 0.00078 -0.00078 0.00048
Si8 0.00425 0.01695 -0.00637
Si9 0.00512 -0.00416 -0.01586
Si10 0.00113 0.00008 0.00030
Si11 0.00004 -0.00057 0.00098
Si12 0.00085 0.00103 -0.00435
Si13 -0.00492 -0.00339 -0.00510
Si14 -0.00030 0.00019 -0.00019
Si15 0.00013 -0.00057 0.00121
Si16 0.01231 -0.00803 -0.02589
Si17 -0.00003 0.00142 -0.00325
Si18 0.00044 0.00008 0.00007
Si19 0.00032 0.00003 0.00068
Si20 -0.00842 -0.00322 -0.00662
Si21 -0.00084 -0.00022 0.00068
Si22 0.00031 -0.00115 0.00029
Si23 -0.00103 0.00041 -0.00025
Si24 -0.00058 -0.00080 -0.00418
Ni1 -0.02441 0.01614 -0.05142
Ni2 0.00059 -0.00022 0.00068
Ni3 0.00534 -0.00617 0.01350
Ni4 0.00174 0.00187 0.00393
Ni5 0.00074 -0.00036 -0.00163
Ni6 0.00017 0.00255 -0.00069
Ni7 -0.00096 0.00050 0.00054
Ni8 -0.00018 -0.00294 -0.00176
Ni9 -0.00002 0.00008 -0.00049
Ni10 -0.00032 -0.00073 -0.00105
Ni11 0.00038 -0.00027 0.00100
Ni12 -0.00070 0.00033 -0.00072
Ni13 -0.00093 0.00042 0.00098
Ni14 0.00066 0.00006 -0.00001
Ni15 0.00187 -0.00346 0.01382
Ni16 0.02450 -0.03340 0.15259
Ni17 0.00000 0.00044 -0.00123
Ni18 -0.00197 -0.00140 -0.00134
Ni19 -0.00066 0.00040 -0.00131
Ni20 -0.01830 0.01539 -0.04500
Ni21 -0.00032 0.00054 -0.00068
Ni22 -0.00046 -0.00067 -0.00080
Ni23 -0.00123 -0.00137 -0.00129
Ni24 -0.00010 0.00029 -0.00142
In1 -0.00005 -0.00080 -0.00009
In2 0.00032 -0.00010 0.00127
In3 0.00011 -0.00031 0.00095
In4 -0.00051 0.00010 0.00068
In5 0.00053 0.00053 0.00164
In6 0.00070 0.00029 -0.00117
In7 0.00003 0.00082 -0.00178
In8 0.00000 -0.00036 -0.00067
In9 0.00026 0.00082 -0.00040
In10 0.00122 -0.00128 -0.00159
In11 0.00066 0.00099 0.00051
In12 -0.00046 0.00013 0.00142
In13 -0.00013 0.00012 0.00312
In14 0.00076 -0.00056 -0.00071
In15 -0.00030 -0.00035 -0.00190
In16 0.00036 0.00068 -0.00007

Ni17 moved by 0.01500 -0.00001 0.00006; energy -245367.731908
Si1 0.00030 -0.00059 0.00022
Si2 -0.00084 -0.00008 0.00132
Si3 0.00489 0.00679 0.00084
Si4 -0.00042 0.00034 -0.00079
Si5 -0.00231 -0.00024 0.00019
Si6 0.01259 -0.01092 -0.00361
Si7 0.00099 -0.00058 0.00106
Si8 -0.00022 0.00082 -0.00008
Si9 0.00019 -0.00012 0.00080
Si10 0.00109 -0.00019 0.00020
Si11 0.00020 -0.00002 0.00065
Si12 -0.00001 -0.00026 -0.00023
Si13 0.00070 -0.00017 -0.00007
Si14 -0.00014 0.00263 -0.00072
Si15 0.03420 0.01126 -0.01542
Si16 0.00021 0.00074 -0.00063
Si17 0.00005 0.00021 0.00002
Si18 0.04473 -0.03561 -0.00261
Si19 0.00110 -0.00030 0.00061
Si20 -0.00086 0.00007 0.00051
Si21 -0.00004 0.00004 0.00106
Si22 0.00006 -0.00060 0.00019
Si23 -0.00086 0.00037 -0.00008
Si24 -0.00025 -0.00051 -0.00077
Ni1 0.00114 -0.00025 -0.00018
Ni2 0.05033 0.01123 0.01580
Ni3 -0.00033 0.00039 -0.00140
Ni4 0.00054 0.00049 0.00028
Ni5 -0.00095 0.00750 -0.00175
Ni6 -0.00013 0.00074 -0.00041
Ni7 -0.00118 0.00079 0.00082
Ni8 0.00054 -0.00187 -0.00070
Ni9 0.00039 0.00030 0.00061
Ni10 -0.00058 -0.00120 -0.00188
Ni11 0.00041 -0.00059 0.00079
Ni12 -0.00068 -0.00023 -0.00078
Ni13 -0.00087 0.00008 -0.00004
Ni14 -0.00830 -0.00551 0.00248
Ni15 -0.00012 0.00069 -0.00142
Ni16 0.00027 0.00041 0.00090
Ni17 -0.14798 0.00399 0.00844
Ni18 0.00036 0.00024 0.00205
Ni19 -0.00069 0.00039 -0.00110
Ni20 -0.00018 -0.00071 -0.00152
Ni21 0.00028 0.00134 -0.00193
Ni22 0.00071 -0.00126 0.00093
Ni23 0.00038 -0.00015 0.00006
Ni24 -0.00026 0.00063 -0.00134
In1 0.00866 0.00449 -0.01143
In2 0.00121 -0.00011 -0.00076
In3 0.00029 -0.00038 0.00082
In4 -0.00042 0.00022 0.00094
In5 -0.00016 0.00078 0.00210
In6 0.00059 0.00045 -0.00128
In7 -0.00001 0.00071 -0.00154
In8 0.00018 -0.00018 0.00022
In9 0.00037 0.00400 0.00206
In10 0.00042 -0.00108 0.00655
In11 0.00068 0.00059 0.00021
In12 -0.00056 0.00010 0.00124
In13 -0.00043 0.00032 0.00191
In14 0.00070 -0.00049 -0.00088
In15 -0.00028 -0.00039 -0.00184
In16 0.00027 0.00044 0.00035

Ni17 moved by -0.01500 0.00001 -0.00006; energy -245367.731867
Si1 0.00043 -0.00021 -0.00022
Si2 0.00092 0.00042 0.00020
Si3 -0.00474 -0.00762 0.00040
Si4 -0.00054 0.00063 -0.00070
Si5 0.00143 -0.00018 -0.00074
Si6 -0.01355 0.01291 0.00390
Si7 0.00070 -0.00090 -0.00013
Si8 -0.00031 0.00092 -0.00015
Si9 0.00032 -0.00021 0.00081
Si10 0.00109 0.00010 0.00004
Si11 0.00001 -0.00062 0.00108
Si12 0.00007 -0.00031 -0.00029
Si13 0.00056 -0.00046 0.00027
Si14 -0.00080 -0.00189 0.00023
Si15 -0.03137 -0.01127 0.01588
Si16 -0.00067 0.00012 -0.00063
Si17 -0.00194 0.00076 0.00019
Si18 -0.04155 0.03346 0.00299
Si19 -0.00040 0.00018 0.00066
Si20 -0.00076 0.00004 0.00032
Si21 -0.00008 0.00022 0.00104
Si22 0.00043 -0.00138 0.00011
Si23 -0.00087 0.00036 -0.00088
Si24 -0.00029 -0.00059 -0.00078
Ni1 -0.00065 0.00004 0.00012
Ni2 -0.05169 -0.01249 -0.01503
Ni3 -0.00036 0.00017 -0.00098
Ni4 0.00049 0.00013 0.00119
Ni5 0.00130 -0.00757 0.00021
Ni6 -0.00115 -0.00005 0.00159
Ni7 -0.00097 0.00046 0.00129
Ni8 0.00058 -0.00188 -0.00104
Ni9 -0.00011 -0.00024 -0.00165
Ni10 -0.00026 0.00005 -0.00014
Ni11 0.00037 -0.00029 0.00125
Ni12 -0.00069 0.00088 -0.00056
Ni13 0.00054 -0.00044 0.00136
Ni14 0.00973 0.00548 -0.00179
Ni15 0.00004 0.00067 -0.00155
Ni16 0.00001 0.00082 0.00030
Ni17 0.14789 -0.00193 -0.00797
Ni18 -0.00136 -0.00054 -0.00020
Ni19 -0.00065 0.00025 -0.00084
Ni20 -0.00022 -0.00078 -0.00095
Ni21 -0.00073 -0.00063 0.00063
Ni22 -0.00196 0.00019 -0.00283
Ni23 0.00028 -0.00004 0.00015
Ni24 -0.00017 0.00020 -0.00130
In1 -0.00799 -0.00603 0.01235
In2 -0.00103 0.00049 0.00006
In3 0.00014 -0.00030 0.00074
In4 -0.00043 0.00021 0.00086
In5 -0.00025 0.00074 0.00205
In6 0.00062 0.00037 -0.00119
In7 0.00000 0.00093 -0.00149
In8 0.00024 -0.00017 0.00025
In9 -0.00013 -0.00382 -0.00244
In10 0.00005 -0.00002 -0.00722
In11 0.00079 0.00056 0.00021
In12 -0.00045 0.00010 0.00120
In13 -0.00046 0.00034 0.00188
In14 0.00063 -0.00049 -0.00070
In15 -0.00033 -0.00034 -0.00181
In16 0.00026 0.00048 0.00034

Ni17 moved by -0.00337 0.01462 -0.00001; energy -245367.731927
Si1 0.00047 -0.00023 0.00007
Si2 0.00001 -0.00066 0.00014
Si3 0.00309 0.03124 0.01533
Si4 -0.00065 0.00047 -0.00071
Si5 -0.00088 0.00064 -0.00015
Si6 -0.01508 0.01100 0.00385
Si7 0.00094 -0.00064 -0.00014
Si8 -0.00028 0.00082 -0.00014
Si9 0.00034 -0.00023 0.00078
Si10 0.00135 -0.00023 0.00018
Si11 0.00022 -0.00017 0.00121
Si12 0.00013 -0.00025 -0.00027
Si13 0.00045 -0.00038 -0.00014
Si14 0.00146 0.00109 0.00016
Si15 0.00661 0.00585 0.00042
Si16 -0.00004 0.00090 -0.00063
Si17 -0.00054 -0.00130 -0.00039
Si18 -0.04154 0.03372 0.00306
Si19 0.00017 0.00067 0.00072
Si20 -0.00083 0.00007 0.00034
Si21 -0.00013 0.00017 0.00109
Si22 0.00032 -0.00117 0.00025
Si23 -0.00084 0.00030 -0.00068
Si24 -0.00028 -0.00057 -0.00086
Ni1 -0.00008 0.00061 0.00010
Ni2 -0.00273 -0.01041 -0.00108
Ni3 -0.00026 0.00035 -0.00098
Ni4 0.00066 0.00036 0.00128
Ni5 0.00766 0.00060 0.00036
Ni6 -0.00037 0.00122 -0.00029
Ni7 -0.00088 0.00068 0.00140
Ni8 0.00053 -0.00186 -0.00099
Ni9 0.00111 0.00075 0.00056
Ni10 -0.00144 0.00071 -0.00289
Ni11 0.00029 -0.00039 0.00093
Ni12 -0.00132 0.00023 -0.00066
Ni13 0.00024 -0.00083 0.00136
Ni14 0.00100 0.05220 -0.01524
Ni15 -0.00002 0.00065 -0.00154
Ni16 -0.00007 0.00072 0.00029
Ni17 0.03551 -0.14041 -0.00804
Ni18 -0.00028 0.00048 0.00184
Ni19 -0.00058 0.00021 -0.00099
Ni20 -0.00015 -0.00069 -0.00099
Ni21 -0.00022 0.00081 -0.00169
Ni22 -0.00117 -0.00091 -0.00001
Ni23 0.00024 -0.00004 0.00008
Ni24 0.00010 0.00038 -0.00140
In1 0.00436 0.00060 -0.00221
In2 -0.00049 0.00121 0.00000
In3 0.00018 -0.00034 0.00070
In4 -0.00040 0.00020 0.00086
In5 -0.00025 0.00079 0.00207
In6 0.00070 0.00045 -0.00113
In7 -0.00012 0.00078 -0.00139
In8 0.00023 -0.00012 0.00033
In9 0.00351 0.00977 0.01213
In10 -0.00034 -0.00045 -0.00722
In11 0.00073 0.00058 0.00014
In12 -0.00045 0.00009 0.00118
In13 -0.00045 0.00030 0.00187
In14 0.00066 -0.00050 -0.00073
In15 -0.00037 -0.00031 -0.00183
In16 0.00027 0.00044 0.00034

Ni17 moved by 0.00337 -0.01462 0.00001; energy -245367.731888
Si1 0.00027 -0.00058 -0.00008
Si2 0.00009 0.00102 0.00138
Si3 -0.00363 -0.03430 -0.01546
Si4 -0.00031 0.00050 -0.00078
Si5 0.00003 -0.00105 -0.00033
Si6 0.01398 -0.00919 -0.00357
Si7 0.00075 -0.00084 0.00107
Si8 -0.00025 0.00091 -0.00008
Si9 0.00018 -0.00010 0.00083
Si10 0.00081 0.00015 0.00004
Si11 -0.00001 -0.00047 0.00052
Si12 -0.00007 -0.00033 -0.00025
Si13 0.00080 -0.00025 0.00034
Si14 -0.00238 -0.00033 -0.00064
Si15 -0.00590 -0.00711 0.00145
Si16 -0.00042 -0.00003 -0.00063
Si17 -0.00133 0.00229 0.00054
Si18 0.04524 -0.03525 -0.00269
Si19 0.00056 -0.00076 0.00056
Si20 -0.00079 0.00004 0.00048
Si21 0.00001 0.00010 0.00101
Si22 0.00018 -0.00082 0.00006
Si23 -0.00089 0.00043 -0.00028
Si24 -0.00026 -0.00053 -0.00069
Ni1 0.00057 -0.00084 -0.00016
Ni2 0.00404 0.01004 0.00326
Ni3 -0.00044 0.00021 -0.00139
Ni4 0.00037 0.00026 0.00019
Ni5 -0.00740 -0.00078 -0.00189
Ni6 -0.00094 -0.00052 0.00149
Ni7 -0.00126 0.00058 0.00073
Ni8 0.00059 -0.00189 -0.00074
Ni9 -0.00079 -0.00076 -0.00161
Ni10 0.00056 -0.00187 0.00081
Ni11 0.00048 -0.00049 0.00110
Ni12 -0.00006 0.00042 -0.00068
Ni13 -0.00056 0.00047 -0.00004
Ni14 0.00068 -0.04950 0.01457
Ni15 -0.00007 0.00071 -0.00142
Ni16 0.00035 0.00052 0.00092
Ni17 -0.03673 0.14104 0.00844
Ni18 -0.00069 -0.00080 -0.00002
Ni19 -0.00077 0.00042 -0.00097
Ni20 -0.00024 -0.00079 -0.00148
Ni21 -0.00032 -0.00007 0.00040
Ni22 -0.00009 -0.00020 -0.00183
Ni23 0.00042 -0.00015 0.00013
Ni24 -0.00052 0.00045 -0.00124
In1 -0.00316 -0.00179 0.00239
In2 0.00067 -0.00084 -0.00070
In3 0.00025 -0.00033 0.00086
In4 -0.00045 0.00023 0.00095
In5 -0.00017 0.00073 0.00207
In6 0.00051 0.00037 -0.00133
In7 0.00011 0.00086 -0.00164
In8 0.00019 -0.00022 0.00014
In9 -0.00305 -0.00899 -0.01178
In10 0.00082 -0.00064 0.00655
In11 0.00074 0.00056 0.00027
In12 -0.00056 0.00012 0.00125
In13 -0.00043 0.00036 0.00191
In14 0.00067 -0.00048 -0.00085
In15 -0.00023 -0.00041 -0.00182
In16 0.00027 0.00048 0.00034

Ni17 moved by -0.00113 -0.00077 0.01494; energy -245367.732512
Si1 -0.00019 -0.00026 -0.00066
Si2 -0.00039 0.00064 0.00018
Si3 -0.00067 0.01390 0.01347
Si4 -0.00020 0.00026 -0.00062
Si5 0.00044 0.00040 -0.00429
Si6 0.00148 -0.00034 -0.00105
Si7 0.00116 -0.00099 0.00033
Si8 -0.00037 0.00077 -0.00009
Si9 0.00024 -0.00020 0.00072
Si10 0.00103 -0.00009 -0.00028
Si11 -0.00032 -0.00043 0.00043
Si12 -0.00004 -0.00039 -0.00047
Si13 0.00025 0.00030 -0.00045
Si14 -0.00575 0.00457 -0.00063
Si15 -0.01947 -0.00579 0.01592
Si16 -0.00032 0.00046 -0.00232
Si17 -0.00163 -0.00018 -0.00403
Si18 0.00156 -0.00081 -0.00045
Si19 0.00066 -0.00018 0.00120
Si20 -0.00072 0.00025 0.00048
Si21 -0.00002 0.00002 0.00109
Si22 0.00041 -0.00105 0.00005
Si23 -0.00041 0.00024 -0.00125
Si24 -0.00018 -0.00046 -0.00108
Ni1 0.00042 -0.00040 0.00341
Ni2 0.01097 0.00237 -0.00295
Ni3 -0.00039 0.00032 -0.00077
Ni4 0.00055 0.00030 0.00158
Ni5 -0.00124 0.00003 -0.00280
Ni6 -0.00187 -0.00089 0.00551
Ni7 -0.00128 0.00111 0.00149
Ni8 0.00045 -0.00178 -0.00052
Ni9 0.00341 0.00214 0.00298
Ni10 0.00073 0.00131 0.00038
Ni11 0.00005 -0.00045 0.00168
Ni12 -0.00070 0.00057 -0.00040
Ni13 -0.00096 0.00057 -0.00399
Ni14 0.00174 -0.01643 -0.00165
Ni15 0.00027 0.00045 -0.00159
Ni16 0.00030 0.00042 0.00103
Ni17 0.01948 0.00076 -0.06837
Ni18 0.00045 0.00083 0.00581
Ni19 -0.00115 0.00035 -0.00029
Ni20 -0.00054 -0.00053 -0.00132
Ni21 -0.00186 -0.00335 0.00311
Ni22 -0.00231 -0.00185 0.00027
Ni23 0.00036 -0.00004 0.00029
Ni24 -0.00029 0.00032 -0.00018
In1 -0.00817 -0.00596 0.01242
In2 -0.00124 0.00133 0.00269
In3 0.00031 -0.00031 0.00076
In4 -0.00046 0.00017 0.00084
In5 -0.00015 0.00079 0.00204
In6 0.00059 0.00041 -0.00123
In7 -0.00010 0.00094 -0.00148
In8 0.00008 -0.00011 0.00041
In9 0.00263 0.00812 0.01021
In10 0.00302 -0.00284 0.01316
In11 0.00081 0.00049 0.00023
In12 -0.00063 0.00011 0.00131
In13 -0.00050 0.00040 0.00186
In14 0.00069 -0.00046 -0.00078
In15 -0.00034 -0.00030 -0.00177
In16 0.00034 0.00044 0.00037

Ni17 moved by 0.00113 0.00077 -0.01494; energy -245367.732455
Si1 0.00093 -0.00056 0.00064
Si2 0.00049 -0.00029 0.00133
Si3 0.00066 -0.01524 -0.01219
Si4 -0.00077 0.00071 -0.00088
Si5 -0.00134 -0.00084 0.00373
Si6 -0.00107 0.00110 0.00127
Si7 0.00053 -0.00050 0.00061
Si8 -0.00016 0.00096 -0.00014
Si9 0.00028 -0.00013 0.00089
Si10 0.00115 0.00002 0.00052
Si11 0.00054 -0.00020 0.00132
Si12 0.00010 -0.00019 -0.00006
Si13 0.00102 -0.00093 0.00063
Si14 0.00456 -0.00363 -0.00048
Si15 0.02118 0.00505 -0.01422
Si16 -0.00014 0.00041 0.00100
Si17 -0.00023 0.00120 0.00417
Si18 -0.00113 0.00136 0.00068
Si19 0.00008 0.00004 -0.00002
Si20 -0.00090 -0.00014 0.00035
Si21 -0.00009 0.00024 0.00101
Si22 0.00007 -0.00094 0.00028
Si23 -0.00133 0.00050 0.00031
Si24 -0.00036 -0.00064 -0.00048
Ni1 0.00007 0.00018 -0.00349
Ni2 -0.00993 -0.00270 0.00516
Ni3 -0.00031 0.00024 -0.00161
Ni4 0.00047 0.00032 -0.00010
Ni5 0.00157 -0.00017 0.00126
Ni6 0.00054 0.00154 -0.00415
Ni7 -0.00087 0.00015 0.00060
Ni8 0.00068 -0.00197 -0.00122
Ni9 -0.00314 -0.00213 -0.00404
Ni10 -0.00158 -0.00255 -0.00245
Ni11 0.00074 -0.00044 0.00035
Ni12 -0.00067 0.00008 -0.00094
Ni13 0.00062 -0.00093 0.00525
Ni14 -0.00044 0.01693 0.00235
Ni15 -0.00035 0.00091 -0.00140
Ni16 -0.00001 0.00081 0.00019
Ni17 -0.01940 -0.00060 0.06593
Ni18 -0.00141 -0.00111 -0.00382
Ni19 -0.00020 0.00030 -0.00167
Ni20 0.00015 -0.00096 -0.00115
Ni21 0.00135 0.00411 -0.00442
Ni22 0.00116 0.00077 -0.00215
Ni23 0.00031 -0.00015 -0.00008
Ni24 -0.00014 0.00052 -0.00250
In1 0.00878 0.00446 -0.01172
In2 0.00139 -0.00093 -0.00340
In3 0.00012 -0.00036 0.00080
In4 -0.00039 0.00026 0.00097
In5 -0.00027 0.00072 0.00210
In6 0.00062 0.00041 -0.00123
In7 0.00010 0.00070 -0.00154
In8 0.00034 -0.00023 0.00006
In9 -0.00226 -0.00752 -0.01027
In10 -0.00215 0.00145 -0.01282
In11 0.00067 0.00065 0.00019
In12 -0.00038 0.00010 0.00112
In13 -0.00039 0.00026 0.00192
In14 0.00064 -0.00052 -0.00080
In15 -0.00026 -0.00043 -0.00187
In16 0.00020 0.00048 0.00031

Ni18 moved by 0.01500 -0.00001 0.00006; energy -245367.731887
Si1 -0.00041 -0.00066 0.00069
Si2 -0.00004 -0.00004 0.00103
Si3 0.00010 -0.00049 0.00056
Si4 0.00448 0.00767 -0.00015
Si5 0.01183 -0.01117 -0.00346
Si6 -0.00167 0.00045 0.00058
Si7 0.00090 -0.00075 0.00046
Si8 -0.00006 0.00098 0.00010
Si9 0.00012 -0.00022 0.00070
Si10 0.00102 0.00001 0.00002
Si11 0.00012 -0.00031 0.00094
Si12 0.00001 -0.00019 -0.00051
Si13 0.00040 0.00228 -0.00124
Si14 -0.00028 0.00048 -0.00019
Si15 0.00069 -0.00028 0.00098
Si16 0.03029 0.01083 -0.01555
Si17 0.04235 -0.03392 -0.00315
Si18 0.00139 -0.00008 0.00001
Si19 0.00030 -0.00009 0.00065
Si20 0.00001 0.00001 0.00031
Si21 -0.00021 0.00042 0.00091
Si22 0.00023 -0.00104 0.00015
Si23 -0.00093 0.00037 -0.00044
Si24 -0.00022 -0.00062 -0.00043
Ni1 0.05187 0.01178 0.01646
Ni2 0.00122 -0.00036 0.00085
Ni3 0.00008 0.00049 -0.00012
Ni4 0.00024 -0.00041 -0.00014
Ni5 0.00070 0.00025 -0.00157
Ni6 -0.00182 0.00795 -0.00048
Ni7 -0.00112 0.00061 0.00123
Ni8 0.00031 -0.00173 -0.00089
Ni9 0.00019 0.00009 -0.00074
Ni10 -0.00040 -0.00043 -0.00144
Ni11 0.00046 -0.00044 0.00099
Ni12 -0.00066 0.00034 -0.00064
Ni13 -0.00953 -0.00564 0.00266
Ni14 -0.00005 0.00053 -0.00046
Ni15 0.00049 0.00159 -0.00238
Ni16 0.00184 -0.00018 0.00222
Ni17 0.00117 0.00061 0.00022
Ni18 -0.14685 0.00159 0.00847
Ni19 -0.00059 0.00032 -0.00122
Ni20 -0.00022 -0.00062 -0.00121
Ni21 -0.00032 0.00044 -0.00062
Ni22 -0.00050 -0.00077 -0.00056
Ni23 0.00027 0.00004 0.00017
Ni24 -0.00018 0.00035 -0.00135
In1 0.00175 -0.00095 -0.00045
In2 0.00960 0.00588 -0.01317
In3 0.00022 -0.00029 0.00078
In4 -0.00040 0.00017 0.00092
In5 -0.00029 0.00064 0.00208
In6 0.00059 0.00037 -0.00124
In7 0.00002 0.00086 -0.00148
In8 0.00022 -0.00004 0.00018
In9 0.00028 -0.00060 0.00730
In10 0.00050 0.00335 0.00174
In11 0.00074 0.00062 0.00014
In12 -0.00054 0.00012 0.00121
In13 -0.00037 0.00023 0.00192
In14 0.00069 -0.00051 -0.00081
In15 -0.00031 -0.00033 -0.00186
In16 0.00027 0.00045 0.00031

Ni18 moved by -0.01500 0.00001 -0.00006; energy -245367.731906
Si1 0.00113 -0.00012 -0.00067
Si2 0.00011 0.00040 0.00052
Si3 -0.00003 -0.00017 0.00077
Si4 -0.00552 -0.00653 -0.00126
Si5 -0.01156 0.00975 0.00298
Si6 0.00192 0.00046 -0.00025
Si7 0.00077 -0.00071 0.00043
Si8 -0.00049 0.00078 -0.00036
Si9 0.00038 -0.00011 0.00091
Si10 0.00115 -0.00009 0.00021
Si11 0.00010 -0.00033 0.00080
Si12 0.00005 -0.00039 -0.00001
Si13 0.00104 -0.00302 0.00159
Si14 -0.00048 0.00014 -0.00011
Si15 -0.00016 -0.00093 0.00098
Si16 -0.03295 -0.01114 0.01577
Si17 -0.04662 0.03731 0.00334
Si18 -0.00053 0.00029 0.00031
Si19 0.00040 -0.00001 0.00062
Si20 -0.00161 0.00011 0.00053
Si21 0.00011 -0.00016 0.00119
Si22 0.00027 -0.00095 0.00015
Si23 -0.00081 0.00037 -0.00052
Si24 -0.00032 -0.00048 -0.00112
Ni1 -0.04915 -0.01116 -0.01522
Ni2 -0.00034 -0.00006 0.00121
Ni3 -0.00079 0.00000 -0.00227
Ni4 0.00078 0.00102 0.00161
Ni5 -0.00039 -0.00038 -0.00001
Ni6 0.00051 -0.00732 0.00160
Ni7 -0.00102 0.00063 0.00089
Ni8 0.00081 -0.00202 -0.00083
Ni9 0.00007 -0.00009 -0.00031
Ni10 -0.00044 -0.00072 -0.00058
Ni11 0.00031 -0.00044 0.00104
Ni12 -0.00071 0.00031 -0.00070
Ni13 0.00909 0.00570 -0.00150
Ni14 0.00140 -0.00014 0.00099
Ni15 -0.00059 -0.00018 -0.00060
Ni16 -0.00156 0.00139 -0.00096
Ni17 -0.00055 -0.00022 -0.00185
Ni18 0.14663 -0.00377 -0.00871
Ni19 -0.00074 0.00032 -0.00074
Ni20 -0.00017 -0.00087 -0.00128
Ni21 -0.00016 0.00033 -0.00070
Ni22 -0.00076 -0.00034 -0.00128
Ni23 0.00039 -0.00023 0.00004
Ni24 -0.00025 0.00048 -0.00128
In1 -0.00059 -0.00033 0.00067
In2 -0.00891 -0.00523 0.01174
In3 0.00021 -0.00038 0.00078
In4 -0.00045 0.00026 0.00089
In5 -0.00012 0.00087 0.00206
In6 0.00062 0.00045 -0.00122
In7 -0.00003 0.00078 -0.00154
In8 0.00020 -0.00030 0.00029
In9 0.00001 0.00087 -0.00774
In10 0.00002 -0.00436 -0.00246
In11 0.00073 0.00053 0.00027
In12 -0.00048 0.00009 0.00123
In13 -0.00051 0.00042 0.00187
In14 0.00064 -0.00047 -0.00077
In15 -0.00029 -0.00040 -0.00178
In16 0.00026 0.00047 0.00037

Ni18 moved by -0.00337 0.01462 -0.00001; energy -245367.731918
Si1 0.00021 -0.00129 -0.00062
Si2 0.00019 0.00031 0.00084
Si3 -0.00015 -0.00033 0.00076
Si4 0.00324 0.03407 0.01547
Si5 -0.01262 0.00835 0.00295
Si6 -0.00028 0.00136 0.00023
Si7 0.00079 -0.00076 0.00043
Si8 -0.00025 0.00112 -0.00041
Si9 0.00057 -0.00025 0.00098
Si10 0.00118 -0.00013 0.00018
Si11 0.00014 -0.00032 0.00089
Si12 0.00010 -0.00023 0.00006
Si13 0.00337 -0.00019 0.00165
Si14 -0.00056 0.00020 -0.00041
Si15 0.00046 -0.00012 0.00098
Si16 0.00579 0.00698 -0.00124
Si17 -0.04714 0.03689 0.00334
Si18 0.00080 -0.00166 -0.00023
Si19 0.00033 0.00000 0.00062
Si20 -0.00107 0.00085 0.00055
Si21 -0.00005 0.00003 0.00115
Si22 0.00022 -0.00100 0.00015
Si23 -0.00082 0.00033 -0.00054
Si24 -0.00041 -0.00057 -0.00112
Ni1 -0.00334 -0.01053 -0.00215
Ni2 0.00011 0.00053 0.00123
Ni3 0.00035 0.00098 -0.00034
Ni4 -0.00060 0.00184 -0.00080
Ni5 0.00038 0.00081 -0.00181
Ni6 0.00704 0.00099 0.00162
Ni7 -0.00104 0.00059 0.00088
Ni8 0.00070 -0.00184 -0.00076
Ni9 0.00021 0.00008 -0.00031
Ni10 -0.00031 -0.00057 -0.00058
Ni11 0.00036 -0.00040 0.00106
Ni12 -0.00074 0.00033 -0.00066
Ni13 -0.00049 0.04967 -0.01421
Ni14 0.00114 -0.00044 0.00103
Ni15 0.00013 0.00114 -0.00249
Ni16 -0.00048 0.00017 0.00141
Ni17 0.00048 0.00084 -0.00001
Ni18 0.03609 -0.14092 -0.00887
Ni19 -0.00067 0.00039 -0.00078
Ni20 -0.00003 -0.00100 -0.00130
Ni21 -0.00015 0.00033 -0.00069
Ni22 -0.00090 -0.00046 -0.00131
Ni23 0.00048 -0.00011 0.00000
Ni24 -0.00026 0.00046 -0.00136
In1 0.00004 0.00042 0.00065
In2 0.00383 0.00130 -0.00252
In3 0.00019 -0.00038 0.00080
In4 -0.00047 0.00022 0.00092
In5 -0.00027 0.00078 0.00213
In6 0.00062 0.00045 -0.00121
In7 -0.00003 0.00082 -0.00151
In8 0.00033 -0.00010 0.00036
In9 -0.00058 0.00012 -0.00775
In10 0.00339 0.00935 0.01165
In11 0.00080 0.00057 0.00024
In12 -0.00047 0.00011 0.00119
In13 -0.00050 0.00021 0.00190
In14 0.00062 -0.00049 -0.00085
In15 -0.00026 -0.00039 -0.00180
In16 0.00024 0.00046 0.00034

Ni18 moved by 0.00337 -0.01462 0.00001; energy -245367.731901
Si1 0.00049 0.00050 0.00064
Si2 -0.00011 0.00006 0.00072
Si3 0.00022 -0.00033 0.00056
Si4 -0.00359 -0.03073 -0.01549
Si5 0.01302 -0.00961 -0.00343
Si6 0.00051 -0.00046 0.00003
Si7 0.00088 -0.00070 0.00045
Si8 -0.00031 0.00063 0.00014
Si9 -0.00006 -0.00009 0.00063
Si10 0.00099 0.00005 0.00004
Si11 0.00007 -0.00033 0.00084
Si12 -0.00003 -0.00034 -0.00058
Si13 -0.00197 -0.00059 -0.00130
Si14 -0.00020 0.00041 0.00011
Si15 0.00008 -0.00109 0.00098
Si16 -0.00643 -0.00608 0.00006
Si17 0.04235 -0.03413 -0.00315
Si18 0.00005 0.00185 0.00062
Si19 0.00037 -0.00010 0.00066
Si20 -0.00056 -0.00075 0.00029
Si21 -0.00006 0.00024 0.00095
Si22 0.00027 -0.00099 0.00015
Si23 -0.00092 0.00041 -0.00042
Si24 -0.00013 -0.00053 -0.00043
Ni1 0.00341 0.01029 0.00197
Ni2 0.00078 -0.00093 0.00083
Ni3 -0.00109 -0.00042 -0.00204
Ni4 0.00166 -0.00123 0.00233
Ni5 -0.00005 -0.00096 0.00019
Ni6 -0.00828 -0.00026 -0.00050
Ni7 -0.00110 0.00066 0.00124
Ni8 0.00042 -0.00191 -0.00099
Ni9 0.00005 -0.00009 -0.00075
Ni10 -0.00054 -0.00060 -0.00144
Ni11 0.00041 -0.00048 0.00098
Ni12 -0.00063 0.00031 -0.00068
Ni13 -0.00016 -0.05235 0.01677
Ni14 0.00021 0.00083 -0.00050
Ni15 -0.00016 0.00025 -0.00050
Ni16 0.00077 0.00107 -0.00021
Ni17 0.00012 -0.00043 -0.00158
Ni18 -0.03507 0.14029 0.00868
Ni19 -0.00067 0.00025 -0.00117
Ni20 -0.00036 -0.00049 -0.00117
Ni21 -0.00033 0.00044 -0.00062
Ni22 -0.00036 -0.00064 -0.00053
Ni23 0.00018 -0.00007 0.00021
Ni24 -0.00017 0.00037 -0.00128
In1 0.00113 -0.00169 -0.00043
In2 -0.00369 -0.00101 0.00185
In3 0.00023 -0.00030 0.00075
In4 -0.00038 0.00021 0.00089
In5 -0.00014 0.00073 0.00201
In6 0.00059 0.00037 -0.00125
In7 0.00002 0.00082 -0.00152
In8 0.00009 -0.00024 0.00011
In9 0.00087 0.00013 0.00731
In10 -0.00310 -0.01098 -0.01313
In11 0.00067 0.00058 0.00017
In12 -0.00055 0.00009 0.00125
In13 -0.00039 0.00044 0.00189
In14 0.00072 -0.00049 -0.00073
In15 -0.00033 -0.00033 -0.00184
In16 0.00029 0.00046 0.00035

Ni18 moved by -0.00113 -0.00077 0.01494; energy -245367.732494
Si1 0.00004 0.00000 -0.00042
Si2 -0.00064 0.00037 0.00023
Si3 0.00035 -0.00058 0.00089
Si4 -0.00114 0.01510 0.01235
Si5 0.00118 -0.00130 -0.00117
Si6 0.00080 0.00104 -0.00400
Si7 0.00073 -0.00087 0.00044
Si8 0.00027 0.00042 -0.00048
Si9 0.00046 -0.00011 0.00058
Si10 0.00091 0.00005 -0.00010
Si11 -0.00002 -0.00046 0.00073
Si12 -0.00023 -0.00008 -0.00088
Si13 -0.00622 0.00492 -0.00310
Si14 -0.00072 0.00094 -0.00066
Si15 0.00023 -0.00062 -0.00064
Si16 -0.02045 -0.00497 0.01499
Si17 0.00021 -0.00041 -0.00099
Si18 -0.00011 -0.00048 -0.00398
Si19 0.00050 0.00008 0.00064
Si20 -0.00072 -0.00009 0.00088
Si21 -0.00009 -0.00006 0.00085
Si22 0.00032 -0.00097 0.00018
Si23 -0.00071 0.00048 -0.00066
Si24 0.00001 -0.00082 -0.00161
Ni1 0.01149 0.00245 -0.00377
Ni2 0.00064 -0.00040 0.00445
Ni3 0.00257 0.00246 0.00196
Ni4 0.00187 0.00235 0.00283
Ni5 -0.00083 -0.00146 0.00406
Ni6 -0.00218 0.00067 -0.00126
Ni7 -0.00120 0.00073 0.00128
Ni8 -0.00006 -0.00112 -0.00031
Ni9 0.00014 -0.00003 -0.00028
Ni10 -0.00035 -0.00064 -0.00017
Ni11 0.00035 -0.00051 0.00127
Ni12 -0.00069 0.00031 -0.00054
Ni13 0.00123 -0.01797 -0.00116
Ni14 -0.00023 0.00098 -0.00432
Ni15 -0.00165 -0.00286 0.00191
Ni16 -0.00172 -0.00097 0.00243
Ni17 0.00131 0.00132 0.00395
Ni18 0.01957 0.00015 -0.06451
Ni19 -0.00093 0.00051 -0.00111
Ni20 -0.00105 -0.00037 -0.00066
Ni21 0.00001 0.00019 -0.00090
Ni22 -0.00040 -0.00074 -0.00037
Ni23 0.00034 -0.00017 0.00128
Ni24 -0.00020 0.00046 -0.00115
In1 -0.00082 0.00037 0.00297
In2 -0.00840 -0.00484 0.01171
In3 0.00029 -0.00034 0.00076
In4 -0.00042 0.00017 0.00090
In5 -0.00035 0.00083 0.00201
In6 0.00048 0.00049 -0.00115
In7 0.00001 0.00081 -0.00144
In8 0.00019 -0.00013 0.00039
In9 0.00296 -0.00204 0.01369
In10 0.00269 0.00703 0.00979
In11 0.00070 0.00046 0.00036
In12 -0.00054 0.00010 0.00134
In13 -0.00053 0.00048 0.00186
In14 0.00065 -0.00039 -0.00072
In15 -0.00029 -0.00037 -0.00186
In16 0.00040 0.00044 0.00038

Ni18 moved by 0.00113 0.00077 -0.01494; energy -245367.732491
Si1 0.00067 -0.00079 0.00045
Si2 0.00071 0.00001 0.00134
Si3 -0.00027 -0.00009 0.00044
Si4 0.00026 -0.01344 -0.01377
Si5 -0.00219 0.00104 0.00075
Si6 -0.00052 -0.00010 0.00433
Si7 0.00094 -0.00060 0.00045
Si8 -0.00083 0.00135 0.00020
Si9 0.00003 -0.00022 0.00101
Si10 0.00126 -0.00013 0.00032
Si11 0.00024 -0.00019 0.00101
Si12 0.00029 -0.00049 0.00034
Si13 0.00774 -0.00576 0.00385
Si14 -0.00006 -0.00032 0.00037
Si15 0.00031 -0.00060 0.00265
Si16 0.01880 0.00536 -0.01595
Si17 -0.00162 0.00101 0.00127
Si18 0.00096 0.00064 0.00437
Si19 0.00020 -0.00019 0.00064
Si20 -0.00092 0.00022 0.00003
Si21 -0.00002 0.00034 0.00123
Si22 0.00018 -0.00101 0.00012
Si23 -0.00102 0.00026 -0.00029
Si24 -0.00055 -0.00029 0.00004
Ni1 -0.01112 -0.00272 0.00353
Ni2 0.00025 -0.00001 -0.00238
Ni3 -0.00324 -0.00193 -0.00433
Ni4 -0.00084 -0.00165 -0.00130
Ni5 0.00118 0.00136 -0.00582
Ni6 0.00088 0.00002 0.00239
Ni7 -0.00094 0.00052 0.00084
Ni8 0.00119 -0.00263 -0.00140
Ni9 0.00013 0.00003 -0.00078
Ni10 -0.00048 -0.00053 -0.00186
Ni11 0.00043 -0.00037 0.00075
Ni12 -0.00068 0.00034 -0.00080
Ni13 -0.00153 0.01746 0.00229
Ni14 0.00159 -0.00059 0.00488
Ni15 0.00159 0.00420 -0.00487
Ni16 0.00190 0.00219 -0.00117
Ni17 -0.00073 -0.00096 -0.00571
Ni18 -0.01991 -0.00031 0.06753
Ni19 -0.00041 0.00013 -0.00085
Ni20 0.00066 -0.00113 -0.00180
Ni21 -0.00050 0.00059 -0.00040
Ni22 -0.00086 -0.00036 -0.00149
Ni23 0.00032 -0.00002 -0.00102
Ni24 -0.00024 0.00037 -0.00148
In1 0.00202 -0.00168 -0.00274
In2 0.00916 0.00544 -0.01289
In3 0.00013 -0.00033 0.00080
In4 -0.00042 0.00026 0.00091
In5 -0.00007 0.00068 0.00213
In6 0.00073 0.00034 -0.00131
In7 -0.00001 0.00083 -0.00160
In8 0.00023 -0.00021 0.00008
In9 -0.00311 0.00264 -0.01522
In10 -0.00230 -0.00846 -0.01083
In11 0.00077 0.00069 0.00005
In12 -0.00047 0.00010 0.00110
In13 -0.00035 0.00018 0.00192
In14 0.00069 -0.00059 -0.00086
In15 -0.00031 -0.00036 -0.00178
In16 0.00013 0.00048 0.00031

Ni19 moved by 0.01500 -0.00001 0.00006; energy -245367.731792
Si1 0.00032 -0.00034 -0.00001
Si2 0.00012 -0.00086 0.00067
Si3 0.00120 -0.00036 0.00069
Si4 -0.00042 0.00043 -0.00073
Si5 -0.00043 -0.00013 0.00002
Si6 0.00051 0.00085 0.00028
Si7 0.01056 0.01072 0.00885
Si8 -0.00026 0.00083 -0.00003
Si9 0.00021 -0.00015 0.00086
Si10 0.03579 -0.03054 0.00149
Si11 0.04457 0.01955 -0.01829
Si12 0.00007 -0.00032 -0.00024
Si13 0.00056 -0.00031 0.00010
Si14 0.00013 0.00172 0.00051
Si15 0.00059 -0.00005 0.00084
Si16 -0.00018 0.00041 -0.00060
Si17 -0.00097 0.00046 0.00023
Si18 -0.00002 -0.00033 0.00087
Si19 0.00866 0.01025 -0.01094
Si20 -0.00068 -0.00002 0.00039
Si21 -0.00005 0.00004 0.00102
Si22 0.01752 -0.01586 -0.00319
Si23 0.00028 0.00651 0.00245
Si24 -0.00035 -0.00038 -0.00072
Ni1 0.00029 -0.00008 0.00006
Ni2 -0.00047 0.00010 -0.00097
Ni3 -0.00039 0.00029 -0.00107
Ni4 0.00047 0.00035 0.00060
Ni5 0.00009 0.00005 -0.00097
Ni6 -0.00069 0.00034 0.00047
Ni7 -0.00258 0.01228 -0.00001
Ni8 0.00053 -0.00191 -0.00092
Ni9 0.00035 -0.00220 0.00052
Ni10 0.00142 -0.00391 0.00029
Ni11 -0.00096 -0.00358 0.00340
Ni12 -0.00795 -0.00151 0.00035
Ni13 -0.00013 -0.00019 0.00070
Ni14 0.00037 0.00025 0.00214
Ni15 -0.00004 0.00068 -0.00148
Ni16 0.00015 0.00068 0.00060
Ni17 0.00029 0.00028 -0.00126
Ni18 -0.00041 -0.00014 0.00065
Ni19 -0.15604 0.00192 -0.01145
Ni20 -0.00022 -0.00069 -0.00136
Ni21 0.00013 -0.00545 -0.01274
Ni22 -0.00429 -0.00715 0.02045
Ni23 0.00033 -0.00006 0.00015
Ni24 0.05195 0.00813 0.01438
In1 0.00056 -0.00071 0.00006
In2 0.00007 0.00018 -0.00047
In3 0.00057 -0.00022 0.00087
In4 -0.00042 0.00035 0.00087
In5 -0.00025 0.00078 0.00212
In6 0.00009 0.00020 -0.00134
In7 0.00017 0.00072 -0.00051
In8 0.00042 -0.00016 0.00033
In9 0.00016 0.00022 -0.00024
In10 0.00025 -0.00053 -0.00056
In11 0.00066 0.00060 0.00009
In12 -0.00064 0.00021 0.00129
In13 -0.00035 0.00027 0.00187
In14 -0.00042 -0.00070 -0.00149
In15 -0.00110 -0.00210 -0.00014
In16 0.00030 0.00030 0.00020

Ni19 moved by -0.01500 0.00001 -0.00006; energy -245367.731876
Si1 0.00041 -0.00046 0.00001
Si2 -0.00006 0.00122 0.00084
Si3 -0.00113 -0.00030 0.00063
Si4 -0.00053 0.00053 -0.00075
Si5 -0.00043 -0.00026 -0.00053
Si6 -0.00028 0.00004 0.00000
Si7 -0.00877 -0.01189 -0.00769
Si8 -0.00027 0.00091 -0.00020
Si9 0.00029 -0.00019 0.00075
Si10 -0.03156 0.02841 -0.00101
Si11 -0.04198 -0.01875 0.01844
Si12 -0.00001 -0.00025 -0.00027
Si13 0.00070 -0.00032 0.00011
Si14 -0.00089 -0.00111 -0.00072
Si15 -0.00006 -0.00115 0.00109
Si16 -0.00028 0.00045 -0.00066
Si17 -0.00093 0.00051 -0.00005
Si18 0.00089 0.00054 -0.00051
Si19 -0.00845 -0.01097 0.01287
Si20 -0.00093 0.00013 0.00044
Si21 -0.00006 0.00022 0.00108
Si22 -0.01841 0.01527 0.00369
Si23 -0.00194 -0.00582 -0.00345
Si24 -0.00017 -0.00073 -0.00084
Ni1 0.00021 -0.00015 -0.00011
Ni2 0.00137 -0.00051 0.00306
Ni3 -0.00030 0.00026 -0.00130
Ni4 0.00056 0.00027 0.00087
Ni5 0.00025 -0.00019 -0.00060
Ni6 -0.00061 0.00036 0.00070
Ni7 0.00045 -0.01088 0.00208
Ni8 0.00059 -0.00183 -0.00082
Ni9 -0.00016 0.00225 -0.00150
Ni10 -0.00224 0.00275 -0.00219
Ni11 0.00173 0.00261 -0.00132
Ni12 0.00676 0.00185 -0.00164
Ni13 -0.00021 -0.00017 0.00058
Ni14 0.00099 0.00014 -0.00158
Ni15 -0.00005 0.00069 -0.00148
Ni16 0.00012 0.00056 0.00060
Ni17 0.00032 0.00009 -0.00032
Ni18 -0.00057 -0.00018 0.00117
Ni19 0.15433 -0.00084 0.01048
Ni20 -0.00018 -0.00079 -0.00113
Ni21 -0.00055 0.00631 0.01164
Ni22 0.00278 0.00606 -0.02232
Ni23 0.00034 -0.00013 0.00006
Ni24 -0.05476 -0.00804 -0.01827
In1 0.00059 -0.00056 0.00019
In2 0.00013 0.00019 -0.00027
In3 -0.00015 -0.00046 0.00069
In4 -0.00043 0.00009 0.00093
In5 -0.00016 0.00074 0.00203
In6 0.00108 0.00062 -0.00114
In7 -0.00015 0.00086 -0.00251
In8 0.00000 -0.00017 0.00014
In9 0.00015 0.00004 -0.00008
In10 0.00021 -0.00056 -0.00022
In11 0.00080 0.00056 0.00034
In12 -0.00038 -0.00001 0.00115
In13 -0.00054 0.00039 0.00192
In14 0.00177 -0.00025 -0.00014
In15 0.00054 0.00137 -0.00345
In16 0.00023 0.00062 0.00049

Ni19 moved by -0.00337 0.01462 -0.00001; energy -245367.731899
Si1 0.00043 -0.00043 0.00003
Si2 0.00134 0.00099 0.00007
Si3 -0.00019 0.00084 0.00069
Si4 -0.00052 0.00049 -0.00078
Si5 -0.00040 -0.00017 -0.00049
Si6 -0.00015 -0.00006 -0.00059
Si7 0.00980 0.01082 0.01313
Si8 -0.00031 0.00090 -0.00007
Si9 0.00032 -0.00018 0.00074
Si10 -0.03429 0.02545 -0.00123
Si11 0.00646 0.00213 -0.00240
Si12 0.00016 -0.00020 -0.00030
Si13 0.00071 -0.00038 0.00011
Si14 -0.00142 0.00015 -0.00013
Si15 0.00073 -0.00018 0.00117
Si16 -0.00028 0.00048 -0.00063
Si17 -0.00092 0.00047 -0.00003
Si18 0.00072 0.00059 0.00009
Si19 0.00928 0.01186 -0.00759
Si20 -0.00089 0.00015 0.00056
Si21 -0.00012 0.00011 0.00104
Si22 -0.01971 0.01313 0.00359
Si23 0.00707 0.04391 0.01527
Si24 -0.00017 -0.00058 -0.00093
Ni1 0.00026 -0.00010 -0.00006
Ni2 0.00100 -0.00106 0.00309
Ni3 -0.00029 0.00026 -0.00128
Ni4 0.00056 0.00030 0.00077
Ni5 0.00027 -0.00007 -0.00032
Ni6 -0.00062 0.00039 0.00069
Ni7 0.01044 0.00181 0.00195
Ni8 0.00059 -0.00177 -0.00078
Ni9 -0.00210 -0.00027 -0.00155
Ni10 -0.00393 0.00037 -0.00195
Ni11 -0.00249 -0.00257 -0.00112
Ni12 -0.00476 0.05471 -0.01696
Ni13 -0.00014 -0.00016 0.00058
Ni14 0.00083 -0.00005 -0.00167
Ni15 -0.00001 0.00068 -0.00153
Ni16 0.00011 0.00065 0.00052
Ni17 0.00038 0.00007 -0.00065
Ni18 -0.00051 -0.00009 0.00115
Ni19 0.03518 -0.14761 0.01183
Ni20 -0.00023 -0.00076 -0.00115
Ni21 -0.00625 -0.00074 0.01159
Ni22 -0.00638 -0.00518 -0.02241
Ni23 0.00030 -0.00005 0.00024
Ni24 -0.00001 -0.00716 -0.00206
In1 0.00049 -0.00073 0.00018
In2 0.00010 0.00022 -0.00016
In3 0.00044 -0.00076 0.00051
In4 -0.00028 0.00029 0.00093
In5 -0.00025 0.00080 0.00206
In6 0.00034 -0.00029 -0.00114
In7 -0.00005 0.00090 -0.00252
In8 0.00021 -0.00020 0.00018
In9 0.00022 0.00014 -0.00008
In10 0.00025 -0.00054 -0.00033
In11 0.00060 0.00051 0.00067
In12 -0.00051 -0.00012 0.00061
In13 -0.00045 0.00034 0.00211
In14 0.00072 -0.00081 -0.00072
In15 -0.00183 -0.00226 -0.00302
In16 0.00018 0.00065 0.00047

Ni19 moved by 0.00337 -0.01462 0.00001; energy -245367.731811
Si1 0.00030 -0.00037 -0.00003
Si2 -0.00126 -0.00062 0.00157
Si3 0.00026 -0.00150 0.00063
Si4 -0.00044 0.00048 -0.00071
Si5 -0.00046 -0.00021 -0.00002
Si6 0.00039 0.00095 0.00089
Si7 -0.00763 -0.01165 -0.01156
Si8 -0.00022 0.00084 -0.00015
Si9 0.00019 -0.00015 0.00087
Si10 0.03892 -0.02707 0.00170
Si11 -0.00617 -0.00285 0.00411
Si12 -0.00009 -0.00037 -0.00022
Si13 0.00054 -0.00025 0.00010
Si14 0.00067 0.00048 -0.00022
Si15 -0.00020 -0.00104 0.00077
Si16 -0.00018 0.00039 -0.00063
Si17 -0.00098 0.00050 0.00021
Si18 0.00016 -0.00037 0.00026
Si19 -0.00885 -0.01215 0.00916
Si20 -0.00072 -0.00004 0.00027
Si21 0.00001 0.00015 0.00106
Si22 0.01853 -0.01409 -0.00309
Si23 -0.00962 -0.04570 -0.01776
Si24 -0.00037 -0.00052 -0.00062
Ni1 0.00023 -0.00013 0.00001
Ni2 -0.00010 0.00064 -0.00100
Ni3 -0.00040 0.00030 -0.00108
Ni4 0.00047 0.00032 0.00069
Ni5 0.00007 -0.00007 -0.00125
Ni6 -0.00068 0.00031 0.00047
Ni7 -0.01273 -0.00062 0.00011
Ni8 0.00053 -0.00197 -0.00096
Ni9 0.00231 0.00032 0.00056
Ni10 0.00309 -0.00156 0.00005
Ni11 0.00336 0.00173 0.00320
Ni12 0.00357 -0.05157 0.01439
Ni13 -0.00020 -0.00019 0.00070
Ni14 0.00052 0.00043 0.00223
Ni15 -0.00008 0.00068 -0.00144
Ni16 0.00016 0.00059 0.00068
Ni17 0.00023 0.00030 -0.00092
Ni18 -0.00047 -0.00023 0.00067
Ni19 -0.03711 0.14836 -0.01296
Ni20 -0.00016 -0.00072 -0.00133
Ni21 0.00569 0.00144 -0.01268
Ni22 0.00504 0.00432 0.02055
Ni23 0.00036 -0.00013 -0.00004
Ni24 -0.00008 0.00790 -0.00052
In1 0.00066 -0.00053 0.00008
In2 0.00010 0.00014 -0.00057
In3 -0.00002 0.00009 0.00105
In4 -0.00057 0.00014 0.00087
In5 -0.00016 0.00072 0.00209
In6 0.00085 0.00110 -0.00137
In7 0.00010 0.00073 -0.00050
In8 0.00020 -0.00013 0.00029
In9 0.00009 0.00011 -0.00023
In10 0.00021 -0.00054 -0.00045
In11 0.00088 0.00063 -0.00026
In12 -0.00051 0.00033 0.00183
In13 -0.00043 0.00031 0.00168
In14 0.00061 -0.00014 -0.00087
In15 0.00122 0.00150 -0.00057
In16 0.00034 0.00028 0.00021

Ni19 moved by -0.00113 -0.00077 0.01494; energy -245367.731964
Si1 0.00036 -0.00045 0.00029
Si2 -0.00078 0.00013 0.00310
Si3 0.00033 -0.00072 0.00133
Si4 -0.00064 0.00049 -0.00065
Si5 -0.00021 -0.00042 -0.00032
Si6 0.00113 0.00102 0.00093
Si7 0.01345 0.01410 0.01191
Si8 -0.00027 0.00083 -0.00019
Si9 0.00028 -0.00011 0.00090
Si10 0.00348 -0.00171 0.00208
Si11 -0.02611 -0.00828 0.01105
Si12 0.00049 -0.00033 -0.00110
Si13 0.00057 -0.00021 0.00014
Si14 -0.00049 0.00099 0.00216
Si15 -0.00050 -0.00013 0.00227
Si16 -0.00017 0.00051 -0.00054
Si17 -0.00068 0.00035 0.00041
Si18 0.00016 -0.00103 0.00100
Si19 -0.01346 -0.01831 0.01423
Si20 -0.00093 0.00020 0.00008
Si21 -0.00013 0.00015 0.00131
Si22 -0.00441 0.00277 -0.00174
Si23 -0.00066 0.02037 0.00471
Si24 -0.00019 -0.00057 -0.00174
Ni1 0.00003 -0.00006 -0.00019
Ni2 -0.00147 0.00139 -0.00517
Ni3 0.00004 0.00006 -0.00147
Ni4 0.00048 0.00022 0.00129
Ni5 0.00013 0.00011 -0.00015
Ni6 -0.00050 0.00023 0.00104
Ni7 -0.00254 0.00006 -0.00029
Ni8 0.00056 -0.00178 0.00021
Ni9 0.00177 -0.00112 -0.00102
Ni10 -0.00170 0.00086 -0.00058
Ni11 0.00253 -0.00175 0.00065
Ni12 0.00246 -0.01686 0.00033
Ni13 -0.00029 0.00003 0.00039
Ni14 0.00295 -0.00161 -0.00339
Ni15 0.00011 0.00053 -0.00157
Ni16 0.00005 0.00072 0.00094
Ni17 0.00018 0.00013 -0.00008
Ni18 -0.00073 -0.00002 0.00078
Ni19 0.00019 0.01825 -0.13556
Ni20 -0.00017 -0.00052 -0.00052
Ni21 -0.00923 0.00809 0.02265
Ni22 0.02121 -0.01671 0.05150
Ni23 0.00031 -0.00017 -0.00003
Ni24 0.01049 0.00169 -0.00246
In1 0.00032 -0.00049 0.00089
In2 0.00014 0.00013 -0.00035
In3 0.00019 -0.00002 0.00019
In4 -0.00035 -0.00002 0.00018
In5 -0.00008 0.00075 0.00233
In6 0.00029 0.00106 0.00004
In7 0.00104 0.00018 -0.00153
In8 -0.00053 0.00062 0.00031
In9 0.00016 0.00018 0.00010
In10 0.00033 -0.00060 -0.00035
In11 0.00036 0.00024 -0.00111
In12 -0.00109 -0.00089 0.00084
In13 -0.00052 0.00034 0.00215
In14 0.00182 -0.00108 0.00094
In15 0.00068 -0.00236 0.01670
In16 -0.00025 0.00052 -0.00021

Ni19 moved by 0.00113 0.00077 -0.01494; energy -245367.732031
Si1 0.00037 -0.00035 -0.00026
Si2 0.00086 0.00027 -0.00146
Si3 -0.00028 0.00008 -0.00003
Si4 -0.00032 0.00047 -0.00084
Si5 -0.00066 0.00004 -0.00017
Si6 -0.00088 -0.00013 -0.00066
Si7 -0.01134 -0.01480 -0.01064
Si8 -0.00025 0.00090 -0.00003
Si9 0.00024 -0.00021 0.00070
Si10 -0.00164 0.00190 -0.00200
Si11 0.02741 0.00811 -0.00959
Si12 -0.00042 -0.00024 0.00059
Si13 0.00068 -0.00042 0.00007
Si14 -0.00031 -0.00041 -0.00238
Si15 0.00106 -0.00110 -0.00022
Si16 -0.00028 0.00035 -0.00072
Si17 -0.00121 0.00061 -0.00020
Si18 0.00072 0.00123 -0.00067
Si19 0.01318 0.01724 -0.01224
Si20 -0.00068 -0.00010 0.00075
Si21 0.00002 0.00011 0.00080
Si22 0.00513 -0.00494 0.00189
Si23 -0.00118 -0.02009 -0.00570
Si24 -0.00036 -0.00052 0.00019
Ni1 0.00046 -0.00015 0.00013
Ni2 0.00234 -0.00178 0.00723
Ni3 -0.00073 0.00050 -0.00090
Ni4 0.00054 0.00039 0.00017
Ni5 0.00024 -0.00027 -0.00143
Ni6 -0.00080 0.00047 0.00012
Ni7 0.00042 0.00114 0.00244
Ni8 0.00057 -0.00196 -0.00195
Ni9 -0.00161 0.00120 0.00004
Ni10 0.00088 -0.00205 -0.00128
Ni11 -0.00176 0.00089 0.00138
Ni12 -0.00382 0.01776 -0.00151
Ni13 -0.00005 -0.00038 0.00088
Ni14 -0.00152 0.00193 0.00378
Ni15 -0.00020 0.00083 -0.00139
Ni16 0.00022 0.00052 0.00024
Ni17 0.00045 0.00022 -0.00151
Ni18 -0.00024 -0.00030 0.00103
Ni19 -0.00231 -0.01755 0.12981
Ni20 -0.00022 -0.00097 -0.00195
Ni21 0.00799 -0.00666 -0.02252
Ni22 -0.02127 0.01474 -0.05076
Ni23 0.00036 -0.00002 0.00025
Ni24 -0.01086 -0.00088 0.00003
In1 0.00081 -0.00077 -0.00063
In2 0.00005 0.00023 -0.00037
In3 0.00023 -0.00064 0.00138
In4 -0.00050 0.00045 0.00159
In5 -0.00033 0.00076 0.00184
In6 0.00091 -0.00034 -0.00257
In7 -0.00100 0.00143 -0.00149
In8 0.00096 -0.00097 0.00014
In9 0.00015 0.00008 -0.00039
In10 0.00013 -0.00048 -0.00043
In11 0.00112 0.00096 0.00162
In12 0.00006 0.00109 0.00159
In13 -0.00037 0.00030 0.00163
In14 -0.00038 0.00013 -0.00260
In15 -0.00154 0.00175 -0.02168
In16 0.00078 0.00040 0.00087

Ni20 moved by 0.01500 -0.00001 0.00006; energy -245367.731761
Si1 0.00009 -0.00129 0.00017
Si2 0.00002 0.00020 0.00080
Si3 0.00006 -0.00036 0.00070
Si4 0.00076 0.00028 -0.00049
Si5 0.00003 0.00027 0.00014
Si6 0.00021 0.00048 0.00039
Si7 0.00088 -0.00078 0.00044
Si8 0.00998 0.01418 0.01022
Si9 0.02940 -0.02075 0.00341
Si10 0.00112 0.00002 0.00020
Si11 0.00022 -0.00036 0.00091
Si12 0.04971 0.02093 -0.02135
Si13 0.00200 0.00161 0.00111
Si14 -0.00044 0.00032 -0.00016
Si15 0.00028 -0.00056 0.00101
Si16 -0.00001 0.00108 -0.00057
Si17 -0.00140 0.00007 0.00091
Si18 0.00046 0.00003 0.00036
Si19 0.00040 -0.00005 0.00061
Si20 0.00858 0.00917 -0.01113
Si21 0.01706 -0.01823 -0.00005
Si22 0.00017 -0.00109 0.00014
Si23 -0.00096 0.00041 -0.00038
Si24 -0.00278 -0.00263 0.00038
Ni1 -0.00074 0.00017 -0.00233
Ni2 0.00042 -0.00017 0.00102
Ni3 -0.00002 -0.00183 -0.00014
Ni4 0.00134 -0.00251 0.00019
Ni5 0.00016 -0.00008 -0.00084
Ni6 -0.00084 0.00029 0.00016
Ni7 -0.00102 0.00060 0.00109
Ni8 -0.00134 0.00930 -0.00197
Ni9 0.00014 0.00004 -0.00046
Ni10 -0.00047 -0.00055 -0.00105
Ni11 0.00056 -0.00041 0.00110
Ni12 -0.00072 0.00030 -0.00077
Ni13 -0.00064 0.00010 0.00308
Ni14 0.00065 0.00021 0.00023
Ni15 0.00175 -0.00705 -0.01950
Ni16 -0.00156 -0.00623 0.01911
Ni17 0.00032 0.00024 -0.00114
Ni18 -0.00051 0.00001 0.00006
Ni19 -0.00069 0.00028 -0.00095
Ni20 -0.16450 -0.00768 -0.00393
Ni21 -0.00021 0.00039 -0.00067
Ni22 -0.00065 -0.00052 -0.00093
Ni23 0.05200 0.01257 0.01522
Ni24 -0.00021 0.00034 -0.00139
In1 0.00056 -0.00071 0.00007
In2 0.00003 0.00013 -0.00037
In3 0.00022 -0.00024 0.00125
In4 -0.00017 0.00034 0.00102
In5 0.00000 0.00008 0.00309
In6 0.00072 0.00043 -0.00123
In7 0.00000 0.00083 -0.00152
In8 0.00029 -0.00046 -0.00010
In9 0.00023 0.00014 -0.00026
In10 0.00016 -0.00049 -0.00045
In11 0.00083 0.00079 0.00038
In12 -0.00022 -0.00035 0.00066
In13 -0.00187 -0.00090 0.00626
In14 0.00076 -0.00059 -0.00082
In15 -0.00028 -0.00031 -0.00188
In16 -0.00030 0.00052 0.00096

Ni20 moved by -0.01500 0.00001 -0.00006; energy -245367.731770
Si1 0.00064 0.00049 -0.00013
Si2 0.00006 0.00016 0.00075
Si3 0.00001 -0.00029 0.00062
Si4 -0.00172 0.00069 -0.00098
Si5 -0.00088 -0.00066 -0.00063
Si6 0.00002 0.00041 -0.00010
Si7 0.00078 -0.00069 0.00045
Si8 -0.01077 -0.01282 -0.01081
Si9 -0.03041 0.02200 -0.00190
Si10 0.00105 -0.00009 0.00003
Si11 -0.00001 -0.00029 0.00083
Si12 -0.05249 -0.02294 0.02230
Si13 -0.00074 -0.00224 -0.00102
Si14 -0.00032 0.00029 -0.00014
Si15 0.00026 -0.00065 0.00094
Si16 -0.00045 -0.00021 -0.00067
Si17 -0.00049 0.00090 -0.00074
Si18 0.00043 0.00018 0.00000
Si19 0.00030 -0.00005 0.00066
Si20 -0.00971 -0.00845 0.01136
Si21 -0.01537 0.01694 0.00213
Si22 0.00033 -0.00090 0.00016
Si23 -0.00078 0.00033 -0.00058
Si24 0.00220 0.00165 -0.00199
Ni1 0.00122 -0.00039 0.00224
Ni2 0.00046 -0.00023 0.00103
Ni3 -0.00060 0.00234 -0.00230
Ni4 -0.00031 0.00314 0.00119
Ni5 0.00017 -0.00006 -0.00074
Ni6 -0.00047 0.00040 0.00100
Ni7 -0.00112 0.00065 0.00104
Ni8 0.00248 -0.01318 0.00029
Ni9 0.00013 -0.00005 -0.00060
Ni10 -0.00038 -0.00061 -0.00096
Ni11 0.00022 -0.00046 0.00094
Ni12 -0.00065 0.00034 -0.00057
Ni13 0.00030 -0.00045 -0.00179
Ni14 0.00071 0.00017 0.00033
Ni15 -0.00190 0.00830 0.01630
Ni16 0.00207 0.00746 -0.01791
Ni17 0.00028 0.00014 -0.00045
Ni18 -0.00048 -0.00032 0.00175
Ni19 -0.00065 0.00036 -0.00099
Ni20 0.16409 0.00668 0.00035
Ni21 -0.00027 0.00038 -0.00065
Ni22 -0.00060 -0.00059 -0.00091
Ni23 -0.04914 -0.01194 -0.01378
Ni24 -0.00022 0.00048 -0.00126
In1 0.00059 -0.00056 0.00018
In2 0.00017 0.00024 -0.00036
In3 0.00021 -0.00044 0.00032
In4 -0.00068 0.00008 0.00078
In5 -0.00042 0.00146 0.00103
In6 0.00049 0.00038 -0.00124
In7 0.00000 0.00081 -0.00151
In8 0.00016 0.00010 0.00060
In9 0.00007 0.00011 -0.00005
In10 0.00030 -0.00059 -0.00034
In11 0.00063 0.00038 0.00004
In12 -0.00078 0.00055 0.00178
In13 0.00091 0.00157 -0.00254
In14 0.00057 -0.00038 -0.00075
In15 -0.00032 -0.00042 -0.00176
In16 0.00083 0.00040 -0.00024

Ni20 moved by -0.00337 0.01462 -0.00001; energy -245367.732261
Si1 0.00201 0.00087 -0.00067
Si2 0.00005 0.00017 0.00076
Si3 0.00003 -0.00031 0.00057
Si4 -0.00085 0.00172 -0.00083
Si5 -0.00056 -0.00054 -0.00111
Si6 0.00017 0.00047 -0.00007
Si7 0.00084 -0.00072 0.00043
Si8 0.00437 0.01397 0.00936
Si9 -0.03992 0.01756 -0.00464
Si10 0.00111 -0.00001 0.00003
Si11 0.00010 -0.00031 0.00093
Si12 0.00620 0.00337 -0.00582
Si13 -0.00027 -0.00112 0.00009
Si14 -0.00032 0.00028 -0.00019
Si15 0.00023 -0.00058 0.00093
Si16 0.00008 0.00057 -0.00075
Si17 -0.00064 0.00091 -0.00021
Si18 0.00047 0.00005 0.00009
Si19 0.00030 0.00001 0.00066
Si20 0.00770 0.01184 -0.00781
Si21 -0.01840 0.01652 0.00186
Si22 0.00026 -0.00111 0.00014
Si23 -0.00089 0.00065 -0.00058
Si24 0.01158 0.03962 0.01534
Ni1 0.00092 -0.00056 0.00247
Ni2 0.00048 -0.00016 0.00109
Ni3 -0.00202 0.00067 -0.00096
Ni4 -0.00282 0.00070 0.00006
Ni5 0.00017 -0.00007 -0.00068
Ni6 -0.00049 0.00055 0.00124
Ni7 -0.00107 0.00059 0.00119
Ni8 0.01648 -0.00015 -0.00073
Ni9 0.00015 -0.00006 -0.00054
Ni10 -0.00043 -0.00054 -0.00100
Ni11 0.00033 -0.00035 0.00094
Ni12 -0.00075 0.00028 -0.00081
Ni13 0.00007 -0.00064 -0.00181
Ni14 0.00069 0.00015 0.00024
Ni15 -0.00878 -0.00137 0.01674
Ni16 -0.00638 -0.00090 -0.02060
Ni17 0.00033 0.00024 -0.00050
Ni18 -0.00036 -0.00042 0.00146
Ni19 -0.00061 0.00032 -0.00076
Ni20 0.02970 -0.09432 0.00157
Ni21 -0.00018 0.00041 -0.00060
Ni22 -0.00065 -0.00049 -0.00094
Ni23 0.00182 -0.01041 0.00068
Ni24 -0.00015 0.00044 -0.00118
In1 0.00057 -0.00062 0.00032
In2 0.00002 0.00015 -0.00033
In3 0.00008 -0.00023 0.00085
In4 -0.00034 0.00022 0.00086
In5 -0.00014 0.00077 0.00067
In6 0.00069 0.00025 -0.00132
In7 -0.00004 0.00090 -0.00160
In8 -0.00012 -0.00016 -0.00071
In9 0.00014 0.00013 -0.00011
In10 0.00036 -0.00054 -0.00034
In11 0.00073 0.00030 -0.00047
In12 -0.00063 0.00043 0.00177
In13 -0.00170 0.00048 -0.00290
In14 0.00061 -0.00039 -0.00063
In15 -0.00029 -0.00039 -0.00166
In16 0.00003 0.00093 0.00050

Ni20 moved by 0.00337 -0.01462 0.00001; energy -245367.732277
Si1 -0.00129 -0.00170 0.00058
Si2 0.00003 0.00019 0.00079
Si3 0.00004 -0.00034 0.00075
Si4 -0.00010 -0.00075 -0.00064
Si5 -0.00030 0.00015 0.00059
Si6 0.00006 0.00042 0.00036
Si7 0.00082 -0.00075 0.00045
Si8 -0.00532 -0.01282 -0.01016
Si9 0.03828 -0.01662 0.00603
Si10 0.00106 -0.00007 0.00020
Si11 0.00012 -0.00033 0.00081
Si12 -0.00610 -0.00378 0.00526
Si13 0.00150 0.00048 0.00014
Si14 -0.00043 0.00033 -0.00012
Si15 0.00031 -0.00063 0.00102
Si16 -0.00052 0.00031 -0.00049
Si17 -0.00127 0.00005 0.00041
Si18 0.00042 0.00017 0.00027
Si19 0.00040 -0.00010 0.00062
Si20 -0.00911 -0.01152 0.00845
Si21 0.02010 -0.01755 0.00028
Si22 0.00024 -0.00088 0.00017
Si23 -0.00084 0.00009 -0.00038
Si24 -0.01142 -0.03859 -0.01588
Ni1 -0.00044 0.00034 -0.00256
Ni2 0.00040 -0.00025 0.00095
Ni3 0.00135 -0.00023 -0.00151
Ni4 0.00384 -0.00001 0.00129
Ni5 0.00016 -0.00007 -0.00090
Ni6 -0.00082 0.00015 -0.00007
Ni7 -0.00107 0.00065 0.00093
Ni8 -0.01515 -0.00364 -0.00091
Ni9 0.00011 0.00005 -0.00052
Ni10 -0.00041 -0.00062 -0.00102
Ni11 0.00045 -0.00052 0.00108
Ni12 -0.00062 0.00037 -0.00053
Ni13 -0.00040 0.00030 0.00311
Ni14 0.00067 0.00024 0.00032
Ni15 0.00877 0.00285 -0.01992
Ni16 0.00666 0.00191 0.02165
Ni17 0.00027 0.00015 -0.00109
Ni18 -0.00062 0.00011 0.00033
Ni19 -0.00072 0.00032 -0.00119
Ni20 -0.03013 0.09111 -0.00332
Ni21 -0.00030 0.00036 -0.00072
Ni22 -0.00061 -0.00062 -0.00090
Ni23 -0.00153 0.01020 -0.00055
Ni24 -0.00028 0.00039 -0.00145
In1 0.00058 -0.00064 -0.00007
In2 0.00018 0.00020 -0.00040
In3 0.00034 -0.00043 0.00071
In4 -0.00051 0.00020 0.00095
In5 -0.00035 0.00071 0.00345
In6 0.00052 0.00057 -0.00115
In7 0.00003 0.00074 -0.00144
In8 0.00057 -0.00018 0.00122
In9 0.00017 0.00013 -0.00020
In10 0.00010 -0.00054 -0.00045
In11 0.00075 0.00085 0.00088
In12 -0.00039 -0.00023 0.00067
In13 0.00081 0.00025 0.00655
In14 0.00073 -0.00059 -0.00095
In15 -0.00031 -0.00034 -0.00198
In16 0.00052 -0.00002 0.00020

Ni20 moved by -0.00113 -0.00077 0.01494; energy -245367.731790
Si1 -0.00003 0.00004 0.00182
Si2 -0.00001 0.00016 0.00094
Si3 -0.00003 -0.00033 0.00068
Si4 -0.00023 0.00029 -0.00017
Si5 0.00046 0.00047 0.00058
Si6 0.00040 0.00027 0.00001
Si7 0.00082 -0.00080 0.00020
Si8 0.01145 0.01572 0.01115
Si9 0.00004 -0.00348 0.00174
Si10 0.00114 -0.00005 0.00020
Si11 0.00012 0.00002 0.00023
Si12 -0.02670 -0.01110 0.01362
Si13 0.00046 0.00016 0.00239
Si14 -0.00050 0.00039 -0.00011
Si15 0.00028 -0.00056 0.00097
Si16 -0.00078 0.00079 0.00040
Si17 -0.00119 -0.00050 0.00060
Si18 0.00064 -0.00001 0.00060
Si19 0.00044 -0.00010 0.00020
Si20 -0.01264 -0.01496 0.01253
Si21 -0.00403 0.00357 0.00265
Si22 0.00011 -0.00090 0.00001
Si23 -0.00106 0.00027 -0.00064
Si24 0.00257 0.00885 0.00768
Ni1 -0.00202 0.00160 -0.00552
Ni2 0.00031 -0.00028 0.00085
Ni3 0.00145 -0.00094 -0.00178
Ni4 -0.00091 0.00132 0.00169
Ni5 0.00031 -0.00017 -0.00045
Ni6 -0.00066 0.00037 0.00110
Ni7 -0.00124 0.00092 0.00213
Ni8 -0.00032 -0.00194 -0.00334
Ni9 0.00030 0.00001 -0.00060
Ni10 -0.00051 -0.00063 -0.00064
Ni11 0.00065 -0.00063 0.00142
Ni12 -0.00058 0.00040 -0.00058
Ni13 0.00202 -0.00191 -0.00324
Ni14 0.00083 0.00033 0.00008
Ni15 -0.01461 0.01221 0.03081
Ni16 0.01723 -0.01425 0.04438
Ni17 0.00002 0.00037 -0.00087
Ni18 -0.00048 -0.00020 0.00152
Ni19 -0.00078 0.00038 -0.00028
Ni20 0.01124 0.00699 -0.15893
Ni21 -0.00017 0.00033 -0.00064
Ni22 -0.00068 -0.00055 -0.00075
Ni23 0.01089 0.00286 -0.00264
Ni24 -0.00027 0.00040 -0.00142
In1 0.00068 -0.00067 0.00019
In2 -0.00013 0.00029 0.00044
In3 0.00079 -0.00086 0.00064
In4 -0.00058 0.00028 0.00143
In5 -0.00107 0.00134 0.00186
In6 0.00018 0.00108 -0.00147
In7 0.00009 0.00075 -0.00159
In8 0.00133 0.00169 0.00205
In9 0.00016 0.00011 0.00008
In10 0.00013 -0.00054 -0.00003
In11 0.00135 -0.00032 0.00012
In12 -0.00069 -0.00081 -0.00222
In13 0.00532 -0.00581 0.03841
In14 -0.00001 -0.00040 -0.00119
In15 -0.00023 -0.00015 -0.00182
In16 -0.00108 -0.00117 0.00255

Ni20 moved by 0.00113 0.00077 -0.01494; energy -245367.731809
Si1 0.00075 -0.00088 -0.00189
Si2 0.00010 0.00020 0.00059
Si3 0.00010 -0.00032 0.00065
Si4 -0.00072 0.00067 -0.00130
Si5 -0.00134 -0.00087 -0.00107
Si6 -0.00016 0.00061 0.00027
Si7 0.00083 -0.00066 0.00069
Si8 -0.01262 -0.01479 -0.01192
Si9 0.00086 0.00297 0.00005
Si10 0.00103 -0.00003 0.00004
Si11 0.00009 -0.00067 0.00152
Si12 0.02575 0.01018 -0.01406
Si13 0.00082 -0.00076 -0.00227
Si14 -0.00025 0.00021 -0.00019
Si15 0.00025 -0.00065 0.00099
Si16 0.00033 0.00008 -0.00175
Si17 -0.00070 0.00148 -0.00040
Si18 0.00024 0.00023 -0.00026
Si19 0.00026 0.00000 0.00107
Si20 0.01194 0.01598 -0.01239
Si21 0.00372 -0.00310 -0.00040
Si22 0.00040 -0.00109 0.00029
Si23 -0.00068 0.00046 -0.00030
Si24 -0.00315 -0.00968 -0.00930
Ni1 0.00254 -0.00184 0.00548
Ni2 0.00056 -0.00013 0.00120
Ni3 -0.00206 0.00143 -0.00066
Ni4 0.00191 -0.00069 -0.00035
Ni5 0.00001 0.00004 -0.00113
Ni6 -0.00068 0.00035 0.00007
Ni7 -0.00091 0.00032 -0.00001
Ni8 0.00148 -0.00178 0.00159
Ni9 -0.00004 -0.00001 -0.00045
Ni10 -0.00034 -0.00053 -0.00138
Ni11 0.00015 -0.00024 0.00058
Ni12 -0.00079 0.00025 -0.00076
Ni13 -0.00242 0.00160 0.00465
Ni14 0.00053 0.00006 0.00049
Ni15 0.01551 -0.01170 -0.03560
Ni16 -0.01803 0.01634 -0.04552
Ni17 0.00059 0.00002 -0.00071
Ni18 -0.00053 -0.00009 0.00029
Ni19 -0.00055 0.00025 -0.00168
Ni20 -0.01130 -0.00817 0.15921
Ni21 -0.00031 0.00044 -0.00067
Ni22 -0.00058 -0.00056 -0.00107
Ni23 -0.01034 -0.00305 0.00276
Ni24 -0.00016 0.00042 -0.00124
In1 0.00047 -0.00059 0.00006
In2 0.00034 0.00007 -0.00118
In3 -0.00037 0.00019 0.00096
In4 -0.00026 0.00014 0.00038
In5 0.00060 0.00017 0.00229
In6 0.00103 -0.00027 -0.00098
In7 -0.00011 0.00089 -0.00145
In8 -0.00088 -0.00197 -0.00149
In9 0.00014 0.00014 -0.00040
In10 0.00032 -0.00054 -0.00078
In11 0.00011 0.00149 0.00031
In12 -0.00030 0.00098 0.00463
In13 -0.00567 0.00605 -0.03211
In14 0.00135 -0.00058 -0.00036
In15 -0.00036 -0.00057 -0.00183
In16 0.00151 0.00208 -0.00180

Ni21 moved by 0.01500 -0.00001 0.00006; energy -245367.731373
Si1 0.00032 -0.00039 -0.00003
Si2 0.00083 0.00640 0.00471
Si3 0.00234 -0.00207 0.00168
Si4 -0.00048 0.00047 -0.00084
Si5 -0.00032 -0.00015 -0.00051
Si6 0.00092 0.00034 0.00061
Si7 0.04727 0.01768 -0.01273
Si8 -0.00026 0.00087 -0.00003
Si9 0.00023 -0.00008 0.00071
Si10 0.00351 -0.00167 0.00104
Si11 0.00124 -0.00016 0.00059
Si12 0.00005 -0.00036 -0.00032
Si13 0.00061 -0.00027 0.00008
Si14 0.04813 0.01918 -0.01316
Si15 0.00631 -0.00445 0.01845
Si16 -0.00027 0.00037 -0.00066
Si17 -0.00093 0.00045 0.00006
Si18 0.00022 -0.00180 -0.00085
Si19 0.00006 0.00616 0.00378
Si20 -0.00083 0.00008 0.00046
Si21 -0.00006 0.00008 0.00104
Si22 0.00594 -0.00859 0.02076
Si23 -0.00159 -0.00141 -0.00212
Si24 -0.00024 -0.00054 -0.00092
Ni1 0.00029 -0.00017 0.00010
Ni2 0.00033 -0.00252 0.00260
Ni3 -0.00026 0.00019 -0.00124
Ni4 0.00047 0.00031 0.00083
Ni5 0.00056 0.00084 0.00238
Ni6 -0.00058 0.00043 0.00060
Ni7 -0.00068 -0.00190 0.00373
Ni8 0.00054 -0.00188 -0.00072
Ni9 0.00088 0.01728 -0.00146
Ni10 0.04882 -0.05241 -0.00336
Ni11 0.00099 -0.00054 0.00043
Ni12 -0.00039 0.00041 -0.00177
Ni13 -0.00012 -0.00015 0.00073
Ni14 0.00089 -0.00597 -0.00937
Ni15 0.00004 0.00060 -0.00147
Ni16 0.00009 0.00069 0.00067
Ni17 0.00081 0.00036 -0.00238
Ni18 -0.00057 -0.00008 0.00115
Ni19 -0.00037 -0.00574 -0.00989
Ni20 -0.00017 -0.00067 -0.00117
Ni21 -0.22130 0.07535 -0.00039
Ni22 0.05403 -0.05801 -0.00492
Ni23 0.00033 -0.00008 0.00020
Ni24 0.00018 0.00154 0.00171
In1 0.00073 -0.00062 0.00036
In2 -0.00002 0.00023 -0.00013
In3 0.00021 -0.00035 0.00050
In4 -0.00036 0.00019 0.00091
In5 -0.00020 0.00087 0.00202
In6 0.00078 0.00062 -0.00102
In7 -0.00005 0.00115 -0.00117
In8 0.00014 -0.00008 0.00021
In9 0.00037 -0.00001 -0.00090
In10 0.00021 -0.00035 -0.00034
In11 0.00072 0.00048 0.00012
In12 -0.00038 0.00010 0.00131
In13 -0.00047 0.00027 0.00175
In14 0.00072 -0.00047 -0.00043
In15 -0.00044 -0.00046 -0.00233
In16 0.00026 0.00043 0.00033

Ni21 moved by -0.01500 0.00001 -0.00006; energy -245367.731314
Si1 0.00040 -0.00041 0.00004
Si2 -0.00079 -0.00609 -0.00310
Si3 -0.00226 0.00143 -0.00035
Si4 -0.00048 0.00050 -0.00065
Si5 -0.00054 -0.00024 0.00001
Si6 -0.00069 0.00057 -0.00019
Si7 -0.04243 -0.01765 0.01224
Si8 -0.00027 0.00086 -0.00020
Si9 0.00028 -0.00024 0.00091
Si10 -0.00135 0.00156 -0.00081
Si11 -0.00104 -0.00049 0.00105
Si12 0.00001 -0.00022 -0.00019
Si13 0.00065 -0.00036 0.00013
Si14 -0.05253 -0.02022 0.01420
Si15 -0.00583 0.00325 -0.01612
Si16 -0.00018 0.00050 -0.00060
Si17 -0.00097 0.00052 0.00013
Si18 0.00066 0.00197 0.00124
Si19 0.00066 -0.00617 -0.00259
Si20 -0.00077 0.00003 0.00037
Si21 -0.00005 0.00018 0.00106
Si22 -0.00529 0.00664 -0.02081
Si23 -0.00014 0.00217 0.00113
Si24 -0.00029 -0.00056 -0.00063
Ni1 0.00021 -0.00006 -0.00015
Ni2 0.00043 0.00220 -0.00061
Ni3 -0.00043 0.00037 -0.00113
Ni4 0.00055 0.00031 0.00063
Ni5 -0.00023 -0.00098 -0.00398
Ni6 -0.00070 0.00027 0.00056
Ni7 -0.00140 0.00308 -0.00153
Ni8 0.00058 -0.00187 -0.00101
Ni9 -0.00058 -0.01732 0.00040
Ni10 -0.05169 0.05366 0.00120
Ni11 -0.00021 -0.00033 0.00155
Ni12 -0.00095 0.00022 0.00052
Ni13 -0.00022 -0.00020 0.00056
Ni14 0.00049 0.00648 0.01009
Ni15 -0.00013 0.00076 -0.00150
Ni16 0.00019 0.00055 0.00052
Ni17 -0.00021 0.00004 0.00071
Ni18 -0.00042 -0.00023 0.00064
Ni19 -0.00102 0.00628 0.00779
Ni20 -0.00023 -0.00081 -0.00131
Ni21 0.22120 -0.07440 -0.00083
Ni22 -0.05319 0.05438 0.00311
Ni23 0.00033 -0.00011 0.00001
Ni24 -0.00062 -0.00071 -0.00430
In1 0.00042 -0.00064 -0.00011
In2 0.00022 0.00012 -0.00061
In3 0.00021 -0.00033 0.00106
In4 -0.00049 0.00025 0.00090
In5 -0.00021 0.00064 0.00211
In6 0.00043 0.00020 -0.00144
In7 0.00004 0.00050 -0.00185
In8 0.00028 -0.00026 0.00025
In9 -0.00008 0.00028 0.00060
In10 0.00026 -0.00073 -0.00044
In11 0.00075 0.00068 0.00030
In12 -0.00064 0.00010 0.00113
In13 -0.00041 0.00038 0.00203
In14 0.00062 -0.00052 -0.00116
In15 -0.00016 -0.00027 -0.00134
In16 0.00027 0.00049 0.00034

Ni21 moved by -0.00337 0.01462 -0.00001; energy -245367.731319
Si1 0.00041 -0.00040 0.00004
Si2 0.00773 0.05468 0.01490
Si3 -0.00218 0.00162 -0.00044
Si4 -0.00055 0.00043 -0.00073
Si5 -0.00041 -0.00010 0.00002
Si6 -0.00164 -0.00022 0.00127
Si7 0.00751 0.00010 -0.00295
Si8 -0.00023 0.00093 -0.00014
Si9 0.00020 -0.00028 0.00086
Si10 -0.00093 0.00224 -0.00087
Si11 -0.00141 -0.00174 0.00278
Si12 -0.00005 -0.00025 -0.00019
Si13 0.00064 -0.00037 0.00013
Si14 0.00606 0.00241 -0.00424
Si15 -0.00486 0.00448 -0.01632
Si16 -0.00020 0.00040 -0.00052
Si17 -0.00098 0.00050 0.00010
Si18 0.00013 0.00096 -0.00010
Si19 0.00674 0.04444 0.01216
Si20 -0.00075 0.00003 0.00040
Si21 0.00004 0.00021 0.00108
Si22 -0.00850 0.00242 -0.02066
Si23 -0.00127 0.00177 -0.00052
Si24 -0.00020 -0.00061 -0.00059
Ni1 0.00028 -0.00005 -0.00002
Ni2 -0.00191 -0.00079 -0.00051
Ni3 -0.00046 0.00035 -0.00110
Ni4 0.00057 0.00027 0.00064
Ni5 0.00019 0.00046 0.00060
Ni6 -0.00061 0.00041 0.00052
Ni7 -0.00368 0.00014 -0.00153
Ni8 0.00059 -0.00188 -0.00105
Ni9 0.01688 0.00479 0.00043
Ni10 -0.06482 0.03669 0.00122
Ni11 0.00029 0.00023 0.00158
Ni12 0.00050 0.00084 -0.00377
Ni13 -0.00019 -0.00016 0.00047
Ni14 -0.00544 -0.00099 0.00984
Ni15 -0.00015 0.00070 -0.00148
Ni16 0.00014 0.00060 0.00043
Ni17 0.00116 0.00082 -0.00400
Ni18 -0.00042 -0.00021 0.00065
Ni19 -0.00646 -0.00071 0.00759
Ni20 -0.00020 -0.00073 -0.00131
Ni21 0.12233 -0.19519 0.00039
Ni22 -0.06612 0.03803 0.00311
Ni23 0.00028 -0.00008 -0.00002
Ni24 -0.00040 0.00089 -0.00001
In1 0.00058 -0.00044 -0.00008
In2 0.00027 0.00019 -0.00037
In3 0.00029 -0.00024 0.00098
In4 -0.00052 0.00021 0.00091
In5 -0.00021 0.00071 0.00209
In6 0.00062 0.00044 -0.00168
In7 0.00043 0.00107 -0.00172
In8 0.00026 -0.00021 0.00031
In9 -0.00006 0.00033 0.00064
In10 0.00030 -0.00069 -0.00067
In11 0.00072 0.00063 0.00032
In12 -0.00057 0.00009 0.00125
In13 -0.00043 0.00030 0.00201
In14 0.00069 -0.00035 -0.00100
In15 -0.00028 -0.00060 -0.00134
In16 0.00030 0.00050 0.00025

Ni21 moved by 0.00337 -0.01462 0.00001; energy -245367.731418
Si1 0.00032 -0.00040 -0.00004
Si2 -0.00692 -0.05043 -0.01204
Si3 0.00224 -0.00228 0.00176
Si4 -0.00041 0.00054 -0.00075
Si5 -0.00045 -0.00028 -0.00052
Si6 0.00191 0.00111 -0.00095
Si7 -0.00594 -0.00163 0.00376
Si8 -0.00030 0.00081 -0.00009
Si9 0.00031 -0.00005 0.00075
Si10 0.00312 -0.00229 0.00110
Si11 0.00160 0.00108 -0.00107
Si12 0.00011 -0.00032 -0.00032
Si13 0.00062 -0.00026 0.00008
Si14 -0.00675 -0.00174 0.00399
Si15 0.00538 -0.00564 0.01865
Si16 -0.00026 0.00047 -0.00073
Si17 -0.00092 0.00046 0.00009
Si18 0.00073 -0.00075 0.00058
Si19 -0.00673 -0.04791 -0.01221
Si20 -0.00085 0.00008 0.00042
Si21 -0.00015 0.00005 0.00103
Si22 0.00901 -0.00455 0.02062
Si23 -0.00046 -0.00103 -0.00053
Si24 -0.00034 -0.00049 -0.00095
Ni1 0.00022 -0.00017 -0.00002
Ni2 0.00268 0.00048 0.00251
Ni3 -0.00023 0.00020 -0.00127
Ni4 0.00046 0.00035 0.00082
Ni5 0.00013 -0.00060 -0.00227
Ni6 -0.00069 0.00028 0.00064
Ni7 0.00161 0.00105 0.00372
Ni8 0.00053 -0.00186 -0.00069
Ni9 -0.01657 -0.00483 -0.00150
Ni10 0.06118 -0.03644 -0.00337
Ni11 0.00048 -0.00109 0.00041
Ni12 -0.00186 -0.00018 0.00249
Ni13 -0.00014 -0.00019 0.00081
Ni14 0.00668 0.00132 -0.00912
Ni15 0.00006 0.00066 -0.00149
Ni16 0.00013 0.00064 0.00077
Ni17 -0.00055 -0.00043 0.00239
Ni18 -0.00057 -0.00010 0.00115
Ni19 0.00520 0.00141 -0.00970
Ni20 -0.00020 -0.00075 -0.00117
Ni21 -0.12292 0.19556 -0.00163
Ni22 0.06779 -0.04062 -0.00492
Ni23 0.00038 -0.00010 0.00023
Ni24 -0.00001 -0.00006 -0.00254
In1 0.00056 -0.00082 0.00034
In2 -0.00007 0.00017 -0.00035
In3 0.00013 -0.00043 0.00057
In4 -0.00033 0.00022 0.00091
In5 -0.00020 0.00080 0.00205
In6 0.00059 0.00038 -0.00078
In7 -0.00045 0.00058 -0.00130
In8 0.00017 -0.00014 0.00016
In9 0.00035 -0.00005 -0.00095
In10 0.00018 -0.00040 -0.00012
In11 0.00075 0.00052 0.00009
In12 -0.00044 0.00012 0.00119
In13 -0.00045 0.00036 0.00177
In14 0.00064 -0.00063 -0.00059
In15 -0.00031 -0.00013 -0.00233
In16 0.00023 0.00042 0.00042

Ni21 moved by -0.00113 -0.00077 0.01494; energy -245367.731857
Si1 0.00038 -0.00044 -0.00019
Si2 0.00343 0.01436 0.00584
Si3 -0.00050 0.00016 0.00116
Si4 -0.00053 0.00046 -0.00084
Si5 -0.00044 -0.00020 -0.00010
Si6 -0.00103 0.00035 -0.00078
Si7 -0.02056 -0.01028 0.00769
Si8 -0.00027 0.00091 -0.00007
Si9 0.00026 -0.00017 0.00079
Si10 0.00039 0.00064 0.00005
Si11 -0.00020 -0.00048 -0.00023
Si12 0.00010 -0.00032 -0.00024
Si13 0.00068 -0.00037 -0.00023
Si14 -0.02191 -0.00961 0.00737
Si15 0.02133 -0.01777 0.05192
Si16 -0.00023 0.00051 -0.00071
Si17 -0.00081 0.00035 0.00005
Si18 0.00034 0.00146 -0.00057
Si19 0.00371 0.01484 0.00585
Si20 -0.00079 0.00003 0.00034
Si21 -0.00008 0.00013 0.00102
Si22 0.02421 -0.01953 0.05110
Si23 -0.00086 0.00085 -0.00157
Si24 -0.00031 -0.00041 -0.00062
Ni1 0.00044 0.00004 0.00017
Ni2 0.00123 -0.00044 0.00026
Ni3 -0.00044 0.00038 -0.00109
Ni4 0.00052 0.00028 0.00072
Ni5 0.00115 0.00122 0.00237
Ni6 -0.00082 0.00048 0.00097
Ni7 -0.00066 0.00052 0.00009
Ni8 0.00058 -0.00192 -0.00099
Ni9 -0.00123 -0.00129 -0.00550
Ni10 0.00364 -0.00185 -0.01608
Ni11 -0.00074 0.00045 -0.00153
Ni12 -0.00184 -0.00159 0.00401
Ni13 -0.00025 -0.00044 0.00088
Ni14 -0.01191 0.01100 0.02425
Ni15 -0.00009 0.00071 -0.00136
Ni16 0.00020 0.00058 0.00062
Ni17 -0.00109 -0.00121 0.00308
Ni18 -0.00044 -0.00019 0.00063
Ni19 -0.01218 0.01012 0.02076
Ni20 -0.00021 -0.00069 -0.00123
Ni21 0.01342 0.00529 -0.14595
Ni22 0.00010 0.00094 -0.01676
Ni23 0.00031 -0.00010 -0.00001
Ni24 0.00126 0.00173 0.00284
In1 0.00045 -0.00058 0.00101
In2 0.00045 0.00008 -0.00039
In3 0.00026 -0.00024 0.00104
In4 -0.00034 0.00021 0.00096
In5 -0.00017 0.00075 0.00205
In6 0.00078 0.00023 -0.00101
In7 -0.00023 0.00100 -0.00073
In8 0.00023 -0.00026 -0.00001
In9 0.00040 -0.00005 -0.00111
In10 0.00043 -0.00092 -0.00042
In11 0.00060 0.00075 0.00031
In12 -0.00064 0.00008 0.00150
In13 -0.00039 0.00032 0.00188
In14 0.00104 -0.00072 -0.00063
In15 -0.00038 -0.00056 -0.00257
In16 0.00022 0.00041 -0.00007

Ni21 moved by 0.00113 0.00077 -0.01494; energy -245367.731947
Si1 0.00035 -0.00036 0.00019
Si2 -0.00339 -0.01397 -0.00441
Si3 0.00059 -0.00086 0.00023
Si4 -0.00043 0.00051 -0.00063
Si5 -0.00042 -0.00018 -0.00038
Si6 0.00127 0.00054 0.00117
Si7 0.02277 0.00900 -0.00683
Si8 -0.00025 0.00083 -0.00016
Si9 0.00024 -0.00016 0.00082
Si10 0.00176 -0.00068 0.00013
Si11 0.00043 -0.00015 0.00189
Si12 -0.00003 -0.00026 -0.00027
Si13 0.00057 -0.00026 0.00045
Si14 0.02063 0.01007 -0.00770
Si15 -0.01911 0.01526 -0.04676
Si16 -0.00022 0.00035 -0.00054
Si17 -0.00108 0.00061 0.00013
Si18 0.00056 -0.00127 0.00104
Si19 -0.00299 -0.01500 -0.00450
Si20 -0.00081 0.00007 0.00048
Si21 -0.00004 0.00014 0.00108
Si22 -0.02549 0.01887 -0.05404
Si23 -0.00090 -0.00012 0.00053
Si24 -0.00023 -0.00069 -0.00093
Ni1 0.00005 -0.00026 -0.00020
Ni2 -0.00042 0.00009 0.00176
Ni3 -0.00025 0.00017 -0.00127
Ni4 0.00050 0.00034 0.00074
Ni5 -0.00085 -0.00136 -0.00402
Ni6 -0.00049 0.00023 0.00017
Ni7 -0.00143 0.00068 0.00211
Ni8 0.00053 -0.00183 -0.00075
Ni9 0.00152 0.00127 0.00445
Ni10 -0.00392 0.00024 0.01414
Ni11 0.00153 -0.00133 0.00351
Ni12 0.00049 0.00220 -0.00532
Ni13 -0.00009 0.00008 0.00043
Ni14 0.01235 -0.00983 -0.02230
Ni15 0.00000 0.00065 -0.00160
Ni16 0.00007 0.00066 0.00057
Ni17 0.00168 0.00162 -0.00473
Ni18 -0.00053 -0.00013 0.00114
Ni19 0.01174 -0.01026 -0.02419
Ni20 -0.00018 -0.00079 -0.00126
Ni21 -0.01375 -0.00459 0.14475
Ni22 -0.00197 -0.00156 0.01496
Ni23 0.00034 -0.00009 0.00023
Ni24 -0.00165 -0.00089 -0.00544
In1 0.00070 -0.00069 -0.00078
In2 -0.00025 0.00028 -0.00034
In3 0.00016 -0.00043 0.00052
In4 -0.00051 0.00022 0.00085
In5 -0.00025 0.00077 0.00209
In6 0.00044 0.00058 -0.00146
In7 0.00021 0.00066 -0.00228
In8 0.00020 -0.00009 0.00048
In9 -0.00013 0.00034 0.00079
In10 0.00004 -0.00017 -0.00037
In11 0.00087 0.00042 0.00011
In12 -0.00038 0.00012 0.00094
In13 -0.00049 0.00033 0.00190
In14 0.00029 -0.00028 -0.00098
In15 -0.00023 -0.00017 -0.00109
In16 0.00031 0.00051 0.00074

Ni22 moved by 0.01500 -0.00001 0.00006; energy -245367.731529
Si1 0.00044 -0.00040 0.00011
Si2 0.00154 0.00308 -0.00083
Si3 0.00088 -0.00137 -0.00085
Si4 -0.00054 0.00038 -0.00082
Si5 -0.00065 -0.00014 -0.00022
Si6 0.00035 0.00007 0.00168
Si7 0.00255 0.00219 -0.00099
Si8 -0.00021 0.00085 -0.00013
Si9 0.00030 -0.00015 0.00077
Si10 0.00935 -0.00078 -0.00451
Si11 0.00176 0.00029 -0.00155
Si12 0.00011 -0.00020 -0.00017
Si13 0.00060 -0.00027 0.00012
Si14 0.03693 0.01161 0.00925
Si15 0.00929 -0.00164 -0.00507
Si16 -0.00010 0.00046 -0.00070
Si17 -0.00067 0.00064 0.00016
Si18 0.00175 0.00051 -0.00216
Si19 0.03028 0.00893 0.00861
Si20 -0.00080 0.00002 0.00038
Si21 -0.00009 0.00010 0.00106
Si22 0.00108 -0.00203 -0.00073
Si23 -0.00047 0.00045 0.00068
Si24 -0.00034 -0.00052 -0.00083
Ni1 0.00037 -0.00007 -0.00026
Ni2 -0.00314 -0.00680 0.01987
Ni3 -0.00035 0.00033 -0.00120
Ni4 0.00060 0.00034 0.00070
Ni5 -0.00005 -0.00111 0.00022
Ni6 -0.00071 0.00055 0.00062
Ni7 0.00087 -0.00232 -0.00074
Ni8 0.00059 -0.00180 -0.00084
Ni9 0.05484 -0.05750 0.00195
Ni10 0.00148 0.01496 -0.00154
Ni11 0.00077 -0.00033 0.00100
Ni12 -0.00092 -0.00082 0.00052
Ni13 -0.00018 -0.00017 0.00076
Ni14 0.00227 -0.00264 -0.00109
Ni15 -0.00010 0.00071 -0.00147
Ni16 0.00010 0.00056 0.00043
Ni17 0.00162 -0.00005 -0.00241
Ni18 -0.00036 -0.00041 0.00114
Ni19 -0.00408 -0.00640 0.01990
Ni20 -0.00022 -0.00077 -0.00129
Ni21 0.05226 -0.05468 0.00150
Ni22 -0.20226 0.09485 -0.03864
Ni23 0.00035 -0.00009 0.00012
Ni24 0.00156 0.00038 -0.00336
In1 0.00014 -0.00067 -0.00024
In2 0.00032 0.00028 -0.00047
In3 0.00007 -0.00028 0.00092
In4 -0.00048 0.00012 0.00079
In5 -0.00017 0.00077 0.00213
In6 0.00066 0.00028 -0.00134
In7 -0.00006 0.00059 -0.00172
In8 0.00018 -0.00013 0.00031
In9 0.00013 -0.00011 -0.00009
In10 0.00036 -0.00045 -0.00023
In11 0.00067 0.00063 0.00029
In12 -0.00042 0.00010 0.00115
In13 -0.00049 0.00027 0.00189
In14 0.00073 -0.00031 -0.00080
In15 -0.00057 -0.00036 -0.00209
In16 0.00028 0.00041 0.00037

Ni22 moved by -0.01500 0.00001 -0.00006; energy -245367.731448
Si1 0.00029 -0.00040 -0.00010
Si2 -0.00152 -0.00274 0.00245
Si3 -0.00083 0.00072 0.00213
Si4 -0.00042 0.00058 -0.00066
Si5 -0.00020 -0.00025 -0.00031
Si6 -0.00013 0.00078 -0.00145
Si7 -0.00083 -0.00361 0.00179
Si8 -0.00031 0.00089 -0.00010
Si9 0.00021 -0.00018 0.00084
Si10 -0.00703 0.00063 0.00439
Si11 -0.00158 -0.00094 0.00333
Si12 -0.00005 -0.00037 -0.00035
Si13 0.00065 -0.00036 0.00010
Si14 -0.03457 -0.00980 -0.00840
Si15 -0.00891 0.00047 0.00739
Si16 -0.00036 0.00040 -0.00056
Si17 -0.00123 0.00032 0.00003
Si18 -0.00085 -0.00027 0.00246
Si19 -0.03240 -0.01015 -0.00843
Si20 -0.00081 0.00009 0.00045
Si21 -0.00002 0.00016 0.00105
Si22 -0.00058 0.00007 0.00106
Si23 -0.00125 0.00032 -0.00158
Si24 -0.00020 -0.00058 -0.00071
Ni1 0.00012 -0.00015 0.00021
Ni2 0.00384 0.00631 -0.01771
Ni3 -0.00035 0.00022 -0.00117
Ni4 0.00043 0.00028 0.00076
Ni5 0.00040 0.00100 -0.00179
Ni6 -0.00059 0.00014 0.00054
Ni7 -0.00312 0.00362 0.00284
Ni8 0.00053 -0.00195 -0.00090
Ni9 -0.05241 0.05497 -0.00308
Ni10 -0.00225 -0.01620 -0.00043
Ni11 0.00003 -0.00058 0.00103
Ni12 -0.00044 0.00147 -0.00186
Ni13 -0.00015 -0.00019 0.00052
Ni14 -0.00086 0.00300 0.00168
Ni15 0.00001 0.00066 -0.00150
Ni16 0.00018 0.00067 0.00077
Ni17 -0.00108 0.00043 0.00089
Ni18 -0.00062 0.00010 0.00068
Ni19 0.00298 0.00709 -0.02194
Ni20 -0.00017 -0.00072 -0.00119
Ni21 -0.05492 0.05801 -0.00272
Ni22 0.20064 -0.09605 0.03662
Ni23 0.00032 -0.00010 0.00009
Ni24 -0.00195 0.00045 0.00070
In1 0.00101 -0.00059 0.00051
In2 -0.00013 0.00007 -0.00024
In3 0.00036 -0.00040 0.00063
In4 -0.00037 0.00031 0.00101
In5 -0.00024 0.00075 0.00201
In6 0.00054 0.00054 -0.00112
In7 0.00005 0.00104 -0.00131
In8 0.00024 -0.00021 0.00016
In9 0.00019 0.00036 -0.00023
In10 0.00010 -0.00063 -0.00054
In11 0.00080 0.00052 0.00013
In12 -0.00060 0.00010 0.00129
In13 -0.00040 0.00038 0.00190
In14 0.00060 -0.00067 -0.00080
In15 -0.00004 -0.00037 -0.00156
In16 0.00025 0.00051 0.00030

Ni22 moved by -0.00337 0.01462 -0.00001; energy -245367.731457
Si1 0.00033 -0.00034 -0.00011
Si2 0.00222 0.03428 -0.00676
Si3 -0.00114 0.00020 0.00215
Si4 -0.00046 0.00063 -0.00065
Si5 -0.00033 -0.00039 -0.00034
Si6 0.00020 0.00180 0.00239
Si7 0.00315 0.03178 -0.00787
Si8 -0.00033 0.00083 -0.00010
Si9 0.00025 -0.00008 0.00085
Si10 -0.00138 0.00760 0.00451
Si11 0.00008 0.00014 -0.00016
Si12 0.00005 -0.00047 -0.00032
Si13 0.00069 -0.00030 0.00010
Si14 0.00201 0.00253 0.00152
Si15 -0.00291 0.00815 0.00743
Si16 -0.00033 0.00037 -0.00055
Si17 -0.00085 0.00081 0.00004
Si18 0.00003 0.00024 -0.00158
Si19 0.00283 0.00225 0.00199
Si20 -0.00081 0.00011 0.00044
Si21 -0.00006 0.00008 0.00107
Si22 -0.00099 -0.00040 0.00107
Si23 -0.00059 0.00195 0.00179
Si24 -0.00029 -0.00050 -0.00078
Ni1 0.00028 -0.00017 -0.00016
Ni2 -0.00499 -0.00462 -0.01811
Ni3 -0.00036 0.00021 -0.00125
Ni4 0.00048 0.00029 0.00081
Ni5 -0.00040 0.00125 0.00092
Ni6 -0.00043 0.00033 0.00058
Ni7 -0.00446 0.00196 0.00272
Ni8 0.00055 -0.00192 -0.00096
Ni9 -0.06519 0.03938 -0.00307
Ni10 0.01433 0.00494 -0.00047
Ni11 0.00030 -0.00025 0.00102
Ni12 -0.00106 0.00211 0.00143
Ni13 -0.00021 -0.00001 0.00093
Ni14 -0.00237 0.00092 0.00183
Ni15 0.00004 0.00065 -0.00149
Ni16 0.00016 0.00067 0.00075
Ni17 -0.00071 -0.00029 -0.00178
Ni18 -0.00073 -0.00006 0.00066
Ni19 -0.00625 -0.00452 -0.02190
Ni20 -0.00015 -0.00066 -0.00122
Ni21 -0.06851 0.04052 -0.00262
Ni22 0.13750 -0.17297 0.03557
Ni23 0.00033 -0.00007 0.00020
Ni24 -0.00130 -0.00004 -0.00256
In1 0.00063 -0.00108 0.00051
In2 0.00018 0.00033 -0.00053
In3 0.00027 -0.00045 0.00073
In4 -0.00043 0.00022 0.00101
In5 -0.00032 0.00073 0.00197
In6 0.00070 0.00049 -0.00113
In7 -0.00020 0.00070 -0.00131
In8 0.00031 -0.00024 0.00008
In9 -0.00006 0.00005 -0.00027
In10 0.00028 -0.00029 -0.00027
In11 0.00084 0.00061 0.00012
In12 -0.00055 0.00013 0.00118
In13 -0.00042 0.00038 0.00184
In14 0.00066 -0.00034 -0.00070
In15 -0.00033 -0.00066 -0.00156
In16 0.00027 0.00048 0.00038

Ni22 moved by 0.00337 -0.01462 0.00001; energy -245367.731555
Si1 0.00040 -0.00046 0.00012
Si2 -0.00261 -0.03715 0.00940
Si3 0.00119 -0.00084 -0.00087
Si4 -0.00050 0.00035 -0.00083
Si5 -0.00053 -0.00001 -0.00018
Si6 0.00001 -0.00094 -0.00215
Si7 -0.00107 -0.03030 0.00770
Si8 -0.00019 0.00091 -0.00013
Si9 0.00026 -0.00026 0.00075
Si10 0.00366 -0.00781 -0.00462
Si11 0.00011 -0.00081 0.00195
Si12 0.00001 -0.00010 -0.00019
Si13 0.00057 -0.00033 0.00012
Si14 -0.00278 -0.00186 -0.00176
Si15 0.00337 -0.00923 -0.00511
Si16 -0.00013 0.00049 -0.00071
Si17 -0.00104 0.00017 0.00014
Si18 0.00088 0.00000 0.00187
Si19 -0.00214 -0.00240 -0.00079
Si20 -0.00080 0.00000 0.00040
Si21 -0.00005 0.00018 0.00104
Si22 0.00146 -0.00159 -0.00073
Si23 -0.00115 -0.00118 -0.00271
Si24 -0.00024 -0.00060 -0.00076
Ni1 0.00022 -0.00006 0.00010
Ni2 0.00592 0.00442 0.02028
Ni3 -0.00034 0.00034 -0.00113
Ni4 0.00055 0.00032 0.00065
Ni5 0.00073 -0.00133 -0.00243
Ni6 -0.00086 0.00037 0.00058
Ni7 0.00224 -0.00063 -0.00062
Ni8 0.00057 -0.00182 -0.00078
Ni9 0.06843 -0.04094 0.00194
Ni10 -0.01510 -0.00616 -0.00151
Ni11 0.00051 -0.00063 0.00100
Ni12 -0.00030 -0.00151 -0.00280
Ni13 -0.00013 -0.00035 0.00036
Ni14 0.00376 -0.00059 -0.00123
Ni15 -0.00013 0.00072 -0.00148
Ni16 0.00012 0.00056 0.00044
Ni17 0.00129 0.00065 0.00020
Ni18 -0.00025 -0.00026 0.00116
Ni19 0.00490 0.00491 0.01986
Ni20 -0.00024 -0.00082 -0.00126
Ni21 0.06505 -0.03820 0.00140
Ni22 -0.13874 0.17224 -0.03758
Ni23 0.00033 -0.00011 0.00001
Ni24 0.00087 0.00086 -0.00008
In1 0.00052 -0.00019 -0.00025
In2 0.00002 0.00003 -0.00019
In3 0.00016 -0.00022 0.00083
In4 -0.00042 0.00021 0.00080
In5 -0.00010 0.00079 0.00217
In6 0.00051 0.00033 -0.00134
In7 0.00020 0.00095 -0.00171
In8 0.00011 -0.00010 0.00037
In9 0.00037 0.00018 -0.00004
In10 0.00018 -0.00078 -0.00049
In11 0.00063 0.00054 0.00031
In12 -0.00047 0.00007 0.00127
In13 -0.00047 0.00027 0.00194
In14 0.00068 -0.00064 -0.00088
In15 -0.00028 -0.00006 -0.00210
In16 0.00027 0.00044 0.00029

Ni22 moved by -0.00113 -0.00077 0.01494; energy -245367.731879
Si1 0.00041 -0.00041 -0.00012
Si2 -0.00238 -0.01254 0.00803
Si3 0.00016 -0.00038 0.00151
Si4 -0.00044 0.00039 -0.00104
Si5 -0.00072 0.00004 0.00002
Si6 0.00083 0.00144 0.00308
Si7 -0.00171 -0.01180 0.00723
Si8 -0.00025 0.00092 -0.00004
Si9 0.00033 -0.00025 0.00062
Si10 -0.00550 0.00427 0.01730
Si11 -0.00127 -0.00129 0.00383
Si12 0.00009 -0.00018 -0.00031
Si13 0.00058 -0.00029 0.00016
Si14 0.00665 0.00387 0.00599
Si15 -0.00851 0.00545 0.02163
Si16 -0.00009 0.00034 -0.00094
Si17 -0.00100 0.00052 0.00036
Si18 -0.00049 -0.00087 0.00365
Si19 0.00684 0.00359 0.00634
Si20 -0.00087 0.00006 0.00051
Si21 -0.00007 0.00019 0.00101
Si22 0.00081 -0.00137 0.00061
Si23 -0.00038 0.00175 0.00214
Si24 -0.00023 -0.00058 -0.00097
Ni1 0.00015 -0.00013 0.00029
Ni2 0.02170 -0.01645 0.05053
Ni3 -0.00019 0.00022 -0.00115
Ni4 0.00048 0.00040 0.00070
Ni5 -0.00067 -0.00209 0.00048
Ni6 -0.00122 0.00078 0.00134
Ni7 -0.00048 0.00015 0.00193
Ni8 0.00050 -0.00183 -0.00055
Ni9 -0.00400 0.00511 -0.01571
Ni10 -0.00140 -0.00221 -0.00425
Ni11 0.00023 -0.00026 0.00150
Ni12 -0.00089 -0.00123 0.00084
Ni13 -0.00015 -0.00009 0.00087
Ni14 0.00156 -0.00019 -0.00002
Ni15 0.00003 0.00061 -0.00148
Ni16 -0.00004 0.00070 0.00048
Ni17 0.00210 0.00160 0.00088
Ni18 -0.00013 -0.00046 0.00148
Ni19 0.02032 -0.01538 0.04883
Ni20 -0.00021 -0.00077 -0.00108
Ni21 -0.00501 0.00617 -0.01680
Ni22 -0.02713 0.02896 -0.15159
Ni23 0.00031 0.00005 0.00009
Ni24 0.00118 0.00110 0.00077
In1 0.00038 -0.00039 -0.00173
In2 0.00080 0.00038 -0.00020
In3 0.00013 -0.00033 0.00077
In4 -0.00042 0.00017 0.00035
In5 -0.00016 0.00085 0.00232
In6 0.00024 0.00002 -0.00073
In7 -0.00008 0.00098 -0.00102
In8 0.00010 -0.00006 0.00015
In9 -0.00081 0.00096 0.00091
In10 0.00013 -0.00133 -0.00020
In11 0.00070 0.00072 0.00038
In12 -0.00061 -0.00009 0.00103
In13 -0.00060 0.00027 0.00193
In14 0.00112 -0.00023 -0.00033
In15 -0.00101 0.00006 -0.00285
In16 0.00027 0.00040 0.00024

Ni22 moved by 0.00113 0.00077 -0.01494; energy -245367.731871
Si1 0.00032 -0.00039 0.00013
Si2 0.00241 0.01245 -0.00642
Si3 -0.00011 -0.00027 -0.00017
Si4 -0.00052 0.00058 -0.00045
Si5 -0.00013 -0.00043 -0.00055
Si6 -0.00059 -0.00058 -0.00290
Si7 0.00345 0.01083 -0.00642
Si8 -0.00028 0.00082 -0.00019
Si9 0.00018 -0.00009 0.00099
Si10 0.00867 -0.00514 -0.01878
Si11 0.00144 0.00064 -0.00206
Si12 -0.00003 -0.00039 -0.00020
Si13 0.00068 -0.00034 0.00006
Si14 -0.00729 -0.00322 -0.00631
Si15 0.00795 -0.00581 -0.01789
Si16 -0.00037 0.00052 -0.00032
Si17 -0.00090 0.00045 -0.00017
Si18 0.00140 0.00108 -0.00340
Si19 -0.00629 -0.00378 -0.00504
Si20 -0.00074 0.00005 0.00033
Si21 -0.00004 0.00007 0.00109
Si22 -0.00031 -0.00060 -0.00033
Si23 -0.00136 -0.00096 -0.00306
Si24 -0.00031 -0.00052 -0.00056
Ni1 0.00035 -0.00009 -0.00033
Ni2 -0.01948 0.01505 -0.04591
Ni3 -0.00050 0.00033 -0.00124
Ni4 0.00055 0.00022 0.00076
Ni5 0.00100 0.00194 -0.00198
Ni6 -0.00009 -0.00007 -0.00018
Ni7 -0.00173 0.00116 0.00017
Ni8 0.00062 -0.00191 -0.00120
Ni9 0.00371 -0.00467 0.01477
Ni10 0.00056 0.00105 0.00226
Ni11 0.00060 -0.00066 0.00055
Ni12 -0.00049 0.00189 -0.00225
Ni13 -0.00019 -0.00027 0.00043
Ni14 -0.00014 0.00050 0.00061
Ni15 -0.00012 0.00075 -0.00150
Ni16 0.00032 0.00053 0.00071
Ni17 -0.00150 -0.00121 -0.00236
Ni18 -0.00085 0.00013 0.00036
Ni19 -0.02309 0.01705 -0.05345
Ni20 -0.00019 -0.00071 -0.00140
Ni21 0.00512 -0.00586 0.01535
Ni22 0.02601 -0.03015 0.14980
Ni23 0.00035 -0.00023 0.00013
Ni24 -0.00161 -0.00026 -0.00350
In1 0.00078 -0.00087 0.00200
In2 -0.00062 -0.00001 -0.00049
In3 0.00030 -0.00035 0.00078
In4 -0.00044 0.00026 0.00146
In5 -0.00025 0.00066 0.00182
In6 0.00098 0.00080 -0.00175
In7 0.00007 0.00067 -0.00201
In8 0.00032 -0.00029 0.00030
In9 0.00113 -0.00073 -0.00122
In10 0.00031 0.00026 -0.00054
In11 0.00078 0.00044 0.00005
In12 -0.00041 0.00030 0.00141
In13 -0.00028 0.00038 0.00185
In14 0.00021 -0.00076 -0.00128
In15 0.00042 -0.00079 -0.00081
In16 0.00026 0.00053 0.00044

Ni23 moved by 0.01500 -0.00001 0.00006; energy -245367.731940
Si1 0.00029 -0.00014 0.00055
Si2 0.00007 0.00020 0.00083
Si3 -0.00001 -0.00034 0.00068
Si4 -0.00058 0.00086 -0.00068
Si5 -0.00037 -0.00027 0.00021
Si6 0.00007 0.00054 0.00025
Si7 0.00078 -0.00070 0.00038
Si8 -0.00050 0.00056 0.00176
Si9 0.03709 0.01204 -0.01653
Si10 0.00110 -0.00012 0.00007
Si11 0.00016 -0.00009 0.00079
Si12 0.03977 -0.02975 -0.00096
Si13 0.00122 -0.00053 -0.00019
Si14 -0.00040 0.00029 -0.00010
Si15 0.00030 -0.00058 0.00095
Si16 -0.00018 0.00014 -0.00074
Si17 -0.00087 0.00062 -0.00023
Si18 0.00040 0.00009 0.00017
Si19 0.00042 -0.00011 0.00051
Si20 0.00012 0.00193 0.00213
Si21 0.00441 0.00899 0.00216
Si22 0.00026 -0.00088 -0.00001
Si23 -0.00085 0.00031 -0.00059
Si24 0.00962 -0.00565 -0.00615
Ni1 0.00012 0.00002 0.00014
Ni2 0.00044 -0.00015 0.00097
Ni3 0.00042 0.00168 -0.00202
Ni4 0.00057 -0.00013 -0.00033
Ni5 0.00017 -0.00008 -0.00086
Ni6 -0.00065 -0.00018 0.00034
Ni7 -0.00100 0.00070 0.00124
Ni8 -0.00964 -0.00453 -0.00042
Ni9 0.00009 0.00003 -0.00047
Ni10 -0.00039 -0.00059 -0.00099
Ni11 0.00030 -0.00043 0.00127
Ni12 -0.00044 0.00025 -0.00076
Ni13 -0.00035 0.00003 0.00035
Ni14 0.00074 0.00017 0.00022
Ni15 0.00074 0.00150 -0.00088
Ni16 0.00163 -0.00054 0.00221
Ni17 0.00035 0.00011 -0.00077
Ni18 -0.00055 -0.00002 0.00092
Ni19 -0.00068 0.00028 -0.00100
Ni20 0.04926 0.01217 0.01333
Ni21 -0.00024 0.00033 -0.00068
Ni22 -0.00061 -0.00055 -0.00093
Ni23 -0.14277 -0.00585 0.00932
Ni24 -0.00034 0.00053 -0.00100
In1 0.00064 -0.00068 0.00000
In2 0.00016 0.00025 -0.00052
In3 0.00006 -0.00022 0.00062
In4 -0.00071 -0.00016 0.00061
In5 0.00045 0.00423 0.00248
In6 0.00060 0.00038 -0.00122
In7 0.00007 0.00074 -0.00157
In8 0.00251 -0.00080 0.00072
In9 0.00014 0.00021 -0.00021
In10 0.00015 -0.00069 -0.00036
In11 0.00102 0.00058 0.00046
In12 -0.00029 0.00047 0.00139
In13 0.00587 0.00436 -0.00791
In14 0.00082 -0.00030 -0.00080
In15 -0.00035 -0.00036 -0.00192
In16 -0.00060 -0.00012 0.00378

Ni23 moved by -0.01500 0.00001 -0.00006; energy -245367.731918
Si1 0.00046 -0.00066 -0.00050
Si2 0.00001 0.00017 0.00071
Si3 0.00008 -0.00032 0.00064
Si4 -0.00039 0.00011 -0.00080
Si5 -0.00048 -0.00012 -0.00072
Si6 0.00017 0.00034 0.00004
Si7 0.00088 -0.00076 0.00050
Si8 -0.00003 0.00115 -0.00201
Si9 -0.03404 -0.01100 0.01677
Si10 0.00107 0.00005 0.00016
Si11 0.00005 -0.00057 0.00094
Si12 -0.03763 0.02720 0.00043
Si13 0.00003 -0.00012 0.00040
Si14 -0.00035 0.00032 -0.00021
Si15 0.00024 -0.00063 0.00100
Si16 -0.00027 0.00072 -0.00052
Si17 -0.00103 0.00035 0.00041
Si18 0.00048 0.00012 0.00019
Si19 0.00028 0.00002 0.00077
Si20 -0.00191 -0.00166 -0.00154
Si21 -0.00447 -0.00889 -0.00007
Si22 0.00023 -0.00112 0.00031
Si23 -0.00089 0.00043 -0.00036
Si24 -0.01112 0.00540 0.00454
Ni1 0.00036 -0.00024 -0.00019
Ni2 0.00044 -0.00026 0.00109
Ni3 -0.00112 -0.00117 -0.00033
Ni4 0.00047 0.00075 0.00180
Ni5 0.00015 -0.00006 -0.00072
Ni6 -0.00065 0.00088 0.00082
Ni7 -0.00114 0.00054 0.00088
Ni8 0.01081 0.00031 -0.00121
Ni9 0.00018 -0.00003 -0.00058
Ni10 -0.00046 -0.00057 -0.00102
Ni11 0.00047 -0.00044 0.00076
Ni12 -0.00094 0.00040 -0.00058
Ni13 0.00001 -0.00038 0.00092
Ni14 0.00062 0.00021 0.00035
Ni15 -0.00082 -0.00007 -0.00206
Ni16 -0.00134 0.00180 -0.00104
Ni17 0.00025 0.00028 -0.00082
Ni18 -0.00043 -0.00030 0.00089
Ni19 -0.00066 0.00035 -0.00095
Ni20 -0.05188 -0.01465 -0.01704
Ni21 -0.00024 0.00044 -0.00064
Ni22 -0.00064 -0.00056 -0.00090
Ni23 0.14247 0.00728 -0.00700
Ni24 -0.00009 0.00030 -0.00164
In1 0.00051 -0.00058 0.00025
In2 0.00004 0.00012 -0.00022
In3 0.00036 -0.00046 0.00093
In4 -0.00013 0.00060 0.00121
In5 -0.00087 -0.00274 0.00163
In6 0.00061 0.00044 -0.00124
In7 -0.00008 0.00091 -0.00146
In8 -0.00208 0.00047 -0.00022
In9 0.00017 0.00004 -0.00011
In10 0.00030 -0.00039 -0.00042
In11 0.00045 0.00058 -0.00005
In12 -0.00074 -0.00027 0.00105
In13 -0.00716 -0.00404 0.01224
In14 0.00051 -0.00068 -0.00078
In15 -0.00024 -0.00036 -0.00172
In16 0.00114 0.00103 -0.00297

Ni23 moved by -0.00337 0.01462 -0.00001; energy -245367.731920
Si1 0.00064 -0.00042 -0.00056
Si2 0.00002 0.00021 0.00071
Si3 0.00006 -0.00029 0.00062
Si4 -0.00070 0.00046 -0.00067
Si5 -0.00047 -0.00019 -0.00069
Si6 0.00010 0.00038 0.00011
Si7 0.00088 -0.00079 0.00036
Si8 -0.00048 0.00059 -0.00176
Si9 0.00827 0.00616 0.00006
Si10 0.00108 0.00001 0.00016
Si11 0.00015 -0.00044 0.00084
Si12 -0.03492 0.02995 0.00035
Si13 0.00024 0.00024 0.00049
Si14 -0.00033 0.00028 -0.00022
Si15 0.00021 -0.00064 0.00097
Si16 0.00011 0.00040 -0.00061
Si17 -0.00086 0.00062 0.00045
Si18 0.00049 0.00012 0.00016
Si19 0.00033 -0.00003 0.00062
Si20 0.00083 0.00165 -0.00114
Si21 0.00233 0.03506 0.01704
Si22 0.00020 -0.00101 0.00022
Si23 -0.00098 0.00038 -0.00034
Si24 -0.00862 0.00859 0.00464
Ni1 0.00048 -0.00022 0.00017
Ni2 0.00051 -0.00023 0.00115
Ni3 0.00037 0.00109 -0.00175
Ni4 -0.00083 0.00148 -0.00093
Ni5 0.00014 -0.00007 -0.00079
Ni6 -0.00114 0.00022 0.00082
Ni7 -0.00114 0.00054 0.00116
Ni8 0.00203 0.05124 -0.01622
Ni9 0.00015 0.00000 -0.00056
Ni10 -0.00041 -0.00059 -0.00099
Ni11 0.00046 -0.00027 0.00111
Ni12 -0.00090 0.00037 -0.00052
Ni13 0.00001 -0.00027 0.00055
Ni14 0.00064 0.00024 0.00036
Ni15 0.00087 0.00197 -0.00071
Ni16 -0.00020 0.00055 0.00147
Ni17 0.00023 0.00025 -0.00075
Ni18 -0.00034 -0.00018 0.00084
Ni19 -0.00063 0.00037 -0.00103
Ni20 0.00059 -0.01126 -0.00120
Ni21 -0.00022 0.00041 -0.00066
Ni22 -0.00063 -0.00053 -0.00077
Ni23 0.02511 -0.13598 -0.00489
Ni24 -0.00007 0.00047 -0.00138
In1 0.00055 -0.00058 0.00023
In2 -0.00005 0.00005 -0.00031
In3 0.00021 -0.00038 0.00088
In4 -0.00014 -0.00056 0.00068
In5 0.00110 0.00587 0.00925
In6 0.00066 0.00071 -0.00119
In7 0.00000 0.00089 -0.00142
In8 -0.00096 0.00178 -0.00033
In9 0.00026 0.00013 -0.00006
In10 0.00026 -0.00047 -0.00029
In11 0.00082 0.00054 0.00031
In12 -0.00075 -0.00004 0.00130
In13 0.00440 0.00214 -0.00006
In14 0.00066 -0.00044 -0.00081
In15 -0.00032 -0.00033 -0.00195
In16 -0.00032 -0.00020 -0.00254

Ni23 moved by 0.00337 -0.01462 0.00001; energy -245367.731997
Si1 0.00010 -0.00040 0.00060
Si2 0.00006 0.00015 0.00083
Si3 0.00001 -0.00037 0.00069
Si4 -0.00025 0.00050 -0.00081
Si5 -0.00038 -0.00020 0.00018
Si6 0.00013 0.00050 0.00019
Si7 0.00078 -0.00067 0.00053
Si8 -0.00002 0.00115 0.00152
Si9 -0.00759 -0.00652 0.00154
Si10 0.00109 -0.00009 0.00006
Si11 0.00006 -0.00021 0.00090
Si12 0.03738 -0.03206 -0.00087
Si13 0.00104 -0.00085 -0.00028
Si14 -0.00042 0.00033 -0.00009
Si15 0.00033 -0.00057 0.00098
Si16 -0.00056 0.00047 -0.00064
Si17 -0.00104 0.00035 -0.00027
Si18 0.00039 0.00009 0.00020
Si19 0.00037 -0.00007 0.00066
Si20 -0.00263 -0.00142 0.00175
Si21 -0.00318 -0.03756 -0.01631
Si22 0.00029 -0.00098 0.00008
Si23 -0.00076 0.00036 -0.00062
Si24 0.00703 -0.00896 -0.00627
Ni1 0.00001 -0.00001 -0.00023
Ni2 0.00037 -0.00018 0.00090
Ni3 -0.00114 -0.00055 -0.00060
Ni4 0.00184 -0.00089 0.00236
Ni5 0.00019 -0.00007 -0.00079
Ni6 -0.00016 0.00047 0.00034
Ni7 -0.00100 0.00071 0.00097
Ni8 -0.00045 -0.05259 0.01329
Ni9 0.00012 -0.00001 -0.00050
Ni10 -0.00044 -0.00056 -0.00103
Ni11 0.00032 -0.00061 0.00093
Ni12 -0.00048 0.00028 -0.00082
Ni13 -0.00035 -0.00008 0.00074
Ni14 0.00071 0.00015 0.00021
Ni15 -0.00091 -0.00060 -0.00224
Ni16 0.00047 0.00068 -0.00026
Ni17 0.00037 0.00013 -0.00084
Ni18 -0.00064 -0.00013 0.00097
Ni19 -0.00071 0.00026 -0.00091
Ni20 -0.00051 0.00987 -0.00118
Ni21 -0.00026 0.00036 -0.00066
Ni22 -0.00063 -0.00057 -0.00106
Ni23 -0.02616 0.13645 0.00731
Ni24 -0.00036 0.00037 -0.00125
In1 0.00060 -0.00069 0.00002
In2 0.00024 0.00032 -0.00042
In3 0.00021 -0.00030 0.00067
In4 -0.00069 0.00100 0.00112
In5 -0.00135 -0.00396 -0.00467
In6 0.00056 0.00012 -0.00127
In7 -0.00001 0.00076 -0.00160
In8 0.00137 -0.00212 0.00082
In9 0.00005 0.00013 -0.00026
In10 0.00020 -0.00061 -0.00050
In11 0.00065 0.00061 0.00011
In12 -0.00025 0.00023 0.00114
In13 -0.00526 -0.00146 0.00380
In14 0.00067 -0.00055 -0.00077
In15 -0.00028 -0.00039 -0.00169
In16 0.00084 0.00107 0.00332

Ni23 moved by -0.00113 -0.00077 0.01494; energy -245367.732496
Si1 0.00086 -0.00081 -0.00033
Si2 0.00001 0.00020 0.00088
Si3 0.00002 -0.00028 0.00073
Si4 -0.00049 0.00041 -0.00101
Si5 -0.00017 -0.00038 -0.00100
Si6 -0.00001 0.00042 0.00001
Si7 0.00078 -0.00077 0.00042
Si8 -0.00114 0.00169 -0.00094
Si9 -0.02032 -0.00602 0.01654
Si10 0.00117 -0.00016 0.00006
Si11 0.00031 -0.00014 0.00090
Si12 0.00091 -0.00188 0.00356
Si13 0.00063 -0.00038 0.00124
Si14 -0.00045 0.00025 -0.00003
Si15 0.00034 -0.00063 0.00096
Si16 -0.00018 0.00046 -0.00090
Si17 -0.00109 0.00066 -0.00032
Si18 0.00045 0.00025 -0.00005
Si19 0.00045 -0.00005 0.00062
Si20 -0.00415 0.00234 0.00580
Si21 -0.00003 0.01527 0.01436
Si22 0.00016 -0.00089 -0.00004
Si23 -0.00078 0.00045 -0.00040
Si24 -0.00039 -0.00115 0.00011
Ni1 -0.00040 -0.00009 0.00065
Ni2 0.00044 -0.00019 0.00108
Ni3 -0.00198 -0.00341 0.00304
Ni4 0.00173 0.00228 0.00219
Ni5 0.00021 -0.00002 -0.00067
Ni6 -0.00073 0.00046 0.00094
Ni7 -0.00104 0.00078 0.00103
Ni8 0.00114 -0.01857 -0.00119
Ni9 0.00012 -0.00008 -0.00057
Ni10 -0.00043 -0.00052 -0.00102
Ni11 0.00053 -0.00055 0.00035
Ni12 -0.00061 0.00048 -0.00078
Ni13 -0.00035 0.00047 0.00130
Ni14 0.00059 0.00029 0.00040
Ni15 0.00297 0.00271 0.00244
Ni16 -0.00187 -0.00076 0.00160
Ni17 0.00026 0.00016 -0.00062
Ni18 -0.00043 -0.00026 0.00204
Ni19 -0.00063 0.00047 -0.00110
Ni20 0.00988 0.00263 -0.00390
Ni21 -0.00014 0.00028 -0.00077
Ni22 -0.00061 -0.00045 -0.00094
Ni23 0.01971 0.00319 -0.06441
Ni24 -0.00003 0.00031 -0.00062
In1 0.00054 -0.00064 0.00015
In2 -0.00007 0.00028 -0.00051
In3 0.00059 -0.00020 -0.00012
In4 -0.00078 -0.00018 -0.00110
In5 0.00155 0.00665 0.00672
In6 0.00024 0.00040 -0.00134
In7 0.00024 0.00107 -0.00151
In8 -0.00172 0.00154 0.00305
In9 0.00017 0.00007 -0.00016
In10 0.00012 -0.00041 -0.00051
In11 0.00081 0.00085 -0.00006
In12 -0.00101 -0.00008 0.00053
In13 -0.01080 -0.00524 0.01123
In14 0.00034 -0.00012 -0.00091
In15 -0.00026 -0.00069 -0.00198
In16 0.00480 -0.00176 0.00490

Ni23 moved by 0.00113 0.00077 -0.01494; energy -245367.732509
Si1 -0.00010 -0.00002 0.00039
Si2 0.00007 0.00017 0.00067
Si3 0.00005 -0.00038 0.00059
Si4 -0.00048 0.00054 -0.00046
Si5 -0.00069 0.00000 0.00050
Si6 0.00024 0.00046 0.00028
Si7 0.00089 -0.00070 0.00047
Si8 0.00062 0.00004 0.00068
Si9 0.02195 0.00614 -0.01512
Si10 0.00101 0.00008 0.00016
Si11 -0.00010 -0.00050 0.00084
Si12 -0.00113 0.00151 -0.00421
Si13 0.00067 -0.00029 -0.00112
Si14 -0.00031 0.00036 -0.00027
Si15 0.00020 -0.00058 0.00099
Si16 -0.00026 0.00042 -0.00035
Si17 -0.00080 0.00031 0.00052
Si18 0.00043 -0.00004 0.00041
Si19 0.00025 -0.00005 0.00065
Si20 0.00190 -0.00173 -0.00616
Si21 -0.00018 -0.01561 -0.01224
Si22 0.00033 -0.00110 0.00033
Si23 -0.00097 0.00030 -0.00055
Si24 -0.00011 0.00000 -0.00177
Ni1 0.00088 -0.00013 -0.00072
Ni2 0.00044 -0.00022 0.00097
Ni3 0.00126 0.00396 -0.00543
Ni4 -0.00071 -0.00175 -0.00076
Ni5 0.00011 -0.00012 -0.00091
Ni6 -0.00057 0.00023 0.00023
Ni7 -0.00110 0.00047 0.00109
Ni8 -0.00004 0.01494 -0.00045
Ni9 0.00014 0.00007 -0.00050
Ni10 -0.00042 -0.00064 -0.00099
Ni11 0.00023 -0.00033 0.00170
Ni12 -0.00076 0.00016 -0.00055
Ni13 0.00000 -0.00082 -0.00005
Ni14 0.00076 0.00009 0.00016
Ni15 -0.00304 -0.00134 -0.00542
Ni16 0.00224 0.00202 -0.00043
Ni17 0.00035 0.00022 -0.00097
Ni18 -0.00055 -0.00005 -0.00027
Ni19 -0.00071 0.00016 -0.00086
Ni20 -0.01011 -0.00406 0.00155
Ni21 -0.00034 0.00049 -0.00054
Ni22 -0.00064 -0.00065 -0.00090
Ni23 -0.01923 -0.00370 0.06502
Ni24 -0.00040 0.00053 -0.00201
In1 0.00060 -0.00062 0.00009
In2 0.00026 0.00009 -0.00022
In3 -0.00016 -0.00050 0.00167
In4 -0.00006 0.00065 0.00288
In5 -0.00190 -0.00489 -0.00240
In6 0.00096 0.00041 -0.00114
In7 -0.00023 0.00057 -0.00152
In8 0.00214 -0.00189 -0.00253
In9 0.00014 0.00018 -0.00016
In10 0.00035 -0.00068 -0.00027
In11 0.00067 0.00032 0.00050
In12 -0.00006 0.00028 0.00191
In13 0.00942 0.00563 -0.00704
In14 0.00098 -0.00086 -0.00068
In15 -0.00034 -0.00004 -0.00167
In16 -0.00404 0.00248 -0.00360

Ni24 moved by 0.01500 -0.00001 0.00006; energy -245367.731975
Si1 0.00038 -0.00039 -0.00002
Si2 0.00001 0.00026 0.00119
Si3 -0.00008 -0.00022 0.00064
Si4 -0.00049 0.00046 -0.00071
Si5 -0.00042 -0.00011 -0.00023
Si6 0.00014 0.00037 0.00040
Si7 0.00078 -0.00105 0.00049
Si8 -0.00034 0.00091 0.00002
Si9 0.00026 -0.00025 0.00081
Si10 0.03887 0.01456 -0.01738
Si11 0.03438 -0.02299 0.00205
Si12 0.00004 -0.00020 -0.00014
Si13 0.00063 -0.00029 0.00014
Si14 0.00040 0.00038 -0.00023
Si15 0.00035 -0.00079 0.00076
Si16 -0.00025 0.00045 -0.00063
Si17 -0.00099 0.00040 0.00014
Si18 0.00054 0.00021 -0.00020
Si19 0.00047 0.00184 0.00223
Si20 -0.00074 0.00007 0.00046
Si21 -0.00002 0.00017 0.00107
Si22 0.00587 0.00825 0.00366
Si23 0.01327 -0.01451 -0.00513
Si24 -0.00021 -0.00054 -0.00084
Ni1 0.00023 -0.00007 -0.00013
Ni2 0.00059 -0.00019 0.00121
Ni3 -0.00036 0.00027 -0.00121
Ni4 0.00054 0.00031 0.00070
Ni5 0.00017 -0.00065 -0.00099
Ni6 -0.00066 0.00035 0.00054
Ni7 -0.00875 -0.00310 0.00278
Ni8 0.00057 -0.00191 -0.00091
Ni9 0.00001 0.00137 -0.00151
Ni10 -0.00051 -0.00108 -0.00204
Ni11 -0.00361 -0.00416 0.00186
Ni12 -0.00318 0.00774 -0.00234
Ni13 -0.00013 -0.00022 0.00059
Ni14 0.00076 0.00044 0.00027
Ni15 -0.00003 0.00068 -0.00147
Ni16 0.00012 0.00067 0.00049
Ni17 0.00026 0.00050 -0.00084
Ni18 -0.00045 -0.00020 0.00093
Ni19 0.05389 0.01312 0.01507
Ni20 -0.00019 -0.00067 -0.00129
Ni21 0.00018 0.00025 0.00082
Ni22 0.00111 -0.00128 0.00062
Ni23 0.00021 0.00002 0.00029
Ni24 -0.14097 -0.00560 0.00078
In1 0.00056 -0.00058 0.00003
In2 0.00019 0.00014 -0.00039
In3 -0.00001 -0.00063 0.00061
In4 -0.00071 0.00021 0.00071
In5 -0.00008 0.00082 0.00211
In6 0.00141 -0.00045 -0.00164
In7 0.00128 0.00411 0.00109
In8 0.00016 0.00007 0.00017
In9 0.00007 0.00007 -0.00017
In10 0.00024 -0.00048 -0.00040
In11 0.00120 0.00071 0.00051
In12 -0.00025 0.00018 0.00142
In13 -0.00039 0.00009 0.00189
In14 -0.00048 -0.00041 -0.00077
In15 0.00380 0.00205 -0.00826
In16 0.00034 0.00051 0.00031

Ni24 moved by -0.01500 0.00001 -0.00006; energy -245367.731904
Si1 0.00035 -0.00041 0.00002
Si2 0.00005 0.00010 0.00031
Si3 0.00016 -0.00043 0.00067
Si4 -0.00047 0.00051 -0.00077
Si5 -0.00044 -0.00027 -0.00028
Si6 0.00009 0.00052 -0.00012
Si7 0.00089 -0.00037 0.00043
Si8 -0.00019 0.00083 -0.00025
Si9 0.00025 -0.00008 0.00080
Si10 -0.03928 -0.01610 0.01910
Si11 -0.03630 0.02433 -0.00060
Si12 0.00002 -0.00038 -0.00037
Si13 0.00063 -0.00033 0.00008
Si14 -0.00114 0.00024 -0.00005
Si15 0.00017 -0.00041 0.00119
Si16 -0.00021 0.00041 -0.00063
Si17 -0.00091 0.00056 0.00004
Si18 0.00034 0.00000 0.00056
Si19 0.00037 -0.00207 -0.00072
Si20 -0.00087 0.00004 0.00037
Si21 -0.00009 0.00010 0.00103
Si22 -0.00549 -0.00998 -0.00330
Si23 -0.01368 0.01401 0.00410
Si24 -0.00032 -0.00056 -0.00071
Ni1 0.00026 -0.00015 0.00007
Ni2 0.00029 -0.00022 0.00084
Ni3 -0.00033 0.00028 -0.00116
Ni4 0.00049 0.00030 0.00076
Ni5 0.00016 0.00051 -0.00057
Ni6 -0.00064 0.00034 0.00063
Ni7 0.00653 0.00472 -0.00076
Ni8 0.00054 -0.00183 -0.00083
Ni9 0.00024 -0.00131 0.00044
Ni10 -0.00033 -0.00009 0.00002
Ni11 0.00437 0.00315 0.00032
Ni12 0.00183 -0.00720 0.00097
Ni13 -0.00021 -0.00014 0.00069
Ni14 0.00060 -0.00006 0.00031
Ni15 -0.00006 0.00068 -0.00150
Ni16 0.00015 0.00057 0.00071
Ni17 0.00035 -0.00012 -0.00073
Ni18 -0.00053 -0.00012 0.00088
Ni19 -0.05283 -0.01161 -0.01574
Ni20 -0.00020 -0.00081 -0.00119
Ni21 -0.00064 0.00045 -0.00218
Ni22 -0.00237 0.00015 -0.00238
Ni23 0.00046 -0.00021 -0.00008
Ni24 0.14132 0.00587 -0.00582
In1 0.00059 -0.00069 0.00022
In2 0.00000 0.00022 -0.00034
In3 0.00043 -0.00006 0.00094
In4 -0.00013 0.00023 0.00110
In5 -0.00034 0.00070 0.00203
In6 -0.00022 0.00126 -0.00085
In7 -0.00125 -0.00250 -0.00410
In8 0.00026 -0.00042 0.00030
In9 0.00024 0.00019 -0.00014
In10 0.00022 -0.00060 -0.00039
In11 0.00027 0.00045 -0.00009
In12 -0.00077 0.00001 0.00101
In13 -0.00050 0.00056 0.00190
In14 0.00179 -0.00056 -0.00084
In15 -0.00414 -0.00263 0.00427
In16 0.00019 0.00041 0.00038

Ni24 moved by -0.00337 0.01462 -0.00001; energy -245367.731820
Si1 0.00036 -0.00036 -0.00001
Si2 0.00012 0.00003 0.00028
Si3 0.00001 -0.00050 0.00103
Si4 -0.00054 0.00056 -0.00078
Si5 -0.00047 -0.00025 -0.00029
Si6 0.00009 0.00061 -0.00007
Si7 -0.00006 -0.00093 0.00171
Si8 -0.00024 0.00084 -0.00011
Si9 0.00022 -0.00019 0.00081
Si10 0.00849 0.00539 -0.00100
Si11 -0.03456 0.02326 -0.00143
Si12 0.00010 -0.00027 -0.00048
Si13 0.00063 -0.00037 0.00005
Si14 -0.00040 0.00134 -0.00031
Si15 0.00047 -0.00064 0.00114
Si16 -0.00023 0.00039 -0.00064
Si17 -0.00086 0.00052 0.00009
Si18 0.00051 0.00016 0.00050
Si19 0.00236 0.00036 -0.00050
Si20 -0.00083 0.00007 0.00048
Si21 -0.00004 0.00021 0.00113
Si22 0.00551 0.03606 0.02356
Si23 -0.01420 0.01477 0.00508
Si24 -0.00022 -0.00068 -0.00082
Ni1 0.00031 -0.00012 0.00007
Ni2 0.00051 -0.00012 0.00090
Ni3 -0.00031 0.00032 -0.00124
Ni4 0.00053 0.00025 0.00074
Ni5 -0.00049 -0.00014 -0.00068
Ni6 -0.00064 0.00033 0.00063
Ni7 -0.00033 0.05109 -0.01340
Ni8 0.00054 -0.00191 -0.00079
Ni9 0.00027 0.00029 -0.00125
Ni10 -0.00175 0.00153 -0.00269
Ni11 0.00245 0.02951 -0.01322
Ni12 0.00586 -0.00071 -0.00003
Ni13 -0.00022 -0.00011 0.00063
Ni14 0.00085 0.00008 0.00057
Ni15 -0.00007 0.00070 -0.00153
Ni16 0.00018 0.00061 0.00075
Ni17 0.00052 0.00014 -0.00086
Ni18 -0.00056 -0.00012 0.00095
Ni19 -0.00499 -0.00817 -0.00294
Ni20 -0.00027 -0.00075 -0.00124
Ni21 0.00072 0.00115 0.00040
Ni22 -0.00105 -0.00085 -0.00061
Ni23 0.00048 -0.00004 -0.00003
Ni24 0.02627 -0.15864 -0.00271
In1 0.00054 -0.00067 0.00012
In2 0.00004 0.00020 -0.00036
In3 0.00082 -0.00075 0.00028
In4 -0.00031 0.00022 0.00080
In5 -0.00024 0.00073 0.00242
In6 -0.00121 0.00097 -0.00142
In7 0.00314 0.00566 0.00412
In8 0.00028 0.00000 0.00036
In9 0.00022 0.00014 -0.00018
In10 0.00028 -0.00055 -0.00033
In11 0.00056 0.00069 0.00019
In12 -0.00075 -0.00035 0.00124
In13 -0.00053 0.00047 0.00186
In14 0.00101 -0.00203 -0.00057
In15 0.00094 -0.00006 -0.00067
In16 0.00018 0.00061 0.00031

Ni24 moved by 0.00337 -0.01462 0.00001; energy -245367.731769
Si1 0.00036 -0.00044 0.00002
Si2 -0.00005 0.00036 0.00123
Si3 0.00004 -0.00013 0.00028
Si4 -0.00042 0.00041 -0.00070
Si5 -0.00038 -0.00014 -0.00022
Si6 0.00013 0.00028 0.00035
Si7 0.00167 -0.00057 -0.00079
Si8 -0.00029 0.00090 -0.00012
Si9 0.00028 -0.00015 0.00080
Si10 -0.00659 -0.00543 0.00137
Si11 0.03239 -0.02259 0.00294
Si12 -0.00004 -0.00031 -0.00004
Si13 0.00062 -0.00026 0.00016
Si14 -0.00037 -0.00075 0.00001
Si15 0.00008 -0.00058 0.00081
Si16 -0.00023 0.00047 -0.00062
Si17 -0.00104 0.00045 0.00010
Si18 0.00038 0.00005 -0.00014
Si19 -0.00148 -0.00057 0.00202
Si20 -0.00078 0.00003 0.00035
Si21 -0.00007 0.00005 0.00097
Si22 -0.00425 -0.03557 -0.02164
Si23 0.01408 -0.01508 -0.00613
Si24 -0.00031 -0.00043 -0.00073
Ni1 0.00018 -0.00011 -0.00012
Ni2 0.00038 -0.00029 0.00118
Ni3 -0.00038 0.00023 -0.00113
Ni4 0.00050 0.00036 0.00072
Ni5 0.00082 0.00001 -0.00089
Ni6 -0.00066 0.00036 0.00054
Ni7 -0.00209 -0.05245 0.01662
Ni8 0.00058 -0.00184 -0.00095
Ni9 0.00008 -0.00033 0.00015
Ni10 0.00095 -0.00270 0.00073
Ni11 -0.00158 -0.02891 0.01446
Ni12 -0.00716 0.00142 -0.00134
Ni13 -0.00011 -0.00024 0.00064
Ni14 0.00051 0.00029 -0.00002
Ni15 -0.00002 0.00066 -0.00144
Ni16 0.00010 0.00063 0.00045
Ni17 0.00008 0.00025 -0.00072
Ni18 -0.00042 -0.00019 0.00087
Ni19 0.00327 0.00881 0.00087
Ni20 -0.00013 -0.00073 -0.00124
Ni21 -0.00128 -0.00035 -0.00174
Ni22 -0.00020 -0.00025 -0.00121
Ni23 0.00019 -0.00015 0.00024
Ni24 -0.02590 0.15828 -0.00129
In1 0.00061 -0.00060 0.00013
In2 0.00015 0.00017 -0.00037
In3 -0.00039 0.00007 0.00130
In4 -0.00054 0.00022 0.00103
In5 -0.00018 0.00079 0.00172
In6 0.00241 -0.00017 -0.00105
In7 -0.00331 -0.00440 -0.00764
In8 0.00014 -0.00035 0.00011
In9 0.00009 0.00012 -0.00013
In10 0.00017 -0.00053 -0.00046
In11 0.00092 0.00047 0.00022
In12 -0.00027 0.00054 0.00118
In13 -0.00035 0.00019 0.00194
In14 0.00031 0.00107 -0.00108
In15 -0.00154 -0.00068 -0.00293
In16 0.00035 0.00032 0.00037

Ni24 moved by -0.00113 -0.00077 0.01494; energy -245367.732548
Si1 0.00030 -0.00034 -0.00002
Si2 0.00060 -0.00006 0.00022
Si3 -0.00021 -0.00016 0.00013
Si4 -0.00045 0.00048 -0.00069
Si5 -0.00055 -0.00017 -0.00040
Si6 0.00026 0.00019 -0.00047
Si7 0.00045 -0.00009 -0.00056
Si8 -0.00025 0.00079 -0.00012
Si9 0.00016 -0.00025 0.00084
Si10 -0.02220 -0.00672 0.01486
Si11 0.00579 -0.00182 0.00443
Si12 0.00003 -0.00033 0.00001
Si13 0.00060 -0.00031 0.00013
Si14 -0.00080 0.00020 0.00082
Si15 0.00039 -0.00061 0.00055
Si16 -0.00021 0.00039 -0.00065
Si17 -0.00096 0.00064 -0.00017
Si18 0.00034 0.00026 -0.00028
Si19 -0.00245 0.00128 0.00479
Si20 -0.00065 -0.00004 0.00056
Si21 -0.00002 0.00029 0.00107
Si22 -0.00096 0.01758 0.01297
Si23 0.00056 0.00231 -0.00117
Si24 -0.00002 -0.00042 -0.00056
Ni1 0.00028 -0.00016 0.00012
Ni2 -0.00021 -0.00015 0.00194
Ni3 -0.00037 0.00028 -0.00123
Ni4 0.00053 0.00033 0.00072
Ni5 0.00020 0.00005 -0.00041
Ni6 -0.00065 0.00036 0.00066
Ni7 -0.00038 -0.01840 0.00274
Ni8 0.00050 -0.00185 -0.00119
Ni9 -0.00100 -0.00361 0.00398
Ni10 0.00100 0.00225 0.00183
Ni11 -0.00170 -0.01239 0.00468
Ni12 -0.00146 0.00101 -0.00147
Ni13 -0.00020 -0.00017 0.00089
Ni14 0.00048 0.00078 0.00053
Ni15 0.00005 0.00063 -0.00161
Ni16 0.00006 0.00070 0.00070
Ni17 0.00027 0.00008 0.00040
Ni18 -0.00053 -0.00020 0.00106
Ni19 0.01110 0.00262 -0.00217
Ni20 -0.00026 -0.00062 -0.00131
Ni21 0.00264 0.00233 0.00362
Ni22 -0.00284 -0.00222 0.00085
Ni23 0.00066 -0.00010 0.00081
Ni24 0.01445 0.00940 -0.06476
In1 0.00044 -0.00062 0.00010
In2 0.00006 0.00022 -0.00038
In3 -0.00002 -0.00226 -0.00081
In4 -0.00051 0.00047 0.00097
In5 0.00029 0.00080 0.00178
In6 -0.00120 0.00123 0.00097
In7 0.00230 0.00737 0.00540
In8 -0.00008 -0.00031 0.00039
In9 0.00007 0.00023 -0.00012
In10 0.00020 -0.00056 -0.00037
In11 0.00060 0.00057 -0.00019
In12 -0.00057 0.00030 0.00057
In13 -0.00072 0.00040 0.00146
In14 0.00274 0.00008 -0.00246
In15 -0.00605 -0.00301 0.00423
In16 0.00014 0.00107 0.00081

Ni24 moved by 0.00113 0.00077 -0.01494; energy -245367.732484
Si1 0.00043 -0.00046 0.00002
Si2 -0.00054 0.00046 0.00128
Si3 0.00029 -0.00047 0.00117
Si4 -0.00051 0.00049 -0.00079
Si5 -0.00031 -0.00022 -0.00011
Si6 -0.00002 0.00069 0.00076
Si7 0.00119 -0.00136 0.00146
Si8 -0.00027 0.00094 -0.00012
Si9 0.00035 -0.00007 0.00077
Si10 0.02321 0.00612 -0.01446
Si11 -0.00537 0.00106 -0.00254
Si12 0.00004 -0.00027 -0.00054
Si13 0.00066 -0.00032 0.00008
Si14 0.00000 0.00044 -0.00102
Si15 0.00013 -0.00061 0.00140
Si16 -0.00025 0.00047 -0.00061
Si17 -0.00094 0.00033 0.00035
Si18 0.00054 -0.00004 0.00062
Si19 0.00373 -0.00186 -0.00251
Si20 -0.00096 0.00016 0.00026
Si21 -0.00009 -0.00003 0.00103
Si22 0.00162 -0.01872 -0.01260
Si23 -0.00244 -0.00145 0.00034
Si24 -0.00050 -0.00068 -0.00100
Ni1 0.00021 -0.00007 -0.00018
Ni2 0.00110 -0.00028 0.00014
Ni3 -0.00032 0.00027 -0.00114
Ni4 0.00051 0.00029 0.00076
Ni5 0.00013 -0.00019 -0.00117
Ni6 -0.00065 0.00033 0.00052
Ni7 -0.00173 0.01943 -0.00074
Ni8 0.00062 -0.00189 -0.00053
Ni9 0.00130 0.00362 -0.00503
Ni10 -0.00185 -0.00332 -0.00380
Ni11 0.00243 0.01206 -0.00270
Ni12 0.00012 -0.00038 0.00010
Ni13 -0.00013 -0.00018 0.00039
Ni14 0.00089 -0.00040 0.00006
Ni15 -0.00014 0.00073 -0.00135
Ni16 0.00021 0.00053 0.00051
Ni17 0.00033 0.00031 -0.00193
Ni18 -0.00045 -0.00010 0.00076
Ni19 -0.01252 -0.00204 0.00004
Ni20 -0.00014 -0.00086 -0.00114
Ni21 -0.00314 -0.00158 -0.00494
Ni22 0.00148 0.00109 -0.00264
Ni23 0.00001 -0.00009 -0.00061
Ni24 -0.01451 -0.00848 0.06127
In1 0.00071 -0.00064 0.00014
In2 0.00013 0.00015 -0.00035
In3 0.00047 0.00155 0.00241
In4 -0.00032 -0.00003 0.00087
In5 -0.00071 0.00071 0.00236
In6 0.00242 -0.00041 -0.00346
In7 -0.00241 -0.00614 -0.00867
In8 0.00050 -0.00004 0.00009
In9 0.00023 0.00002 -0.00020
In10 0.00025 -0.00052 -0.00042
In11 0.00089 0.00058 0.00056
In12 -0.00046 -0.00013 0.00184
In13 -0.00017 0.00027 0.00235
In14 -0.00151 -0.00103 0.00085
In15 0.00587 0.00240 -0.00813
In16 0.00040 -0.00013 -0.00010

In1 moved by 0.01500 -0.00001 0.00006; energy -245367.732414
Si1 0.00033 -0.00060 0.00021
Si2 0.00008 0.00060 0.00128
Si3 0.00216 -0.00166 -0.00159
Si4 -0.00043 0.00015 -0.00135
Si5 0.00104 -0.00297 -0.01496
Si6 -0.00207 0.00029 -0.00217
Si7 0.00098 -0.00068 0.00043
Si8 -0.00019 0.00095 -0.00018
Si9 0.00018 -0.00015 0.00079
Si10 0.00110 -0.00007 0.00019
Si11 0.00009 -0.00027 0.00094
Si12 0.00007 -0.00032 -0.00022
Si13 0.00114 -0.00054 -0.00116
Si14 -0.00095 0.00077 -0.00072
Si15 0.00289 -0.00133 0.00205
Si16 0.00003 0.00111 0.00083
Si17 0.00013 -0.00098 0.00151
Si18 0.01774 0.00233 0.01211
Si19 0.00051 0.00011 0.00080
Si20 -0.00089 -0.00004 0.00036
Si21 -0.00008 0.00013 0.00107
Si22 0.00033 -0.00109 0.00030
Si23 -0.00091 0.00044 -0.00046
Si24 -0.00024 -0.00062 -0.00087
Ni1 0.00081 0.00082 0.00179
Ni2 -0.00042 -0.00222 0.00626
Ni3 -0.00039 0.00029 -0.00105
Ni4 0.00065 0.00042 0.00066
Ni5 0.00046 0.00338 0.00209
Ni6 -0.00048 -0.00032 0.00325
Ni7 -0.00111 0.00072 0.00092
Ni8 0.00055 -0.00193 -0.00078
Ni9 0.00034 -0.00011 -0.00018
Ni10 -0.00041 -0.00083 -0.00206
Ni11 0.00035 -0.00042 0.00101
Ni12 -0.00074 0.00034 -0.00077
Ni13 -0.00076 -0.00074 0.00079
Ni14 0.00012 -0.00143 -0.00061
Ni15 -0.00020 0.00087 -0.00104
Ni16 0.00033 0.00082 0.00126
Ni17 0.00886 0.00612 -0.00871
Ni18 0.00069 -0.00044 -0.00040
Ni19 -0.00068 0.00023 -0.00122
Ni20 -0.00021 -0.00075 -0.00114
Ni21 -0.00008 0.00043 -0.00077
Ni22 -0.00106 -0.00060 -0.00116
Ni23 0.00039 -0.00011 0.00008
Ni24 -0.00023 0.00038 -0.00146
In1 -0.07921 0.00225 -0.00725
In2 -0.00267 -0.01240 0.00165
In3 0.00019 -0.00036 0.00084
In4 -0.00041 0.00024 0.00091
In5 -0.00022 0.00080 0.00206
In6 0.00057 0.00046 -0.00119
In7 0.00001 0.00080 -0.00150
In8 0.00027 -0.00023 0.00029
In9 0.00351 0.00898 0.00009
In10 0.04768 -0.00164 0.00709
In11 0.00071 0.00061 0.00025
In12 -0.00051 0.00010 0.00118
In13 -0.00045 0.00035 0.00189
In14 0.00063 -0.00047 -0.00078
In15 -0.00027 -0.00036 -0.00182
In16 0.00033 0.00041 0.00035

In1 moved by -0.01500 0.00001 -0.00006; energy -245367.732391
Si1 0.00040 -0.00020 -0.00021
Si2 0.00001 -0.00023 0.00027
Si3 -0.00213 0.00098 0.00294
Si4 -0.00052 0.00081 -0.00014
Si5 -0.00176 0.00259 0.01454
Si6 0.00227 0.00048 0.00256
Si7 0.00068 -0.00079 0.00046
Si8 -0.00034 0.00079 -0.00005
Si9 0.00033 -0.00017 0.00082
Si10 0.00108 -0.00001 0.00004
Si11 0.00013 -0.00037 0.00079
Si12 -0.00001 -0.00025 -0.00030
Si13 0.00012 -0.00010 0.00134
Si14 0.00017 -0.00016 0.00040
Si15 -0.00232 0.00016 -0.00009
Si16 -0.00047 -0.00024 -0.00207
Si17 -0.00202 0.00193 -0.00129
Si18 -0.01739 -0.00231 -0.01242
Si19 0.00020 -0.00021 0.00048
Si20 -0.00073 0.00015 0.00046
Si21 -0.00003 0.00013 0.00103
Si22 0.00016 -0.00090 0.00000
Si23 -0.00083 0.00030 -0.00050
Si24 -0.00030 -0.00048 -0.00069
Ni1 -0.00031 -0.00103 -0.00182
Ni2 0.00140 0.00182 -0.00404
Ni3 -0.00030 0.00026 -0.00132
Ni4 0.00038 0.00019 0.00083
Ni5 -0.00008 -0.00345 -0.00364
Ni6 -0.00087 0.00102 -0.00204
Ni7 -0.00103 0.00052 0.00119
Ni8 0.00057 -0.00182 -0.00095
Ni9 -0.00008 0.00012 -0.00089
Ni10 -0.00044 -0.00033 0.00005
Ni11 0.00043 -0.00045 0.00102
Ni12 -0.00063 0.00031 -0.00057
Ni13 0.00041 0.00038 0.00057
Ni14 0.00125 0.00182 0.00117
Ni15 0.00011 0.00050 -0.00192
Ni16 -0.00006 0.00042 -0.00006
Ni17 -0.00776 -0.00541 0.00635
Ni18 -0.00167 0.00013 0.00228
Ni19 -0.00065 0.00041 -0.00073
Ni20 -0.00018 -0.00073 -0.00134
Ni21 -0.00040 0.00034 -0.00055
Ni22 -0.00020 -0.00051 -0.00067
Ni23 0.00027 -0.00008 0.00013
Ni24 -0.00020 0.00045 -0.00118
In1 0.07912 -0.00390 0.00753
In2 0.00279 0.01287 -0.00245
In3 0.00023 -0.00031 0.00072
In4 -0.00044 0.00019 0.00090
In5 -0.00019 0.00072 0.00208
In6 0.00064 0.00036 -0.00127
In7 -0.00001 0.00084 -0.00153
In8 0.00015 -0.00011 0.00018
In9 -0.00319 -0.00875 -0.00038
In10 -0.04612 0.00073 -0.00707
In11 0.00076 0.00054 0.00017
In12 -0.00051 0.00010 0.00126
In13 -0.00043 0.00030 0.00189
In14 0.00070 -0.00051 -0.00080
In15 -0.00034 -0.00036 -0.00182
In16 0.00020 0.00051 0.00034

In1 moved by -0.00337 0.01462 -0.00001; energy -245367.732399
Si1 0.00022 -0.00045 -0.00017
Si2 0.00059 -0.00027 0.00130
Si3 -0.00174 0.00147 0.00292
Si4 0.00009 0.00089 -0.00217
Si5 -0.00343 0.00058 0.01466
Si6 -0.00157 0.01814 -0.01209
Si7 0.00095 -0.00058 0.00030
Si8 -0.00022 0.00098 -0.00007
Si9 0.00027 -0.00018 0.00081
Si10 0.00101 -0.00005 0.00000
Si11 0.00014 -0.00036 0.00089
Si12 -0.00001 -0.00025 -0.00025
Si13 0.00030 0.00010 0.00140
Si14 0.00004 0.00047 -0.00071
Si15 -0.00104 0.00173 -0.00015
Si16 -0.00054 0.00038 0.00001
Si17 -0.00256 0.00122 -0.00132
Si18 0.00090 -0.00209 0.00250
Si19 0.00039 0.00017 0.00069
Si20 -0.00087 -0.00004 0.00045
Si21 -0.00002 0.00006 0.00105
Si22 0.00016 -0.00096 0.00003
Si23 -0.00074 0.00034 -0.00051
Si24 -0.00033 -0.00051 -0.00070
Ni1 -0.00017 -0.00080 -0.00015
Ni2 -0.00127 -0.00167 -0.00404
Ni3 -0.00010 0.00013 -0.00161
Ni4 0.00064 0.00056 0.00008
Ni5 0.00376 0.00894 0.00639
Ni6 -0.00134 0.00045 -0.00197
Ni7 -0.00098 0.00063 0.00114
Ni8 0.00057 -0.00186 -0.00094
Ni9 0.00002 0.00017 -0.00090
Ni10 -0.00069 -0.00064 0.00006
Ni11 0.00040 -0.00049 0.00105
Ni12 -0.00076 0.00031 -0.00050
Ni13 0.00063 0.00059 -0.00119
Ni14 -0.00076 -0.00076 0.00127
Ni15 -0.00004 0.00068 -0.00162
Ni16 0.00021 0.00078 0.00064
Ni17 0.00355 0.00124 -0.00367
Ni18 -0.00106 0.00089 0.00227
Ni19 -0.00074 0.00021 -0.00079
Ni20 -0.00026 -0.00075 -0.00131
Ni21 -0.00027 0.00057 -0.00057
Ni22 -0.00057 -0.00100 -0.00065
Ni23 0.00027 -0.00005 0.00010
Ni24 -0.00015 0.00040 -0.00127
In1 0.02136 -0.07541 0.00696
In2 -0.01143 0.04434 -0.00695
In3 0.00022 -0.00032 0.00074
In4 -0.00043 0.00021 0.00093
In5 -0.00013 0.00072 0.00209
In6 0.00069 0.00037 -0.00132
In7 -0.00007 0.00082 -0.00153
In8 0.00010 -0.00014 0.00020
In9 0.00808 0.00556 -0.00034
In10 -0.01167 -0.00617 -0.00242
In11 0.00075 0.00056 0.00016
In12 -0.00053 0.00011 0.00122
In13 -0.00041 0.00029 0.00189
In14 0.00073 -0.00053 -0.00082
In15 -0.00030 -0.00029 -0.00180
In16 0.00020 0.00054 0.00033

In1 moved by 0.00337 -0.01462 0.00001; energy -245367.732420
Si1 0.00051 -0.00036 0.00016
Si2 -0.00051 0.00065 0.00023
Si3 0.00183 -0.00209 -0.00158
Si4 -0.00105 0.00006 0.00070
Si5 0.00259 -0.00111 -0.01507
Si6 0.00186 -0.01669 0.01174
Si7 0.00072 -0.00089 0.00059
Si8 -0.00031 0.00076 -0.00016
Si9 0.00024 -0.00015 0.00080
Si10 0.00117 -0.00003 0.00022
Si11 0.00008 -0.00029 0.00085
Si12 0.00007 -0.00033 -0.00028
Si13 0.00097 -0.00073 -0.00122
Si14 -0.00079 0.00013 0.00041
Si15 0.00155 -0.00297 0.00211
Si16 0.00009 0.00048 -0.00127
Si17 0.00069 -0.00026 0.00154
Si18 0.00009 0.00237 -0.00205
Si19 0.00032 -0.00027 0.00059
Si20 -0.00074 0.00015 0.00037
Si21 -0.00010 0.00020 0.00105
Si22 0.00033 -0.00102 0.00027
Si23 -0.00100 0.00040 -0.00045
Si24 -0.00021 -0.00059 -0.00086
Ni1 0.00067 0.00059 0.00017
Ni2 0.00218 0.00117 0.00626
Ni3 -0.00059 0.00042 -0.00076
Ni4 0.00039 0.00006 0.00139
Ni5 -0.00363 -0.00963 -0.00876
Ni6 0.00002 0.00030 0.00318
Ni7 -0.00116 0.00062 0.00097
Ni8 0.00055 -0.00188 -0.00079
Ni9 0.00024 -0.00017 -0.00017
Ni10 -0.00016 -0.00052 -0.00207
Ni11 0.00037 -0.00039 0.00098
Ni12 -0.00062 0.00034 -0.00084
Ni13 -0.00098 -0.00096 0.00249
Ni14 0.00212 0.00113 -0.00070
Ni15 -0.00005 0.00068 -0.00133
Ni16 0.00007 0.00045 0.00058
Ni17 -0.00300 -0.00093 0.00211
Ni18 0.00007 -0.00121 -0.00039
Ni19 -0.00060 0.00042 -0.00116
Ni20 -0.00013 -0.00074 -0.00117
Ni21 -0.00021 0.00020 -0.00075
Ni22 -0.00069 -0.00011 -0.00118
Ni23 0.00040 -0.00014 0.00011
Ni24 -0.00028 0.00043 -0.00136
In1 -0.02013 0.07547 -0.00667
In2 0.01171 -0.04511 0.00702
In3 0.00020 -0.00035 0.00082
In4 -0.00042 0.00022 0.00088
In5 -0.00029 0.00079 0.00205
In6 0.00052 0.00046 -0.00115
In7 0.00006 0.00082 -0.00150
In8 0.00032 -0.00020 0.00028
In9 -0.00775 -0.00531 0.00004
In10 0.01200 0.00514 0.00157
In11 0.00072 0.00059 0.00026
In12 -0.00049 0.00009 0.00122
In13 -0.00047 0.00036 0.00190
In14 0.00060 -0.00045 -0.00076
In15 -0.00030 -0.00043 -0.00184
In16 0.00034 0.00038 0.00035

In1 moved by -0.00113 -0.00077 0.01494; energy -245367.731854
Si1 0.00098 -0.00090 0.00091
Si2 0.00138 0.00182 0.00258
Si3 -0.00286 0.00186 0.00575
Si4 -0.00212 -0.00114 0.00240
Si5 -0.01884 0.01466 0.03714
Si6 -0.00119 -0.01345 0.00659
Si7 0.00107 -0.00057 0.00055
Si8 -0.00035 0.00093 -0.00061
Si9 0.00027 -0.00026 0.00066
Si10 0.00131 -0.00013 0.00027
Si11 0.00036 -0.00033 0.00065
Si12 0.00014 -0.00029 -0.00021
Si13 -0.00013 0.00032 0.00149
Si14 -0.00167 -0.00147 0.00177
Si15 0.00212 -0.00226 0.00459
Si16 0.00099 0.00231 0.00227
Si17 0.00093 -0.00095 0.00092
Si18 0.01158 0.00454 0.00482
Si19 0.00016 -0.00027 0.00069
Si20 -0.00083 0.00006 0.00008
Si21 0.00006 0.00016 0.00100
Si22 0.00005 -0.00096 -0.00039
Si23 -0.00095 0.00022 -0.00068
Si24 -0.00027 -0.00058 -0.00068
Ni1 0.00002 -0.00137 0.00111
Ni2 0.00579 -0.00418 0.03951
Ni3 -0.00031 -0.00001 -0.00104
Ni4 0.00061 0.00044 0.00104
Ni5 0.00205 0.01157 0.00932
Ni6 0.00663 -0.00536 0.01450
Ni7 -0.00111 0.00061 0.00120
Ni8 0.00033 -0.00182 -0.00076
Ni9 -0.00067 0.00065 -0.00135
Ni10 -0.00027 -0.00069 0.00008
Ni11 0.00045 -0.00038 0.00100
Ni12 -0.00068 0.00041 -0.00073
Ni13 0.00091 0.00029 0.00213
Ni14 0.00199 -0.00051 -0.00018
Ni15 0.00028 0.00068 -0.00139
Ni16 -0.00004 0.00047 0.00072
Ni17 -0.01215 -0.00530 0.01069
Ni18 -0.00115 0.00025 0.00381
Ni19 -0.00073 0.00036 -0.00020
Ni20 -0.00024 -0.00055 -0.00117
Ni21 -0.00003 0.00021 0.00024
Ni22 -0.00097 -0.00022 -0.00280
Ni23 0.00021 -0.00002 0.00013
Ni24 -0.00031 0.00040 -0.00134
In1 0.00002 0.00788 -0.14943
In2 0.00293 -0.00787 0.00023
In3 0.00015 -0.00041 0.00071
In4 -0.00042 0.00022 0.00090
In5 -0.00023 0.00078 0.00209
In6 0.00061 0.00050 -0.00127
In7 0.00004 0.00090 -0.00159
In8 0.00026 -0.00015 0.00024
In9 -0.00030 -0.00111 0.00055
In10 0.00386 -0.00044 -0.00046
In11 0.00069 0.00062 0.00014
In12 -0.00046 0.00006 0.00121
In13 -0.00049 0.00031 0.00187
In14 0.00056 -0.00055 -0.00075
In15 -0.00027 -0.00042 -0.00185
In16 0.00026 0.00046 0.00033

In1 moved by 0.00113 0.00077 -0.01494; energy -245367.731893
Si1 -0.00024 0.00009 -0.00089
Si2 -0.00133 -0.00147 -0.00108
Si3 0.00300 -0.00258 -0.00452
Si4 0.00113 0.00207 -0.00383
Si5 0.01705 -0.01423 -0.03556
Si6 0.00142 0.01482 -0.00645
Si7 0.00060 -0.00090 0.00034
Si8 -0.00018 0.00081 0.00038
Si9 0.00024 -0.00006 0.00094
Si10 0.00086 0.00006 -0.00003
Si11 -0.00015 -0.00031 0.00109
Si12 -0.00007 -0.00029 -0.00032
Si13 0.00140 -0.00096 -0.00132
Si14 0.00092 0.00211 -0.00212
Si15 -0.00159 0.00107 -0.00268
Si16 -0.00141 -0.00141 -0.00348
Si17 -0.00282 0.00191 -0.00075
Si18 -0.01099 -0.00442 -0.00452
Si19 0.00055 0.00017 0.00059
Si20 -0.00079 0.00006 0.00074
Si21 -0.00017 0.00010 0.00110
Si22 0.00043 -0.00102 0.00070
Si23 -0.00078 0.00052 -0.00028
Si24 -0.00026 -0.00052 -0.00088
Ni1 0.00048 0.00114 -0.00110
Ni2 -0.00546 0.00418 -0.04059
Ni3 -0.00039 0.00057 -0.00132
Ni4 0.00041 0.00017 0.00045
Ni5 -0.00184 -0.01219 -0.01118
Ni6 -0.00740 0.00566 -0.01213
Ni7 -0.00103 0.00064 0.00091
Ni8 0.00079 -0.00192 -0.00097
Ni9 0.00096 -0.00067 0.00027
Ni10 -0.00057 -0.00047 -0.00212
Ni11 0.00032 -0.00050 0.00103
Ni12 -0.00069 0.00024 -0.00062
Ni13 -0.00126 -0.00065 -0.00078
Ni14 -0.00062 0.00089 0.00074
Ni15 -0.00037 0.00068 -0.00156
Ni16 0.00032 0.00077 0.00050
Ni17 0.01344 0.00599 -0.01275
Ni18 0.00012 -0.00054 -0.00196
Ni19 -0.00061 0.00026 -0.00174
Ni20 -0.00015 -0.00093 -0.00131
Ni21 -0.00046 0.00056 -0.00157
Ni22 -0.00030 -0.00088 0.00095
Ni23 0.00046 -0.00017 0.00008
Ni24 -0.00012 0.00043 -0.00130
In1 0.00187 -0.01013 0.15078
In2 -0.00270 0.00824 -0.00111
In3 0.00027 -0.00026 0.00085
In4 -0.00043 0.00021 0.00091
In5 -0.00019 0.00073 0.00205
In6 0.00060 0.00032 -0.00120
In7 -0.00004 0.00074 -0.00144
In8 0.00016 -0.00019 0.00023
In9 0.00062 0.00136 -0.00084
In10 -0.00355 -0.00065 -0.00047
In11 0.00078 0.00053 0.00028
In12 -0.00056 0.00014 0.00123
In13 -0.00039 0.00034 0.00191
In14 0.00077 -0.00044 -0.00083
In15 -0.00033 -0.00030 -0.00179
In16 0.00027 0.00046 0.00036

In2 moved by 0.01500 -0.00001 0.00006; energy -245367.732418
Si1 0.00046 -0.00001 0.00065
Si2 0.00000 -0.00007 0.00101
Si3 0.00008 -0.00069 0.00008
Si4 0.00165 -0.00088 -0.00299
Si5 -0.00261 -0.00022 -0.00260
Si6 0.00139 -0.00243 -0.01513
Si7 0.00090 -0.00069 0.00036
Si8 -0.00007 0.00090 -0.00020
Si9 0.00024 -0.00011 0.00088
Si10 0.00105 0.00002 0.00009
Si11 0.00014 -0.00030 0.00096
Si12 0.00002 -0.00027 -0.00017
Si13 0.00001 0.00008 -0.00023
Si14 0.00017 0.00013 -0.00141
Si15 0.00054 0.00014 0.00244
Si16 0.00234 -0.00016 0.00038
Si17 0.01712 0.00282 0.01260
Si18 0.00153 -0.00129 0.00142
Si19 0.00023 -0.00011 0.00065
Si20 -0.00066 0.00031 0.00051
Si21 -0.00005 -0.00003 0.00120
Si22 0.00025 -0.00104 0.00021
Si23 -0.00085 0.00029 -0.00051
Si24 -0.00036 -0.00043 -0.00076
Ni1 -0.00070 -0.00199 0.00464
Ni2 0.00103 0.00061 0.00279
Ni3 -0.00007 0.00004 -0.00090
Ni4 0.00060 0.00011 -0.00023
Ni5 0.00039 -0.00062 0.00197
Ni6 -0.00045 0.00375 0.00335
Ni7 -0.00103 0.00058 0.00114
Ni8 0.00048 -0.00176 -0.00086
Ni9 0.00007 0.00007 -0.00040
Ni10 -0.00031 -0.00048 -0.00107
Ni11 0.00041 -0.00044 0.00097
Ni12 -0.00070 0.00038 -0.00063
Ni13 -0.00086 -0.00164 -0.00034
Ni14 -0.00001 -0.00038 0.00023
Ni15 0.00002 0.00073 -0.00163
Ni16 -0.00030 0.00055 0.00033
Ni17 0.00143 -0.00015 -0.00207
Ni18 0.00848 0.00564 -0.00644
Ni19 -0.00070 0.00031 -0.00093
Ni20 -0.00027 -0.00084 -0.00148
Ni21 -0.00036 0.00053 -0.00031
Ni22 -0.00040 -0.00042 -0.00018
Ni23 0.00039 -0.00023 -0.00006
Ni24 -0.00012 0.00038 -0.00135
In1 -0.00211 -0.01323 0.00213
In2 -0.07932 0.00301 -0.00687
In3 0.00020 -0.00029 0.00079
In4 -0.00049 0.00019 0.00094
In5 -0.00022 0.00078 0.00209
In6 0.00066 0.00040 -0.00127
In7 -0.00005 0.00082 -0.00154
In8 0.00019 -0.00012 0.00021
In9 0.04648 -0.00112 0.00678
In10 0.00361 0.00830 -0.00017
In11 0.00077 0.00060 0.00016
In12 -0.00048 0.00007 0.00125
In13 -0.00039 0.00030 0.00190
In14 0.00069 -0.00049 -0.00084
In15 -0.00032 -0.00036 -0.00187
In16 0.00025 0.00046 0.00034

In2 moved by -0.01500 0.00001 -0.00006; energy -245367.732373
Si1 0.00026 -0.00079 -0.00066
Si2 0.00008 0.00043 0.00055
Si3 -0.00001 0.00004 0.00125
Si4 -0.00257 0.00187 0.00148
Si5 0.00179 -0.00004 0.00199
Si6 -0.00130 0.00330 0.01533
Si7 0.00076 -0.00077 0.00053
Si8 -0.00046 0.00084 -0.00003
Si9 0.00027 -0.00022 0.00073
Si10 0.00113 -0.00010 0.00014
Si11 0.00008 -0.00034 0.00078
Si12 0.00004 -0.00031 -0.00035
Si13 0.00126 -0.00071 0.00045
Si14 -0.00094 0.00049 0.00113
Si15 -0.00002 -0.00136 -0.00051
Si16 -0.00283 0.00099 -0.00164
Si17 -0.01848 -0.00166 -0.01174
Si18 -0.00066 0.00153 -0.00110
Si19 0.00047 0.00001 0.00064
Si20 -0.00095 -0.00019 0.00032
Si21 -0.00006 0.00029 0.00091
Si22 0.00025 -0.00094 0.00009
Si23 -0.00088 0.00044 -0.00044
Si24 -0.00018 -0.00067 -0.00080
Ni1 0.00109 0.00177 -0.00487
Ni2 -0.00017 -0.00103 -0.00075
Ni3 -0.00062 0.00051 -0.00146
Ni4 0.00043 0.00050 0.00170
Ni5 -0.00001 0.00048 -0.00358
Ni6 -0.00090 -0.00312 -0.00220
Ni7 -0.00111 0.00067 0.00098
Ni8 0.00064 -0.00199 -0.00087
Ni9 0.00020 -0.00008 -0.00067
Ni10 -0.00054 -0.00068 -0.00097
Ni11 0.00036 -0.00044 0.00105
Ni12 -0.00067 0.00026 -0.00071
Ni13 0.00051 0.00128 0.00163
Ni14 0.00139 0.00078 0.00026
Ni15 -0.00010 0.00063 -0.00134
Ni16 0.00058 0.00069 0.00087
Ni17 -0.00082 0.00052 0.00042
Ni18 -0.00999 -0.00630 0.00907
Ni19 -0.00064 0.00032 -0.00102
Ni20 -0.00013 -0.00064 -0.00099
Ni21 -0.00012 0.00024 -0.00101
Ni22 -0.00085 -0.00069 -0.00166
Ni23 0.00027 0.00004 0.00027
Ni24 -0.00031 0.00045 -0.00129
In1 0.00334 0.01186 -0.00182
In2 0.08079 -0.00225 0.00608
In3 0.00022 -0.00038 0.00077
In4 -0.00036 0.00023 0.00087
In5 -0.00020 0.00074 0.00205
In6 0.00055 0.00042 -0.00120
In7 0.00004 0.00082 -0.00149
In8 0.00023 -0.00022 0.00026
In9 -0.04729 0.00121 -0.00791
In10 -0.00316 -0.00936 -0.00065
In11 0.00070 0.00055 0.00026
In12 -0.00054 0.00013 0.00119
In13 -0.00049 0.00036 0.00188
In14 0.00064 -0.00049 -0.00074
In15 -0.00028 -0.00037 -0.00177
In16 0.00028 0.00046 0.00034

In2 moved by -0.00337 0.01462 -0.00001; energy -245367.732404
Si1 0.00094 -0.00086 0.00050
Si2 -0.00016 0.00015 0.00055
Si3 0.00072 0.00008 -0.00084
Si4 -0.00220 0.00228 0.00151
Si5 -0.00221 0.01687 -0.01185
Si6 -0.00295 0.00143 0.01529
Si7 0.00089 -0.00066 0.00059
Si8 -0.00016 0.00100 -0.00018
Si9 0.00020 -0.00021 0.00072
Si10 0.00109 -0.00007 0.00006
Si11 0.00013 -0.00026 0.00085
Si12 0.00010 -0.00029 -0.00024
Si13 0.00100 -0.00018 -0.00046
Si14 -0.00073 0.00082 0.00114
Si15 -0.00007 -0.00068 0.00157
Si16 -0.00143 0.00281 -0.00182
Si17 -0.00059 -0.00179 0.00231
Si18 -0.00125 0.00085 -0.00125
Si19 0.00032 -0.00021 0.00070
Si20 -0.00074 0.00028 0.00049
Si21 -0.00023 0.00013 0.00100
Si22 0.00026 -0.00101 0.00014
Si23 -0.00097 0.00037 -0.00044
Si24 -0.00017 -0.00053 -0.00094
Ni1 -0.00151 -0.00150 -0.00512
Ni2 -0.00002 -0.00094 0.00090
Ni3 -0.00055 0.00051 -0.00149
Ni4 0.00021 0.00019 0.00176
Ni5 -0.00045 0.00002 -0.00342
Ni6 0.00335 0.01013 0.00867
Ni7 -0.00109 0.00062 0.00090
Ni8 0.00069 -0.00191 -0.00083
Ni9 0.00029 -0.00006 -0.00087
Ni10 -0.00032 -0.00038 -0.00175
Ni11 0.00040 -0.00044 0.00096
Ni12 -0.00061 0.00032 -0.00068
Ni13 -0.00167 -0.00113 0.00167
Ni14 0.00145 0.00089 -0.00149
Ni15 -0.00002 0.00079 -0.00139
Ni16 0.00016 0.00016 0.00091
Ni17 -0.00025 0.00122 0.00059
Ni18 0.00289 0.00094 -0.00186
Ni19 -0.00067 0.00036 -0.00103
Ni20 -0.00024 -0.00076 -0.00108
Ni21 -0.00016 0.00037 -0.00083
Ni22 -0.00058 -0.00041 -0.00088
Ni23 0.00038 -0.00018 0.00023
Ni24 -0.00028 0.00043 -0.00128
In1 -0.01113 0.04464 -0.00736
In2 0.02057 -0.07606 0.00573
In3 0.00024 -0.00035 0.00078
In4 -0.00039 0.00021 0.00091
In5 -0.00025 0.00079 0.00205
In6 0.00050 0.00044 -0.00122
In7 0.00007 0.00081 -0.00146
In8 0.00029 -0.00017 0.00027
In9 -0.01163 -0.00547 -0.00214
In10 0.00817 0.00492 -0.00060
In11 0.00073 0.00058 0.00022
In12 -0.00053 0.00008 0.00122
In13 -0.00048 0.00035 0.00189
In14 0.00060 -0.00043 -0.00081
In15 -0.00031 -0.00036 -0.00183
In16 0.00034 0.00042 0.00036

In2 moved by 0.00337 -0.01462 0.00001; energy -245367.732414
Si1 -0.00021 0.00004 -0.00049
Si2 0.00024 0.00022 0.00100
Si3 -0.00064 -0.00072 0.00215
Si4 0.00123 -0.00136 -0.00302
Si5 0.00131 -0.01781 0.01199
Si6 0.00317 -0.00039 -0.01509
Si7 0.00077 -0.00081 0.00031
Si8 -0.00037 0.00074 -0.00005
Si9 0.00031 -0.00012 0.00089
Si10 0.00109 -0.00001 0.00017
Si11 0.00008 -0.00038 0.00089
Si12 -0.00004 -0.00029 -0.00028
Si13 0.00026 -0.00044 0.00066
Si14 -0.00004 -0.00021 -0.00142
Si15 0.00060 -0.00053 0.00038
Si16 0.00100 -0.00191 0.00055
Si17 -0.00142 0.00269 -0.00222
Si18 0.00210 -0.00063 0.00157
Si19 0.00038 0.00011 0.00059
Si20 -0.00088 -0.00017 0.00034
Si21 0.00012 0.00013 0.00110
Si22 0.00024 -0.00098 0.00016
Si23 -0.00077 0.00037 -0.00052
Si24 -0.00037 -0.00057 -0.00061
Ni1 0.00198 0.00137 0.00490
Ni2 0.00090 0.00051 0.00108
Ni3 -0.00013 0.00004 -0.00087
Ni4 0.00082 0.00043 -0.00030
Ni5 0.00079 -0.00020 0.00180
Ni6 -0.00444 -0.00888 -0.00670
Ni7 -0.00105 0.00063 0.00121
Ni8 0.00042 -0.00183 -0.00090
Ni9 -0.00002 0.00006 -0.00020
Ni10 -0.00052 -0.00078 -0.00026
Ni11 0.00037 -0.00043 0.00107
Ni12 -0.00076 0.00032 -0.00067
Ni13 0.00135 0.00079 -0.00039
Ni14 -0.00008 -0.00049 0.00204
Ni15 -0.00008 0.00056 -0.00157
Ni16 0.00011 0.00108 0.00029
Ni17 0.00086 -0.00084 -0.00224
Ni18 -0.00381 -0.00118 0.00364
Ni19 -0.00067 0.00028 -0.00092
Ni20 -0.00016 -0.00073 -0.00139
Ni21 -0.00032 0.00040 -0.00050
Ni22 -0.00068 -0.00070 -0.00097
Ni23 0.00028 -0.00001 -0.00002
Ni24 -0.00015 0.00040 -0.00136
In1 0.01219 -0.04477 0.00681
In2 -0.02047 0.07508 -0.00650
In3 0.00019 -0.00032 0.00077
In4 -0.00046 0.00022 0.00090
In5 -0.00017 0.00073 0.00209
In6 0.00071 0.00039 -0.00125
In7 -0.00008 0.00083 -0.00157
In8 0.00013 -0.00017 0.00020
In9 0.01206 0.00567 0.00189
In10 -0.00773 -0.00600 -0.00021
In11 0.00075 0.00057 0.00019
In12 -0.00049 0.00012 0.00122
In13 -0.00040 0.00031 0.00190
In14 0.00073 -0.00056 -0.00078
In15 -0.00029 -0.00037 -0.00181
In16 0.00019 0.00050 0.00032

In2 moved by -0.00113 -0.00077 0.01494; energy -245367.731853
Si1 0.00163 0.00126 0.00183
Si2 0.00075 -0.00027 0.00166
Si3 -0.00164 -0.00187 0.00377
Si4 -0.00342 0.00281 0.00442
Si5 -0.00168 -0.01448 0.00626
Si6 -0.01786 0.01485 0.03609
Si7 0.00083 -0.00073 0.00021
Si8 -0.00009 0.00100 -0.00039
Si9 0.00023 -0.00029 0.00053
Si10 0.00117 -0.00004 0.00013
Si11 0.00016 -0.00040 0.00098
Si12 0.00006 -0.00020 -0.00021
Si13 -0.00065 -0.00202 0.00170
Si14 -0.00118 0.00090 0.00136
Si15 0.00153 0.00124 0.00391
Si16 0.00160 -0.00128 0.00303
Si17 0.01045 0.00513 0.00480
Si18 0.00232 -0.00129 0.00123
Si19 0.00028 0.00006 0.00041
Si20 -0.00077 -0.00018 0.00020
Si21 -0.00004 0.00028 0.00047
Si22 0.00021 -0.00103 0.00011
Si23 -0.00090 0.00036 -0.00047
Si24 -0.00008 -0.00075 -0.00058
Ni1 0.00594 -0.00441 0.04151
Ni2 0.00018 -0.00146 0.00223
Ni3 -0.00094 0.00059 -0.00209
Ni4 0.00064 0.00019 0.00195
Ni5 0.00682 -0.00531 0.01184
Ni6 0.00142 0.01248 0.01116
Ni7 -0.00119 0.00060 0.00109
Ni8 0.00052 -0.00186 -0.00063
Ni9 0.00019 -0.00024 -0.00050
Ni10 -0.00032 -0.00050 -0.00082
Ni11 0.00047 -0.00041 0.00103
Ni12 -0.00071 0.00033 -0.00068
Ni13 0.00110 -0.00100 0.00020
Ni14 0.00170 0.00074 0.00159
Ni15 0.00017 0.00062 -0.00043
Ni16 -0.00030 0.00092 -0.00106
Ni17 -0.00017 0.00042 0.00225
Ni18 -0.01428 -0.00599 0.01306
Ni19 -0.00076 0.00050 -0.00096
Ni20 -0.00019 -0.00070 -0.00042
Ni21 0.00000 0.00042 -0.00069
Ni22 -0.00077 -0.00078 -0.00087
Ni23 0.00017 -0.00006 -0.00004
Ni24 -0.00025 0.00041 -0.00134
In1 0.00345 -0.00857 0.00088
In2 -0.00019 0.00923 -0.15210
In3 0.00024 -0.00031 0.00073
In4 -0.00042 0.00022 0.00087
In5 -0.00021 0.00080 0.00220
In6 0.00069 0.00039 -0.00128
In7 -0.00007 0.00086 -0.00150
In8 0.00019 -0.00013 0.00022
In9 0.00400 0.00012 -0.00007
In10 -0.00030 -0.00175 0.00009
In11 0.00073 0.00058 0.00017
In12 -0.00057 0.00014 0.00117
In13 -0.00043 0.00033 0.00204
In14 0.00074 -0.00057 -0.00083
In15 -0.00036 -0.00037 -0.00183
In16 0.00018 0.00045 0.00038

In2 moved by 0.00113 0.00077 -0.01494; energy -245367.731876
Si1 -0.00089 -0.00204 -0.00180
Si2 -0.00067 0.00064 -0.00014
Si3 0.00174 0.00126 -0.00251
Si4 0.00239 -0.00178 -0.00581
Si5 0.00082 0.01362 -0.00661
Si6 0.01906 -0.01479 -0.03792
Si7 0.00083 -0.00073 0.00068
Si8 -0.00044 0.00074 0.00016
Si9 0.00028 -0.00004 0.00108
Si10 0.00100 -0.00004 0.00010
Si11 0.00005 -0.00024 0.00076
Si12 0.00000 -0.00038 -0.00031
Si13 0.00189 0.00136 -0.00145
Si14 0.00041 -0.00028 -0.00163
Si15 -0.00102 -0.00249 -0.00200
Si16 -0.00204 0.00212 -0.00424
Si17 -0.01206 -0.00406 -0.00455
Si18 -0.00144 0.00151 -0.00086
Si19 0.00043 -0.00016 0.00087
Si20 -0.00084 0.00029 0.00063
Si21 -0.00007 -0.00002 0.00162
Si22 0.00028 -0.00096 0.00019
Si23 -0.00084 0.00038 -0.00048
Si24 -0.00046 -0.00035 -0.00097
Ni1 -0.00492 0.00378 -0.03843
Ni2 0.00069 0.00105 -0.00024
Ni3 0.00024 -0.00003 -0.00027
Ni4 0.00038 0.00043 -0.00047
Ni5 -0.00701 0.00557 -0.01462
Ni6 -0.00260 -0.01130 -0.00970
Ni7 -0.00096 0.00065 0.00102
Ni8 0.00061 -0.00189 -0.00108
Ni9 0.00008 0.00023 -0.00057
Ni10 -0.00052 -0.00066 -0.00121
Ni11 0.00031 -0.00047 0.00099
Ni12 -0.00066 0.00031 -0.00067
Ni13 -0.00145 0.00065 0.00109
Ni14 -0.00033 -0.00035 -0.00109
Ni15 -0.00025 0.00073 -0.00253
Ni16 0.00058 0.00031 0.00228
Ni17 0.00081 -0.00006 -0.00387
Ni18 0.01259 0.00536 -0.01078
Ni19 -0.00057 0.00013 -0.00099
Ni20 -0.00020 -0.00078 -0.00207
Ni21 -0.00048 0.00035 -0.00064
Ni22 -0.00049 -0.00033 -0.00099
Ni23 0.00049 -0.00013 0.00025
Ni24 -0.00019 0.00042 -0.00130
In1 -0.00234 0.00731 -0.00048
In2 -0.00035 -0.00787 0.15032
In3 0.00018 -0.00036 0.00082
In4 -0.00043 0.00021 0.00094
In5 -0.00021 0.00072 0.00194
In6 0.00052 0.00043 -0.00119
In7 0.00006 0.00078 -0.00152
In8 0.00023 -0.00021 0.00025
In9 -0.00355 0.00015 -0.00010
In10 0.00074 0.00068 -0.00089
In11 0.00074 0.00057 0.00024
In12 -0.00044 0.00006 0.00127
In13 -0.00046 0.00032 0.00174
In14 0.00060 -0.00041 -0.00075
In15 -0.00024 -0.00036 -0.00181
In16 0.00035 0.00047 0.00031

In3 moved by 0.01500 -0.00001 0.00006; energy -245367.732634
Si1 0.00040 -0.00039 0.00010
Si2 0.00006 0.00010 0.00083
Si3 0.00005 -0.00029 0.00069
Si4 -0.00048 0.00046 -0.00076
Si5 -0.00042 -0.00016 -0.00026
Si6 0.00010 0.00044 0.00003
Si7 0.00077 -0.00067 0.00062
Si8 -0.00033 0.00080 -0.00032
Si9 0.00008 -0.00014 0.00091
Si10 0.00094 -0.00012 -0.00009
Si11 -0.00017 -0.00041 0.00081
Si12 -0.00053 -0.00046 -0.00069
Si13 0.00055 -0.00026 0.00015
Si14 -0.00038 0.00033 -0.00012
Si15 0.00030 -0.00062 0.00098
Si16 -0.00022 0.00043 -0.00067
Si17 -0.00100 0.00046 0.00010
Si18 0.00044 0.00006 0.00016
Si19 0.00044 -0.00011 0.00049
Si20 -0.00075 0.00008 0.00031
Si21 0.00021 0.00001 0.00104
Si22 0.00036 -0.00088 0.00013
Si23 -0.00073 0.00075 -0.00068
Si24 0.00009 -0.00029 -0.00146
Ni1 0.00018 -0.00008 -0.00001
Ni2 0.00040 -0.00021 0.00105
Ni3 -0.00021 0.00029 -0.00123
Ni4 0.00064 0.00021 0.00085
Ni5 0.00015 -0.00001 -0.00067
Ni6 -0.00069 0.00040 0.00058
Ni7 -0.00083 0.00059 0.00086
Ni8 0.00069 -0.00179 -0.00080
Ni9 0.00022 -0.00010 -0.00071
Ni10 -0.00041 -0.00053 -0.00098
Ni11 0.00000 -0.00080 0.00150
Ni12 -0.00048 0.00029 -0.00066
Ni13 -0.00018 -0.00014 0.00062
Ni14 0.00068 0.00015 0.00019
Ni15 -0.00008 0.00065 -0.00142
Ni16 0.00014 0.00065 0.00070
Ni17 0.00038 0.00018 -0.00069
Ni18 -0.00049 -0.00018 0.00099
Ni19 -0.00030 0.00063 -0.00096
Ni20 -0.00019 -0.00087 -0.00067
Ni21 -0.00024 0.00047 -0.00060
Ni22 -0.00077 -0.00053 -0.00101
Ni23 0.00018 -0.00013 0.00047
Ni24 -0.00043 0.00098 -0.00156
In1 0.00056 -0.00063 0.00006
In2 0.00009 0.00021 -0.00033
In3 -0.04318 0.00923 -0.00646
In4 0.00005 -0.01423 0.00401
In5 -0.00065 0.00071 0.00195
In6 0.00588 0.00059 -0.00062
In7 -0.00090 0.00150 -0.00184
In8 0.00137 0.00003 -0.00028
In9 0.00015 0.00013 -0.00022
In10 0.00023 -0.00052 -0.00039
In11 0.00442 0.00906 0.00027
In12 0.03594 0.00000 0.00367
In13 -0.00026 0.00102 0.00353
In14 -0.00085 -0.00608 0.00435
In15 0.00036 -0.00016 -0.00227
In16 -0.00131 -0.00008 -0.00358

In3 moved by -0.01500 0.00001 -0.00006; energy -245367.732705
Si1 0.00033 -0.00040 -0.00010
Si2 0.00002 0.00026 0.00072
Si3 0.00002 -0.00037 0.00063
Si4 -0.00048 0.00051 -0.00072
Si5 -0.00043 -0.00022 -0.00025
Si6 0.00014 0.00045 0.00027
Si7 0.00089 -0.00079 0.00026
Si8 -0.00020 0.00094 0.00009
Si9 0.00043 -0.00020 0.00071
Si10 0.00123 0.00004 0.00032
Si11 0.00038 -0.00024 0.00092
Si12 0.00060 -0.00012 0.00016
Si13 0.00070 -0.00037 0.00006
Si14 -0.00037 0.00028 -0.00019
Si15 0.00024 -0.00059 0.00097
Si16 -0.00024 0.00044 -0.00059
Si17 -0.00090 0.00051 0.00008
Si18 0.00045 0.00015 0.00020
Si19 0.00026 0.00001 0.00079
Si20 -0.00086 0.00003 0.00051
Si21 -0.00033 0.00025 0.00106
Si22 0.00014 -0.00111 0.00018
Si23 -0.00100 -0.00001 -0.00027
Si24 -0.00063 -0.00082 -0.00011
Ni1 0.00032 -0.00015 -0.00004
Ni2 0.00048 -0.00020 0.00100
Ni3 -0.00047 0.00026 -0.00114
Ni4 0.00038 0.00041 0.00062
Ni5 0.00017 -0.00013 -0.00091
Ni6 -0.00061 0.00029 0.00059
Ni7 -0.00130 0.00065 0.00125
Ni8 0.00042 -0.00196 -0.00093
Ni9 0.00005 0.00010 -0.00035
Ni10 -0.00043 -0.00063 -0.00103
Ni11 0.00077 -0.00006 0.00051
Ni12 -0.00089 0.00036 -0.00068
Ni13 -0.00015 -0.00021 0.00066
Ni14 0.00068 0.00023 0.00038
Ni15 -0.00001 0.00071 -0.00155
Ni16 0.00014 0.00059 0.00050
Ni17 0.00023 0.00021 -0.00089
Ni18 -0.00050 -0.00014 0.00083
Ni19 -0.00103 0.00000 -0.00100
Ni20 -0.00020 -0.00061 -0.00182
Ni21 -0.00024 0.00031 -0.00071
Ni22 -0.00048 -0.00058 -0.00082
Ni23 0.00048 -0.00006 -0.00025
Ni24 0.00001 -0.00015 -0.00109
In1 0.00059 -0.00064 0.00019
In2 0.00011 0.00016 -0.00040
In3 0.04397 -0.01011 0.00867
In4 -0.00084 0.01490 -0.00221
In5 0.00025 0.00080 0.00218
In6 -0.00465 0.00027 -0.00170
In7 0.00089 0.00013 -0.00124
In8 -0.00096 -0.00037 0.00075
In9 0.00015 0.00012 -0.00010
In10 0.00023 -0.00056 -0.00040
In11 -0.00293 -0.00769 0.00014
In12 -0.03731 -0.00015 -0.00195
In13 -0.00063 -0.00036 0.00026
In14 0.00209 0.00518 -0.00603
In15 -0.00095 -0.00058 -0.00137
In16 0.00181 0.00102 0.00438

In3 moved by -0.00337 0.01462 -0.00001; energy -245367.732557
Si1 0.00048 -0.00045 0.00010
Si2 -0.00001 0.00020 0.00085
Si3 0.00006 -0.00029 0.00075
Si4 -0.00059 0.00048 -0.00073
Si5 -0.00047 -0.00022 -0.00015
Si6 0.00015 0.00045 0.00017
Si7 0.00088 -0.00082 0.00022
Si8 -0.00038 0.00083 0.00012
Si9 0.00001 -0.00033 0.00082
Si10 0.00119 0.00002 0.00069
Si11 0.00024 -0.00009 0.00072
Si12 -0.00040 0.00012 0.00002
Si13 0.00062 -0.00034 0.00025
Si14 -0.00033 0.00027 -0.00009
Si15 0.00027 -0.00069 0.00100
Si16 -0.00022 0.00049 -0.00061
Si17 -0.00093 0.00047 0.00015
Si18 0.00039 0.00017 0.00014
Si19 0.00014 0.00010 0.00061
Si20 -0.00075 0.00002 0.00049
Si21 0.00011 0.00032 0.00116
Si22 0.00014 -0.00129 0.00043
Si23 -0.00129 -0.00003 -0.00025
Si24 -0.00002 -0.00088 -0.00113
Ni1 0.00020 -0.00007 -0.00008
Ni2 0.00047 -0.00019 0.00093
Ni3 -0.00030 0.00019 -0.00139
Ni4 0.00046 0.00034 0.00045
Ni5 0.00015 -0.00006 -0.00083
Ni6 -0.00060 0.00031 0.00054
Ni7 -0.00114 0.00057 0.00133
Ni8 0.00053 -0.00214 -0.00151
Ni9 0.00006 -0.00002 -0.00042
Ni10 -0.00031 -0.00066 -0.00097
Ni11 0.00143 -0.00091 0.00223
Ni12 -0.00042 0.00033 -0.00101
Ni13 -0.00022 -0.00013 0.00049
Ni14 0.00070 0.00022 0.00008
Ni15 -0.00011 0.00066 -0.00152
Ni16 0.00016 0.00066 0.00056
Ni17 0.00025 0.00018 -0.00080
Ni18 -0.00045 -0.00018 0.00089
Ni19 -0.00063 -0.00015 -0.00069
Ni20 -0.00010 -0.00059 -0.00186
Ni21 -0.00025 0.00046 -0.00057
Ni22 -0.00054 -0.00066 -0.00088
Ni23 0.00049 -0.00010 0.00018
Ni24 -0.00044 -0.00018 -0.00318
In1 0.00055 -0.00063 0.00007
In2 0.00014 0.00017 -0.00034
In3 0.01939 -0.05172 0.01464
In4 -0.01453 0.03861 -0.00227
In5 -0.00009 0.00068 0.00055
In6 -0.00067 -0.00015 -0.00103
In7 0.00092 -0.00064 0.00068
In8 -0.00034 0.00030 0.00007
In9 0.00011 0.00011 -0.00014
In10 0.00028 -0.00056 -0.00035
In11 0.00960 0.00881 0.00092
In12 -0.00924 -0.00397 0.00085
In13 -0.00043 0.00032 0.00111
In14 -0.00358 0.01321 -0.02183
In15 -0.00072 -0.00029 -0.00223
In16 -0.00010 -0.00066 0.01161

In3 moved by 0.00337 -0.01462 0.00001; energy -245367.732623
Si1 0.00024 -0.00035 -0.00010
Si2 0.00009 0.00017 0.00069
Si3 0.00001 -0.00037 0.00057
Si4 -0.00037 0.00049 -0.00076
Si5 -0.00039 -0.00017 -0.00036
Si6 0.00009 0.00044 0.00012
Si7 0.00078 -0.00065 0.00066
Si8 -0.00015 0.00091 -0.00035
Si9 0.00050 0.00000 0.00078
Si10 0.00098 -0.00010 -0.00046
Si11 -0.00001 -0.00055 0.00103
Si12 0.00047 -0.00072 -0.00056
Si13 0.00063 -0.00029 -0.00004
Si14 -0.00043 0.00034 -0.00021
Si15 0.00027 -0.00052 0.00095
Si16 -0.00024 0.00038 -0.00065
Si17 -0.00097 0.00050 0.00003
Si18 0.00049 0.00004 0.00021
Si19 0.00056 -0.00019 0.00067
Si20 -0.00086 0.00009 0.00033
Si21 -0.00023 -0.00006 0.00094
Si22 0.00035 -0.00070 -0.00013
Si23 -0.00045 0.00076 -0.00070
Si24 -0.00054 -0.00021 -0.00042
Ni1 0.00029 -0.00016 0.00003
Ni2 0.00041 -0.00021 0.00112
Ni3 -0.00039 0.00036 -0.00098
Ni4 0.00057 0.00027 0.00102
Ni5 0.00018 -0.00008 -0.00075
Ni6 -0.00070 0.00038 0.00063
Ni7 -0.00100 0.00068 0.00079
Ni8 0.00059 -0.00162 -0.00021
Ni9 0.00021 0.00002 -0.00064
Ni10 -0.00054 -0.00049 -0.00105
Ni11 -0.00066 0.00004 -0.00023
Ni12 -0.00094 0.00031 -0.00035
Ni13 -0.00011 -0.00022 0.00079
Ni14 0.00065 0.00017 0.00049
Ni15 0.00002 0.00070 -0.00144
Ni16 0.00011 0.00057 0.00064
Ni17 0.00036 0.00020 -0.00079
Ni18 -0.00053 -0.00013 0.00092
Ni19 -0.00069 0.00078 -0.00127
Ni20 -0.00029 -0.00090 -0.00060
Ni21 -0.00023 0.00031 -0.00074
Ni22 -0.00072 -0.00045 -0.00095
Ni23 0.00018 -0.00008 0.00003
Ni24 0.00000 0.00101 0.00052
In1 0.00059 -0.00064 0.00018
In2 0.00005 0.00019 -0.00039
In3 -0.01891 0.05058 -0.01318
In4 0.01308 -0.03752 0.00339
In5 -0.00035 0.00084 0.00361
In6 0.00185 0.00095 -0.00144
In7 -0.00090 0.00226 -0.00370
In8 0.00077 -0.00064 0.00040
In9 0.00019 0.00014 -0.00017
In10 0.00018 -0.00052 -0.00044
In11 -0.00788 -0.00747 -0.00050
In12 0.00839 0.00418 0.00164
In13 -0.00045 0.00034 0.00268
In14 0.00504 -0.01457 0.02105
In15 0.00012 -0.00043 -0.00142
In16 0.00062 0.00163 -0.01100

In3 moved by -0.00113 -0.00077 0.01494; energy -245367.732605
Si1 0.00048 -0.00046 -0.00007
Si2 0.00003 0.00013 0.00067
Si3 0.00000 -0.00033 0.00063
Si4 -0.00051 0.00049 -0.00087
Si5 -0.00048 -0.00014 -0.00005
Si6 0.00009 0.00051 0.00019
Si7 0.00084 -0.00094 0.00048
Si8 -0.00042 0.00114 0.00048
Si9 0.00007 -0.00006 0.00103
Si10 0.00078 0.00001 0.00058
Si11 -0.00013 -0.00016 -0.00001
Si12 0.00063 -0.00167 -0.00112
Si13 0.00068 -0.00037 -0.00001
Si14 -0.00032 0.00028 -0.00032
Si15 0.00027 -0.00054 0.00095
Si16 -0.00025 0.00041 -0.00067
Si17 -0.00095 0.00055 0.00025
Si18 0.00043 0.00006 0.00020
Si19 0.00048 -0.00007 0.00074
Si20 -0.00075 -0.00010 0.00003
Si21 -0.00006 0.00030 0.00091
Si22 0.00030 -0.00115 0.00023
Si23 -0.00107 0.00021 0.00040
Si24 -0.00054 -0.00043 -0.00001
Ni1 0.00022 -0.00001 0.00000
Ni2 0.00032 -0.00019 0.00091
Ni3 -0.00021 0.00005 -0.00111
Ni4 0.00039 0.00029 0.00064
Ni5 0.00019 -0.00010 -0.00074
Ni6 -0.00067 0.00034 0.00064
Ni7 -0.00113 0.00086 0.00015
Ni8 0.00037 -0.00277 -0.00123
Ni9 -0.00007 0.00015 -0.00069
Ni10 -0.00024 -0.00081 -0.00096
Ni11 0.00222 -0.00003 0.00378
Ni12 -0.00006 0.00075 -0.00144
Ni13 -0.00022 -0.00016 0.00062
Ni14 0.00068 0.00015 0.00016
Ni15 0.00012 0.00066 -0.00160
Ni16 0.00011 0.00063 0.00042
Ni17 0.00034 0.00012 -0.00082
Ni18 -0.00049 -0.00013 0.00088
Ni19 -0.00061 0.00006 -0.00160
Ni20 0.00026 -0.00057 -0.00138
Ni21 -0.00053 0.00052 -0.00042
Ni22 -0.00048 -0.00057 -0.00090
Ni23 0.00018 -0.00002 -0.00084
Ni24 -0.00035 -0.00017 -0.00287
In1 0.00064 -0.00066 0.00006
In2 0.00011 0.00019 -0.00041
In3 -0.00456 0.01464 -0.04125
In4 0.00320 -0.00259 -0.00175
In5 -0.00077 -0.00073 0.00337
In6 0.00025 0.00069 -0.00109
In7 -0.00078 0.00431 0.00379
In8 0.00012 -0.00159 0.00109
In9 0.00020 0.00008 -0.00021
In10 0.00019 -0.00054 -0.00044
In11 -0.00013 0.00028 -0.00053
In12 -0.00175 0.00048 -0.00041
In13 0.00019 0.00009 0.00167
In14 0.00607 -0.01882 0.01807
In15 -0.00111 -0.00061 -0.00173
In16 -0.00182 0.00804 0.02350

In3 moved by 0.00113 0.00077 -0.01494; energy -245367.732755
Si1 0.00025 -0.00034 0.00007
Si2 0.00005 0.00023 0.00087
Si3 0.00007 -0.00033 0.00069
Si4 -0.00045 0.00048 -0.00062
Si5 -0.00037 -0.00024 -0.00046
Si6 0.00014 0.00038 0.00010
Si7 0.00082 -0.00053 0.00041
Si8 -0.00011 0.00060 -0.00070
Si9 0.00044 -0.00029 0.00058
Si10 0.00138 -0.00009 -0.00034
Si11 0.00034 -0.00050 0.00180
Si12 -0.00059 0.00112 0.00064
Si13 0.00058 -0.00025 0.00022
Si14 -0.00044 0.00033 0.00000
Si15 0.00027 -0.00067 0.00100
Si16 -0.00021 0.00046 -0.00058
Si17 -0.00094 0.00042 -0.00006
Si18 0.00045 0.00015 0.00016
Si19 0.00022 -0.00002 0.00054
Si20 -0.00086 0.00020 0.00079
Si21 -0.00004 -0.00003 0.00120
Si22 0.00019 -0.00085 0.00007
Si23 -0.00065 0.00052 -0.00134
Si24 0.00002 -0.00069 -0.00153
Ni1 0.00028 -0.00022 -0.00005
Ni2 0.00056 -0.00022 0.00116
Ni3 -0.00048 0.00051 -0.00126
Ni4 0.00063 0.00032 0.00082
Ni5 0.00014 -0.00004 -0.00085
Ni6 -0.00063 0.00035 0.00052
Ni7 -0.00101 0.00038 0.00192
Ni8 0.00076 -0.00098 -0.00050
Ni9 0.00034 -0.00016 -0.00037
Ni10 -0.00061 -0.00034 -0.00106
Ni11 -0.00144 -0.00084 -0.00178
Ni12 -0.00132 -0.00011 0.00012
Ni13 -0.00011 -0.00019 0.00066
Ni14 0.00067 0.00024 0.00042
Ni15 -0.00022 0.00070 -0.00137
Ni16 0.00016 0.00061 0.00077
Ni17 0.00027 0.00026 -0.00077
Ni18 -0.00049 -0.00019 0.00093
Ni19 -0.00073 0.00057 -0.00037
Ni20 -0.00065 -0.00092 -0.00111
Ni21 0.00004 0.00025 -0.00089
Ni22 -0.00078 -0.00054 -0.00093
Ni23 0.00047 -0.00017 0.00104
Ni24 -0.00010 0.00098 0.00019
In1 0.00051 -0.00061 0.00018
In2 0.00009 0.00018 -0.00032
In3 0.00458 -0.01404 0.04296
In4 -0.00402 0.00303 0.00369
In5 0.00035 0.00228 0.00072
In6 0.00093 0.00013 -0.00138
In7 0.00074 -0.00248 -0.00648
In8 0.00031 0.00127 -0.00064
In9 0.00011 0.00018 -0.00011
In10 0.00027 -0.00055 -0.00035
In11 0.00154 0.00082 0.00095
In12 0.00082 -0.00028 0.00297
In13 -0.00108 0.00056 0.00209
In14 -0.00448 0.01699 -0.01906
In15 0.00051 -0.00013 -0.00189
In16 0.00251 -0.00766 -0.02404

In4 moved by 0.01500 -0.00001 0.00006; energy -245367.732667
Si1 0.00039 -0.00040 0.00004
Si2 0.00016 0.00017 0.00079
Si3 -0.00003 -0.00030 0.00067
Si4 -0.00048 0.00044 -0.00069
Si5 -0.00045 -0.00020 -0.00032
Si6 0.00010 0.00039 0.00013
Si7 0.00062 -0.00059 0.00050
Si8 -0.00012 0.00085 -0.00025
Si9 -0.00012 -0.00010 0.00097
Si10 0.00088 -0.00012 0.00039
Si11 0.00020 -0.00068 0.00076
Si12 0.00038 -0.00087 -0.00061
Si13 0.00062 -0.00021 0.00017
Si14 -0.00039 0.00028 -0.00009
Si15 0.00031 -0.00063 0.00096
Si16 -0.00020 0.00046 -0.00057
Si17 -0.00095 0.00043 0.00012
Si18 0.00046 0.00009 0.00031
Si19 0.00036 -0.00002 0.00055
Si20 -0.00089 0.00016 0.00019
Si21 -0.00008 0.00025 0.00142
Si22 0.00039 -0.00085 0.00015
Si23 -0.00039 0.00029 -0.00123
Si24 0.00106 -0.00032 -0.00054
Ni1 0.00025 -0.00013 -0.00001
Ni2 0.00037 -0.00017 0.00113
Ni3 -0.00027 0.00019 -0.00126
Ni4 0.00066 0.00031 0.00091
Ni5 0.00014 -0.00002 -0.00076
Ni6 -0.00063 0.00041 0.00052
Ni7 -0.00099 0.00046 0.00121
Ni8 0.00098 -0.00201 -0.00121
Ni9 0.00026 -0.00007 -0.00069
Ni10 -0.00035 -0.00055 -0.00106
Ni11 -0.00003 -0.00068 0.00061
Ni12 -0.00047 0.00026 -0.00070
Ni13 -0.00012 -0.00015 0.00073
Ni14 0.00061 0.00022 0.00017
Ni15 -0.00007 0.00064 -0.00149
Ni16 0.00006 0.00066 0.00069
Ni17 0.00031 0.00022 -0.00082
Ni18 -0.00047 -0.00020 0.00091
Ni19 -0.00066 0.00047 -0.00089
Ni20 0.00006 -0.00060 -0.00136
Ni21 -0.00018 0.00031 -0.00057
Ni22 -0.00068 -0.00057 -0.00091
Ni23 0.00004 0.00012 -0.00027
Ni24 -0.00051 0.00046 -0.00144
In1 0.00059 -0.00064 0.00013
In2 0.00004 0.00020 -0.00037
In3 0.00063 -0.01454 0.00372
In4 -0.04547 0.00637 -0.00389
In5 -0.00104 -0.00071 -0.00363
In6 0.00024 0.00159 -0.00257
In7 -0.00017 0.00040 -0.00153
In8 0.00806 0.00386 0.01143
In9 0.00022 0.00013 -0.00010
In10 0.00024 -0.00053 -0.00046
In11 0.03707 -0.00100 -0.00119
In12 0.00159 0.00593 0.00081
In13 0.00061 -0.00041 0.00217
In14 -0.00092 0.00014 0.00135
In15 -0.00010 -0.00030 -0.00241
In16 -0.00170 0.00142 -0.00072

In4 moved by -0.01500 0.00001 -0.00006; energy -245367.732650
Si1 0.00034 -0.00041 -0.00004
Si2 -0.00008 0.00020 0.00076
Si3 0.00010 -0.00035 0.00065
Si4 -0.00048 0.00053 -0.00079
Si5 -0.00041 -0.00019 -0.00018
Si6 0.00013 0.00050 0.00016
Si7 0.00104 -0.00087 0.00039
Si8 -0.00041 0.00088 0.00002
Si9 0.00063 -0.00023 0.00063
Si10 0.00129 0.00005 -0.00017
Si11 0.00001 0.00004 0.00098
Si12 -0.00035 0.00029 0.00010
Si13 0.00063 -0.00042 0.00005
Si14 -0.00036 0.00032 -0.00022
Si15 0.00023 -0.00058 0.00099
Si16 -0.00026 0.00040 -0.00069
Si17 -0.00095 0.00054 0.00006
Si18 0.00042 0.00013 0.00005
Si19 0.00034 -0.00007 0.00072
Si20 -0.00071 -0.00005 0.00063
Si21 -0.00002 0.00001 0.00067
Si22 0.00011 -0.00115 0.00015
Si23 -0.00134 0.00046 0.00027
Si24 -0.00162 -0.00077 -0.00101
Ni1 0.00025 -0.00010 -0.00004
Ni2 0.00051 -0.00023 0.00092
Ni3 -0.00042 0.00036 -0.00111
Ni4 0.00036 0.00031 0.00055
Ni5 0.00018 -0.00012 -0.00082
Ni6 -0.00067 0.00029 0.00065
Ni7 -0.00115 0.00078 0.00090
Ni8 0.00015 -0.00173 -0.00053
Ni9 0.00001 0.00007 -0.00037
Ni10 -0.00050 -0.00061 -0.00096
Ni11 0.00080 -0.00018 0.00141
Ni12 -0.00090 0.00038 -0.00063
Ni13 -0.00021 -0.00021 0.00054
Ni14 0.00075 0.00016 0.00040
Ni15 -0.00002 0.00072 -0.00147
Ni16 0.00021 0.00058 0.00052
Ni17 0.00030 0.00017 -0.00076
Ni18 -0.00051 -0.00012 0.00091
Ni19 -0.00067 0.00017 -0.00105
Ni20 -0.00046 -0.00088 -0.00110
Ni21 -0.00030 0.00047 -0.00074
Ni22 -0.00058 -0.00054 -0.00092
Ni23 0.00062 -0.00030 0.00049
Ni24 0.00007 0.00037 -0.00120
In1 0.00056 -0.00063 0.00011
In2 0.00016 0.00017 -0.00036
In3 -0.00026 0.01363 -0.00212
In4 0.04490 -0.00542 0.00529
In5 0.00063 0.00222 0.00776
In6 0.00098 -0.00077 0.00013
In7 0.00015 0.00124 -0.00150
In8 -0.00786 -0.00437 -0.01133
In9 0.00009 0.00012 -0.00022
In10 0.00022 -0.00056 -0.00033
In11 -0.03554 0.00213 0.00231
In12 -0.00260 -0.00574 0.00160
In13 -0.00149 0.00109 0.00162
In14 0.00225 -0.00114 -0.00302
In15 -0.00051 -0.00043 -0.00123
In16 0.00221 -0.00062 0.00153

In4 moved by -0.00337 0.01462 -0.00001; energy -245367.732638
Si1 0.00029 -0.00032 -0.00008
Si2 0.00007 0.00014 0.00075
Si3 0.00004 -0.00034 0.00063
Si4 -0.00048 0.00053 -0.00076
Si5 -0.00037 -0.00019 -0.00032
Si6 0.00013 0.00044 0.00011
Si7 0.00073 -0.00074 0.00052
Si8 -0.00015 0.00073 -0.00024
Si9 0.00016 -0.00007 0.00092
Si10 0.00091 -0.00010 -0.00005
Si11 -0.00025 -0.00031 0.00177
Si12 -0.00003 0.00009 -0.00051
Si13 0.00058 -0.00031 0.00002
Si14 -0.00038 0.00034 -0.00009
Si15 0.00027 -0.00054 0.00101
Si16 -0.00024 0.00038 -0.00065
Si17 -0.00093 0.00053 0.00014
Si18 0.00048 0.00006 0.00014
Si19 0.00043 -0.00011 0.00070
Si20 -0.00066 -0.00004 0.00036
Si21 0.00003 0.00003 0.00090
Si22 0.00042 -0.00101 0.00006
Si23 -0.00053 0.00037 -0.00068
Si24 -0.00072 -0.00047 -0.00032
Ni1 0.00028 -0.00015 -0.00002
Ni2 0.00038 -0.00018 0.00108
Ni3 -0.00039 0.00038 -0.00118
Ni4 0.00050 0.00029 0.00085
Ni5 0.00020 -0.00009 -0.00081
Ni6 -0.00067 0.00036 0.00059
Ni7 -0.00091 0.00051 0.00027
Ni8 0.00047 -0.00188 -0.00111
Ni9 0.00018 -0.00002 -0.00060
Ni10 -0.00046 -0.00056 -0.00115
Ni11 -0.00044 -0.00074 -0.00040
Ni12 -0.00071 0.00033 -0.00068
Ni13 -0.00005 -0.00018 0.00055
Ni14 0.00066 0.00022 0.00038
Ni15 -0.00016 0.00071 -0.00132
Ni16 0.00014 0.00057 0.00069
Ni17 0.00031 0.00017 -0.00083
Ni18 -0.00054 -0.00015 0.00086
Ni19 -0.00054 0.00039 -0.00121
Ni20 -0.00013 -0.00074 -0.00112
Ni21 -0.00029 0.00039 -0.00069
Ni22 -0.00071 -0.00056 -0.00097
Ni23 0.00003 -0.00101 -0.00030
Ni24 -0.00015 0.00040 -0.00104
In1 0.00060 -0.00063 0.00013
In2 0.00009 0.00017 -0.00036
In3 -0.01376 0.03731 -0.00160
In4 0.01510 -0.04600 0.01149
In5 -0.00053 -0.00060 0.00720
In6 0.00133 0.00025 -0.00204
In7 -0.00040 0.00094 -0.00219
In8 0.00098 -0.00135 0.00224
In9 0.00015 0.00011 -0.00022
In10 0.00019 -0.00052 -0.00035
In11 -0.00847 -0.00396 -0.00100
In12 0.00453 0.00477 0.00165
In13 -0.00111 0.00080 0.00159
In14 0.00272 -0.00179 0.00702
In15 -0.00006 -0.00016 -0.00172
In16 0.00184 0.01313 -0.01804

In4 moved by 0.00337 -0.01462 0.00001; energy -245367.732625
Si1 0.00043 -0.00048 0.00008
Si2 0.00002 0.00023 0.00079
Si3 0.00003 -0.00031 0.00069
Si4 -0.00048 0.00044 -0.00073
Si5 -0.00048 -0.00019 -0.00019
Si6 0.00010 0.00044 0.00018
Si7 0.00093 -0.00072 0.00036
Si8 -0.00038 0.00100 0.00001
Si9 0.00034 -0.00024 0.00069
Si10 0.00125 0.00002 0.00028
Si11 0.00046 -0.00034 -0.00003
Si12 0.00009 -0.00069 -0.00001
Si13 0.00067 -0.00032 0.00019
Si14 -0.00037 0.00026 -0.00021
Si15 0.00026 -0.00067 0.00094
Si16 -0.00022 0.00048 -0.00060
Si17 -0.00096 0.00044 0.00004
Si18 0.00041 0.00015 0.00022
Si19 0.00027 0.00001 0.00058
Si20 -0.00095 0.00015 0.00047
Si21 -0.00015 0.00023 0.00120
Si22 0.00008 -0.00098 0.00024
Si23 -0.00119 0.00037 -0.00028
Si24 0.00020 -0.00060 -0.00124
Ni1 0.00022 -0.00008 -0.00003
Ni2 0.00050 -0.00023 0.00098
Ni3 -0.00030 0.00018 -0.00119
Ni4 0.00053 0.00032 0.00061
Ni5 0.00012 -0.00004 -0.00077
Ni6 -0.00063 0.00034 0.00059
Ni7 -0.00123 0.00074 0.00185
Ni8 0.00066 -0.00187 -0.00063
Ni9 0.00009 0.00002 -0.00045
Ni10 -0.00039 -0.00059 -0.00087
Ni11 0.00119 -0.00013 0.00241
Ni12 -0.00066 0.00033 -0.00067
Ni13 -0.00028 -0.00017 0.00073
Ni14 0.00069 0.00016 0.00019
Ni15 0.00007 0.00065 -0.00165
Ni16 0.00013 0.00066 0.00051
Ni17 0.00030 0.00021 -0.00075
Ni18 -0.00044 -0.00016 0.00096
Ni19 -0.00080 0.00025 -0.00075
Ni20 -0.00027 -0.00075 -0.00134
Ni21 -0.00020 0.00038 -0.00063
Ni22 -0.00055 -0.00054 -0.00087
Ni23 0.00064 0.00082 0.00049
Ni24 -0.00027 0.00043 -0.00158
In1 0.00055 -0.00064 0.00012
In2 0.00010 0.00020 -0.00037
In3 0.01480 -0.03860 0.00377
In4 -0.01660 0.04672 -0.00970
In5 0.00009 0.00214 -0.00309
In6 -0.00012 0.00058 -0.00041
In7 0.00039 0.00071 -0.00086
In8 -0.00049 0.00106 -0.00169
In9 0.00015 0.00014 -0.00010
In10 0.00027 -0.00056 -0.00044
In11 0.00992 0.00511 0.00138
In12 -0.00569 -0.00467 0.00078
In13 0.00023 -0.00014 0.00220
In14 -0.00136 0.00076 -0.00854
In15 -0.00053 -0.00058 -0.00193
In16 -0.00120 -0.01182 0.01809

In4 moved by -0.00113 -0.00077 0.01494; energy -245367.732699
Si1 0.00046 -0.00044 -0.00023
Si2 0.00012 0.00012 0.00078
Si3 -0.00001 -0.00037 0.00055
Si4 -0.00052 0.00050 -0.00080
Si5 -0.00043 -0.00019 -0.00030
Si6 0.00004 0.00043 0.00017
Si7 0.00071 -0.00065 0.00079
Si8 -0.00047 0.00050 -0.00001
Si9 -0.00091 0.00027 0.00166
Si10 0.00095 -0.00001 0.00017
Si11 -0.00021 -0.00085 0.00130
Si12 -0.00091 -0.00114 0.00013
Si13 0.00066 -0.00041 -0.00011
Si14 -0.00035 0.00028 -0.00018
Si15 0.00030 -0.00060 0.00097
Si16 -0.00026 0.00044 -0.00072
Si17 -0.00098 0.00047 0.00004
Si18 0.00047 0.00014 0.00011
Si19 0.00040 -0.00019 0.00072
Si20 -0.00042 0.00023 0.00048
Si21 0.00070 0.00010 0.00121
Si22 0.00049 -0.00093 0.00013
Si23 -0.00054 0.00045 0.00015
Si24 0.00084 -0.00063 0.00007
Ni1 0.00015 -0.00011 0.00003
Ni2 0.00044 -0.00016 0.00117
Ni3 -0.00034 0.00026 -0.00131
Ni4 0.00034 0.00049 0.00045
Ni5 0.00023 -0.00011 -0.00079
Ni6 -0.00064 0.00034 0.00054
Ni7 -0.00073 0.00001 0.00050
Ni8 0.00001 -0.00179 -0.00401
Ni9 0.00011 0.00001 -0.00048
Ni10 -0.00049 -0.00058 -0.00121
Ni11 -0.00099 -0.00132 -0.00060
Ni12 -0.00067 0.00029 -0.00084
Ni13 -0.00007 -0.00027 0.00072
Ni14 0.00061 0.00022 0.00039
Ni15 -0.00020 0.00068 -0.00132
Ni16 0.00030 0.00055 0.00083
Ni17 0.00034 0.00016 -0.00085
Ni18 -0.00048 -0.00014 0.00091
Ni19 -0.00071 0.00033 -0.00167
Ni20 -0.00011 -0.00077 -0.00069
Ni21 -0.00024 0.00039 -0.00060
Ni22 -0.00073 -0.00047 -0.00147
Ni23 0.00008 -0.00035 -0.00186
Ni24 -0.00040 0.00025 -0.00131
In1 0.00057 -0.00061 0.00012
In2 0.00014 0.00019 -0.00040
In3 0.00404 -0.00327 -0.00198
In4 -0.00173 0.01158 -0.03747
In5 -0.00539 0.00649 0.01385
In6 -0.00001 -0.00054 -0.00010
In7 -0.00058 -0.00023 -0.00032
In8 0.00636 0.00261 0.00629
In9 0.00013 0.00013 -0.00026
In10 0.00023 -0.00057 -0.00040
In11 0.00173 0.00025 -0.00072
In12 -0.00222 -0.00020 0.00001
In13 0.00000 0.00021 0.00284
In14 0.00208 0.00483 0.01366
In15 -0.00019 -0.00054 -0.00225
In16 -0.00113 -0.01575 0.01354

In4 moved by 0.00113 0.00077 -0.01494; energy -245367.732709
Si1 0.00027 -0.00036 0.00024
Si2 -0.00004 0.00024 0.00077
Si3 0.00008 -0.00029 0.00077
Si4 -0.00044 0.00047 -0.00068
Si5 -0.00043 -0.00020 -0.00021
Si6 0.00020 0.00045 0.00013
Si7 0.00096 -0.00081 0.00010
Si8 -0.00005 0.00125 -0.00023
Si9 0.00142 -0.00060 -0.00006
Si10 0.00121 -0.00006 0.00007
Si11 0.00042 0.00018 0.00040
Si12 0.00098 0.00058 -0.00072
Si13 0.00059 -0.00022 0.00032
Si14 -0.00041 0.00033 -0.00013
Si15 0.00024 -0.00061 0.00098
Si16 -0.00020 0.00042 -0.00054
Si17 -0.00092 0.00049 0.00014
Si18 0.00041 0.00008 0.00025
Si19 0.00030 0.00009 0.00055
Si20 -0.00119 -0.00013 0.00034
Si21 -0.00082 0.00016 0.00090
Si22 0.00001 -0.00106 0.00017
Si23 -0.00119 0.00030 -0.00111
Si24 -0.00140 -0.00047 -0.00166
Ni1 0.00035 -0.00012 -0.00009
Ni2 0.00044 -0.00024 0.00089
Ni3 -0.00035 0.00030 -0.00106
Ni4 0.00070 0.00012 0.00104
Ni5 0.00009 -0.00003 -0.00078
Ni6 -0.00066 0.00035 0.00063
Ni7 -0.00141 0.00123 0.00164
Ni8 0.00112 -0.00195 0.00232
Ni9 0.00016 -0.00002 -0.00058
Ni10 -0.00036 -0.00058 -0.00080
Ni11 0.00175 0.00044 0.00259
Ni12 -0.00071 0.00037 -0.00052
Ni13 -0.00026 -0.00009 0.00055
Ni14 0.00075 0.00016 0.00018
Ni15 0.00012 0.00068 -0.00165
Ni16 -0.00003 0.00069 0.00037
Ni17 0.00026 0.00023 -0.00073
Ni18 -0.00050 -0.00018 0.00091
Ni19 -0.00063 0.00031 -0.00027
Ni20 -0.00029 -0.00071 -0.00177
Ni21 -0.00024 0.00038 -0.00071
Ni22 -0.00053 -0.00064 -0.00036
Ni23 0.00058 0.00018 0.00208
Ni24 -0.00004 0.00058 -0.00136
In1 0.00057 -0.00066 0.00013
In2 0.00006 0.00017 -0.00033
In3 -0.00361 0.00264 0.00343
In4 0.00088 -0.01184 0.04002
In5 0.00520 -0.00526 -0.01040
In6 0.00119 0.00131 -0.00230
In7 0.00059 0.00186 -0.00267
In8 -0.00612 -0.00303 -0.00590
In9 0.00018 0.00013 -0.00005
In10 0.00022 -0.00051 -0.00039
In11 -0.00041 0.00091 0.00100
In12 0.00121 0.00041 0.00242
In13 -0.00089 0.00047 0.00093
In14 -0.00062 -0.00545 -0.01457
In15 -0.00041 -0.00017 -0.00136
In16 0.00168 0.01733 -0.01328

In5 moved by 0.01500 -0.00001 0.00006; energy -245367.732621
Si1 0.00050 -0.00038 0.00011
Si2 0.00007 0.00011 0.00076
Si3 0.00002 -0.00035 0.00053
Si4 -0.00063 0.00062 -0.00064
Si5 -0.00042 -0.00024 -0.00020
Si6 0.00007 0.00046 0.00008
Si7 0.00085 -0.00065 0.00030
Si8 -0.00033 0.00079 0.00010
Si9 0.00270 0.00042 -0.00101
Si10 0.00108 0.00004 -0.00003
Si11 0.00022 -0.00048 0.00123
Si12 -0.00236 -0.00213 -0.00073
Si13 0.00073 -0.00048 0.00009
Si14 -0.00032 0.00034 -0.00014
Si15 0.00022 -0.00053 0.00087
Si16 -0.00017 0.00026 -0.00057
Si17 -0.00091 0.00062 0.00025
Si18 0.00044 0.00010 0.00018
Si19 0.00035 -0.00007 0.00048
Si20 -0.00060 0.00061 0.00105
Si21 0.00070 -0.00132 0.00323
Si22 0.00026 -0.00099 0.00000
Si23 -0.00094 0.00053 -0.00032
Si24 0.00957 0.00218 0.00940
Ni1 0.00022 -0.00007 0.00019
Ni2 0.00045 -0.00016 0.00102
Ni3 -0.00026 -0.00001 -0.00134
Ni4 0.00044 0.00019 0.00043
Ni5 0.00017 -0.00009 -0.00085
Ni6 -0.00053 0.00027 0.00048
Ni7 -0.00102 0.00053 0.00091
Ni8 0.00095 -0.00306 0.00617
Ni9 0.00009 0.00013 -0.00047
Ni10 -0.00038 -0.00056 -0.00089
Ni11 0.00029 -0.00043 0.00067
Ni12 -0.00084 0.00007 -0.00070
Ni13 -0.00021 -0.00017 0.00017
Ni14 0.00064 0.00014 0.00037
Ni15 -0.00016 0.00106 -0.00114
Ni16 0.00029 0.00046 -0.00013
Ni17 0.00035 0.00016 -0.00073
Ni18 -0.00057 -0.00024 0.00075
Ni19 -0.00071 0.00025 -0.00085
Ni20 0.00003 -0.00059 -0.00205
Ni21 -0.00023 0.00038 -0.00062
Ni22 -0.00059 -0.00066 -0.00087
Ni23 0.00099 0.00136 0.00199
Ni24 -0.00009 0.00041 -0.00081
In1 0.00056 -0.00055 0.00011
In2 0.00009 0.00013 -0.00037
In3 -0.00024 -0.00031 0.00018
In4 -0.00124 -0.00027 -0.00443
In5 -0.05086 0.00878 -0.01654
In6 0.00097 0.00060 -0.00158
In7 -0.00022 0.00084 -0.00162
In8 0.03806 -0.00265 0.00486
In9 0.00017 0.00014 -0.00021
In10 0.00025 -0.00056 -0.00037
In11 0.00117 0.00047 0.00156
In12 -0.00022 0.00034 0.00030
In13 0.00345 0.00744 0.00176
In14 0.00053 -0.00119 -0.00109
In15 -0.00024 -0.00032 -0.00203
In16 -0.00262 -0.01170 0.00273

In5 moved by -0.01500 0.00001 -0.00006; energy -245367.732618
Si1 0.00023 -0.00042 -0.00010
Si2 0.00001 0.00025 0.00078
Si3 0.00005 -0.00031 0.00078
Si4 -0.00033 0.00035 -0.00083
Si5 -0.00043 -0.00014 -0.00032
Si6 0.00017 0.00043 0.00021
Si7 0.00080 -0.00081 0.00058
Si8 -0.00020 0.00095 -0.00033
Si9 -0.00219 -0.00075 0.00264
Si10 0.00109 -0.00011 0.00024
Si11 -0.00001 -0.00017 0.00050
Si12 0.00240 0.00144 0.00032
Si13 0.00052 -0.00015 0.00012
Si14 -0.00043 0.00027 -0.00016
Si15 0.00031 -0.00068 0.00107
Si16 -0.00029 0.00061 -0.00069
Si17 -0.00099 0.00035 -0.00006
Si18 0.00044 0.00011 0.00017
Si19 0.00036 -0.00002 0.00080
Si20 -0.00101 -0.00050 -0.00023
Si21 -0.00081 0.00160 -0.00114
Si22 0.00023 -0.00100 0.00029
Si23 -0.00079 0.00021 -0.00064
Si24 -0.01051 -0.00343 -0.01146
Ni1 0.00026 -0.00015 -0.00026
Ni2 0.00043 -0.00024 0.00104
Ni3 -0.00042 0.00056 -0.00103
Ni4 0.00058 0.00042 0.00104
Ni5 0.00015 -0.00005 -0.00073
Ni6 -0.00077 0.00043 0.00069
Ni7 -0.00112 0.00072 0.00122
Ni8 0.00025 -0.00068 -0.00773
Ni9 0.00018 -0.00014 -0.00059
Ni10 -0.00047 -0.00059 -0.00112
Ni11 0.00047 -0.00045 0.00136
Ni12 -0.00052 0.00057 -0.00063
Ni13 -0.00012 -0.00018 0.00111
Ni14 0.00072 0.00025 0.00021
Ni15 0.00008 0.00031 -0.00183
Ni16 -0.00002 0.00078 0.00134
Ni17 0.00026 0.00023 -0.00085
Ni18 -0.00041 -0.00007 0.00106
Ni19 -0.00062 0.00037 -0.00110
Ni20 -0.00041 -0.00089 -0.00042
Ni21 -0.00025 0.00039 -0.00069
Ni22 -0.00067 -0.00045 -0.00096
Ni23 -0.00031 -0.00151 -0.00175
Ni24 -0.00034 0.00041 -0.00183
In1 0.00059 -0.00071 0.00014
In2 0.00010 0.00023 -0.00036
In3 0.00066 -0.00036 0.00136
In4 0.00043 0.00072 0.00628
In5 0.04979 -0.00716 0.01999
In6 0.00025 0.00022 -0.00087
In7 0.00021 0.00080 -0.00141
In8 -0.03670 0.00229 -0.00358
In9 0.00014 0.00012 -0.00010
In10 0.00021 -0.00053 -0.00042
In11 0.00032 0.00070 -0.00113
In12 -0.00079 -0.00016 0.00216
In13 -0.00430 -0.00675 0.00203
In14 0.00080 0.00021 -0.00049
In15 -0.00036 -0.00040 -0.00162
In16 0.00308 0.01268 -0.00207

In5 moved by -0.00337 0.01462 -0.00001; energy -245367.732492
Si1 0.00028 -0.00034 0.00017
Si2 0.00004 0.00024 0.00073
Si3 0.00002 -0.00034 0.00072
Si4 -0.00043 0.00040 -0.00080
Si5 -0.00039 -0.00012 -0.00035
Si6 0.00015 0.00041 0.00009
Si7 0.00095 -0.00082 0.00054
Si8 0.00022 0.00125 -0.00080
Si9 -0.00069 0.00209 0.00372
Si10 0.00121 0.00009 0.00015
Si11 0.00025 -0.00039 0.00078
Si12 0.00019 0.01793 -0.01513
Si13 0.00082 -0.00014 0.00017
Si14 -0.00042 0.00030 -0.00020
Si15 0.00027 -0.00061 0.00103
Si16 -0.00037 0.00043 -0.00066
Si17 -0.00091 0.00052 -0.00003
Si18 0.00046 0.00012 0.00019
Si19 0.00035 0.00007 0.00067
Si20 -0.00070 -0.00030 0.00077
Si21 -0.00197 0.00210 -0.00051
Si22 0.00010 -0.00117 0.00016
Si23 -0.00108 0.00055 -0.00055
Si24 -0.00049 -0.00219 -0.00081
Ni1 0.00034 -0.00003 -0.00013
Ni2 0.00042 -0.00024 0.00097
Ni3 -0.00053 0.00035 -0.00133
Ni4 0.00052 0.00010 0.00103
Ni5 0.00015 -0.00008 -0.00069
Ni6 -0.00073 0.00031 0.00065
Ni7 -0.00115 0.00059 0.00126
Ni8 -0.00113 -0.00394 -0.00602
Ni9 0.00009 -0.00005 -0.00055
Ni10 -0.00045 -0.00053 -0.00103
Ni11 0.00059 -0.00019 0.00117
Ni12 -0.00072 0.00033 -0.00076
Ni13 -0.00015 -0.00030 0.00098
Ni14 0.00070 0.00021 0.00018
Ni15 0.00027 0.00061 -0.00133
Ni16 -0.00023 0.00068 0.00095
Ni17 0.00031 0.00023 -0.00077
Ni18 -0.00058 -0.00014 0.00101
Ni19 -0.00064 0.00037 -0.00101
Ni20 -0.00091 -0.00091 -0.00053
Ni21 -0.00013 0.00037 -0.00067
Ni22 -0.00063 -0.00056 -0.00084
Ni23 0.00347 0.00510 0.00563
Ni24 -0.00019 0.00040 -0.00138
In1 0.00061 -0.00068 0.00015
In2 0.00012 0.00023 -0.00032
In3 0.00027 -0.00042 -0.00057
In4 -0.00169 -0.00139 0.00769
In5 0.01876 -0.06423 0.01640
In6 0.00034 0.00030 -0.00111
In7 0.00011 0.00104 -0.00149
In8 -0.01011 -0.00448 -0.00205
In9 0.00013 0.00013 -0.00014
In10 0.00020 -0.00053 -0.00044
In11 0.00075 0.00090 0.00030
In12 -0.00055 0.00062 0.00085
In13 0.00566 0.00508 0.00141
In14 0.00075 -0.00018 -0.00059
In15 -0.00035 -0.00040 -0.00185
In16 -0.01156 0.04123 -0.00509

In5 moved by 0.00337 -0.01462 0.00001; energy -245367.732484
Si1 0.00045 -0.00047 -0.00017
Si2 0.00005 0.00012 0.00082
Si3 0.00005 -0.00032 0.00060
Si4 -0.00053 0.00057 -0.00068
Si5 -0.00047 -0.00027 -0.00016
Si6 0.00009 0.00048 0.00020
Si7 0.00071 -0.00065 0.00034
Si8 -0.00076 0.00047 0.00056
Si9 0.00124 -0.00241 -0.00211
Si10 0.00096 -0.00017 0.00007
Si11 -0.00002 -0.00026 0.00097
Si12 -0.00010 -0.01777 0.01380
Si13 0.00044 -0.00049 0.00004
Si14 -0.00033 0.00031 -0.00011
Si15 0.00026 -0.00060 0.00092
Si16 -0.00009 0.00044 -0.00060
Si17 -0.00099 0.00045 0.00021
Si18 0.00043 0.00009 0.00016
Si19 0.00035 -0.00016 0.00061
Si20 -0.00092 0.00043 0.00004
Si21 0.00186 -0.00186 0.00259
Si22 0.00039 -0.00082 0.00014
Si23 -0.00066 0.00019 -0.00041
Si24 0.00001 0.00111 -0.00069
Ni1 0.00015 -0.00020 0.00007
Ni2 0.00046 -0.00016 0.00109
Ni3 -0.00018 0.00020 -0.00104
Ni4 0.00051 0.00051 0.00044
Ni5 0.00017 -0.00006 -0.00089
Ni6 -0.00057 0.00038 0.00052
Ni7 -0.00099 0.00065 0.00085
Ni8 0.00226 0.00013 0.00449
Ni9 0.00018 0.00004 -0.00052
Ni10 -0.00039 -0.00063 -0.00098
Ni11 0.00018 -0.00068 0.00086
Ni12 -0.00065 0.00031 -0.00058
Ni13 -0.00018 -0.00005 0.00029
Ni14 0.00065 0.00017 0.00039
Ni15 -0.00036 0.00074 -0.00162
Ni16 0.00050 0.00056 0.00026
Ni17 0.00029 0.00015 -0.00082
Ni18 -0.00040 -0.00018 0.00081
Ni19 -0.00070 0.00026 -0.00095
Ni20 0.00054 -0.00059 -0.00193
Ni21 -0.00035 0.00040 -0.00064
Ni22 -0.00063 -0.00055 -0.00100
Ni23 -0.00298 -0.00564 -0.00592
Ni24 -0.00024 0.00043 -0.00124
In1 0.00053 -0.00059 0.00009
In2 0.00008 0.00014 -0.00041
In3 0.00014 -0.00023 0.00212
In4 0.00084 0.00179 -0.00582
In5 -0.01926 0.06633 -0.01205
In6 0.00087 0.00053 -0.00135
In7 -0.00012 0.00061 -0.00153
In8 0.01043 0.00419 0.00249
In9 0.00017 0.00012 -0.00018
In10 0.00026 -0.00056 -0.00035
In11 0.00072 0.00024 0.00012
In12 -0.00045 -0.00041 0.00161
In13 -0.00649 -0.00442 0.00239
In14 0.00060 -0.00081 -0.00098
In15 -0.00025 -0.00032 -0.00180
In16 0.01224 -0.04122 0.00656

In5 moved by -0.00113 -0.00077 0.01494; energy -245367.732437
Si1 0.00035 -0.00049 0.00026
Si2 0.00007 0.00014 0.00066
Si3 0.00012 -0.00037 0.00073
Si4 -0.00046 0.00057 -0.00054
Si5 -0.00040 -0.00021 -0.00015
Si6 0.00014 0.00049 0.00009
Si7 0.00080 -0.00073 0.00046
Si8 -0.00156 -0.00038 0.00269
Si9 -0.00203 0.00115 0.00696
Si10 0.00116 0.00001 0.00016
Si11 -0.00007 -0.00028 0.00095
Si12 -0.00138 -0.01418 0.00747
Si13 0.00071 -0.00037 0.00048
Si14 -0.00034 0.00029 -0.00026
Si15 0.00024 -0.00059 0.00098
Si16 -0.00023 0.00049 -0.00063
Si17 -0.00104 0.00052 0.00018
Si18 0.00037 0.00008 0.00019
Si19 0.00030 0.00000 0.00069
Si20 -0.00011 0.00119 0.00314
Si21 0.00359 0.00000 0.00404
Si22 0.00029 -0.00108 0.00039
Si23 -0.00116 0.00035 -0.00043
Si24 0.00832 0.00133 0.00251
Ni1 0.00018 -0.00007 -0.00016
Ni2 0.00047 -0.00025 0.00101
Ni3 -0.00100 0.00089 -0.00215
Ni4 0.00052 0.00020 -0.00070
Ni5 0.00013 -0.00010 -0.00080
Ni6 -0.00067 0.00025 0.00064
Ni7 -0.00116 0.00072 0.00094
Ni8 0.00406 -0.00365 0.03462
Ni9 0.00002 0.00011 -0.00038
Ni10 -0.00042 -0.00059 -0.00103
Ni11 0.00098 -0.00065 0.00129
Ni12 -0.00082 0.00028 -0.00079
Ni13 -0.00024 -0.00021 0.00075
Ni14 0.00070 0.00018 0.00040
Ni15 -0.00006 0.00076 -0.00131
Ni16 0.00024 0.00028 0.00107
Ni17 0.00032 0.00020 -0.00083
Ni18 -0.00047 -0.00009 0.00086
Ni19 -0.00062 0.00031 -0.00075
Ni20 0.00085 -0.00193 -0.00140
Ni21 -0.00029 0.00040 -0.00068
Ni22 -0.00058 -0.00063 -0.00068
Ni23 0.00046 0.00654 0.00450
Ni24 -0.00019 0.00078 -0.00163
In1 0.00056 -0.00062 0.00014
In2 0.00012 0.00017 -0.00023
In3 0.00013 -0.00193 0.00216
In4 -0.00614 0.00445 0.01329
In5 -0.01410 0.01354 -0.07704
In6 0.00037 0.00006 -0.00074
In7 0.00010 0.00088 -0.00087
In8 0.00494 -0.00113 -0.00136
In9 0.00014 0.00013 -0.00019
In10 0.00025 -0.00057 -0.00026
In11 0.00234 0.00021 0.00060
In12 -0.00059 0.00027 0.00205
In13 -0.00104 -0.00017 0.00054
In14 0.00067 -0.00063 -0.00045
In15 -0.00021 -0.00028 -0.00125
In16 0.00240 -0.00608 -0.00018

In5 moved by 0.00113 0.00077 -0.01494; energy -245367.732358
Si1 0.00038 -0.00032 -0.00026
Si2 0.00001 0.00023 0.00089
Si3 -0.00005 -0.00029 0.00059
Si4 -0.00050 0.00040 -0.00094
Si5 -0.00045 -0.00018 -0.00036
Si6 0.00009 0.00039 0.00019
Si7 0.00086 -0.00074 0.00043
Si8 0.00104 0.00214 -0.00297
Si9 0.00262 -0.00154 -0.00547
Si10 0.00101 -0.00010 0.00006
Si11 0.00028 -0.00036 0.00080
Si12 0.00141 0.01421 -0.00822
Si13 0.00055 -0.00026 -0.00027
Si14 -0.00041 0.00032 -0.00004
Si15 0.00030 -0.00063 0.00097
Si16 -0.00024 0.00038 -0.00063
Si17 -0.00086 0.00044 0.00000
Si18 0.00052 0.00013 0.00016
Si19 0.00040 -0.00011 0.00059
Si20 -0.00152 -0.00110 -0.00236
Si21 -0.00374 0.00027 -0.00199
Si22 0.00020 -0.00090 -0.00009
Si23 -0.00058 0.00038 -0.00051
Si24 -0.00906 -0.00248 -0.00409
Ni1 0.00031 -0.00016 0.00010
Ni2 0.00041 -0.00016 0.00105
Ni3 0.00033 -0.00035 -0.00024
Ni4 0.00049 0.00043 0.00214
Ni5 0.00019 -0.00004 -0.00078
Ni6 -0.00063 0.00045 0.00052
Ni7 -0.00097 0.00052 0.00118
Ni8 -0.00343 0.00017 -0.03915
Ni9 0.00025 -0.00011 -0.00069
Ni10 -0.00043 -0.00057 -0.00099
Ni11 -0.00022 -0.00023 0.00072
Ni12 -0.00056 0.00036 -0.00055
Ni13 -0.00009 -0.00014 0.00053
Ni14 0.00065 0.00021 0.00017
Ni15 -0.00003 0.00060 -0.00165
Ni16 0.00003 0.00095 0.00012
Ni17 0.00028 0.00019 -0.00076
Ni18 -0.00051 -0.00022 0.00096
Ni19 -0.00071 0.00032 -0.00122
Ni20 -0.00125 0.00045 -0.00107
Ni21 -0.00019 0.00037 -0.00063
Ni22 -0.00068 -0.00047 -0.00116
Ni23 0.00011 -0.00706 -0.00450
Ni24 -0.00024 0.00005 -0.00101
In1 0.00058 -0.00065 0.00011
In2 0.00008 0.00019 -0.00050
In3 0.00030 0.00125 -0.00056
In4 0.00503 -0.00371 -0.01073
In5 0.01483 -0.01268 0.08427
In6 0.00085 0.00076 -0.00171
In7 -0.00010 0.00076 -0.00215
In8 -0.00468 0.00077 0.00169
In9 0.00016 0.00013 -0.00013
In10 0.00022 -0.00052 -0.00053
In11 -0.00085 0.00095 -0.00016
In12 -0.00043 -0.00008 0.00039
In13 0.00014 0.00083 0.00326
In14 0.00067 -0.00038 -0.00113
In15 -0.00038 -0.00044 -0.00239
In16 -0.00181 0.00699 0.00067

In6 moved by 0.01500 -0.00001 0.00006; energy -245367.732656
Si1 0.00038 -0.00042 0.00004
Si2 -0.00015 0.00019 0.00050
Si3 0.00014 -0.00045 0.00060
Si4 -0.00051 0.00052 -0.00065
Si5 -0.00040 -0.00020 -0.00016
Si6 0.00005 0.00043 0.00021
Si7 0.00096 -0.00084 0.00050
Si8 -0.00035 0.00091 0.00009
Si9 0.00026 -0.00017 0.00097
Si10 0.00188 0.00012 0.00088
Si11 0.00261 0.00023 0.00070
Si12 0.00016 -0.00048 -0.00023
Si13 0.00063 -0.00032 0.00018
Si14 -0.00034 0.00036 -0.00050
Si15 0.00024 -0.00063 0.00098
Si16 -0.00022 0.00042 -0.00055
Si17 -0.00097 0.00050 0.00028
Si18 0.00044 0.00017 0.00018
Si19 0.00013 0.00007 0.00061
Si20 -0.00069 0.00004 0.00049
Si21 -0.00004 0.00009 0.00119
Si22 -0.00083 -0.00140 -0.00132
Si23 -0.00125 -0.00186 -0.00793
Si24 -0.00054 -0.00045 -0.00019
Ni1 0.00025 -0.00011 -0.00012
Ni2 0.00048 -0.00016 0.00099
Ni3 -0.00034 0.00025 -0.00130
Ni4 0.00042 0.00031 0.00049
Ni5 0.00019 -0.00004 -0.00079
Ni6 -0.00064 0.00033 0.00064
Ni7 -0.00159 0.00088 0.00114
Ni8 0.00054 -0.00192 -0.00132
Ni9 0.00016 0.00007 -0.00029
Ni10 -0.00037 -0.00063 -0.00071
Ni11 0.00688 0.01293 -0.01076
Ni12 -0.00202 0.00027 -0.00036
Ni13 -0.00016 -0.00016 0.00049
Ni14 0.00067 0.00020 0.00065
Ni15 -0.00010 0.00073 -0.00155
Ni16 0.00019 0.00059 0.00051
Ni17 0.00029 0.00029 -0.00081
Ni18 -0.00051 -0.00014 0.00078
Ni19 -0.00115 -0.00007 -0.00134
Ni20 -0.00008 -0.00063 -0.00165
Ni21 -0.00007 0.00044 -0.00047
Ni22 -0.00057 -0.00044 -0.00128
Ni23 0.00033 -0.00004 -0.00025
Ni24 0.00061 -0.00125 -0.00314
In1 0.00054 -0.00056 0.00013
In2 0.00015 0.00009 -0.00028
In3 0.00548 -0.00044 0.00078
In4 -0.00081 0.00086 0.00031
In5 0.00015 0.00057 0.00185
In6 -0.04988 -0.00053 0.00199
In7 0.03657 0.00140 0.00983
In8 0.00069 -0.00010 -0.00016
In9 0.00018 0.00013 -0.00026
In10 0.00027 -0.00058 -0.00029
In11 0.00355 -0.00873 0.01038
In12 -0.00303 0.00126 0.00139
In13 -0.00034 0.00037 0.00199
In14 0.00433 0.00559 -0.00121
In15 -0.00268 -0.00853 -0.00291
In16 -0.00017 0.00064 0.00007

In6 moved by -0.01500 0.00001 -0.00006; energy -245367.732590
Si1 0.00035 -0.00038 -0.00003
Si2 0.00023 0.00017 0.00104
Si3 -0.00007 -0.00021 0.00072
Si4 -0.00045 0.00044 -0.00083
Si5 -0.00045 -0.00019 -0.00035
Si6 0.00018 0.00045 0.00008
Si7 0.00070 -0.00063 0.00039
Si8 -0.00018 0.00083 -0.00032
Si9 0.00026 -0.00016 0.00064
Si10 0.00030 -0.00021 -0.00064
Si11 -0.00239 -0.00086 0.00105
Si12 -0.00010 -0.00010 -0.00029
Si13 0.00062 -0.00031 0.00004
Si14 -0.00042 0.00025 0.00020
Si15 0.00030 -0.00058 0.00098
Si16 -0.00023 0.00044 -0.00070
Si17 -0.00093 0.00047 -0.00010
Si18 0.00044 0.00004 0.00017
Si19 0.00057 -0.00017 0.00066
Si20 -0.00092 0.00007 0.00034
Si21 -0.00007 0.00017 0.00091
Si22 0.00134 -0.00059 0.00164
Si23 -0.00044 0.00257 0.00701
Si24 0.00000 -0.00065 -0.00135
Ni1 0.00025 -0.00012 0.00006
Ni2 0.00040 -0.00024 0.00106
Ni3 -0.00035 0.00030 -0.00106
Ni4 0.00060 0.00030 0.00097
Ni5 0.00014 -0.00010 -0.00079
Ni6 -0.00066 0.00037 0.00053
Ni7 -0.00054 0.00037 0.00099
Ni8 0.00058 -0.00183 -0.00042
Ni9 0.00010 -0.00007 -0.00077
Ni10 -0.00047 -0.00053 -0.00130
Ni11 -0.00617 -0.01419 0.01333
Ni12 0.00067 0.00040 -0.00103
Ni13 -0.00017 -0.00019 0.00079
Ni14 0.00068 0.00018 -0.00009
Ni15 0.00001 0.00063 -0.00141
Ni16 0.00008 0.00065 0.00069
Ni17 0.00032 0.00010 -0.00078
Ni18 -0.00047 -0.00017 0.00104
Ni19 -0.00017 0.00069 -0.00062
Ni20 -0.00031 -0.00086 -0.00082
Ni21 -0.00042 0.00033 -0.00084
Ni22 -0.00069 -0.00066 -0.00056
Ni23 0.00034 -0.00014 0.00046
Ni24 -0.00103 0.00209 0.00052
In1 0.00061 -0.00071 0.00012
In2 0.00004 0.00028 -0.00045
In3 -0.00505 -0.00028 0.00068
In4 -0.00005 -0.00043 0.00149
In5 -0.00057 0.00095 0.00230
In6 0.04980 0.00137 -0.00584
In7 -0.03537 0.00045 -0.01192
In8 -0.00027 -0.00024 0.00063
In9 0.00012 0.00012 -0.00005
In10 0.00019 -0.00051 -0.00050
In11 -0.00198 0.00998 -0.01009
In12 0.00201 -0.00101 0.00117
In13 -0.00055 0.00028 0.00179
In14 -0.00304 -0.00658 -0.00038
In15 0.00207 0.00787 -0.00076
In16 0.00070 0.00028 0.00062

In6 moved by -0.00337 0.01462 -0.00001; energy -245367.732636
Si1 0.00035 -0.00043 0.00002
Si2 0.00013 0.00004 0.00076
Si3 0.00005 -0.00033 0.00072
Si4 -0.00046 0.00047 -0.00073
Si5 -0.00038 -0.00023 -0.00032
Si6 0.00011 0.00041 0.00009
Si7 0.00084 -0.00066 0.00037
Si8 -0.00032 0.00072 -0.00009
Si9 -0.00003 -0.00011 0.00083
Si10 0.00103 0.00012 0.00000
Si11 0.00104 0.00065 0.00160
Si12 -0.00033 -0.00026 -0.00027
Si13 0.00067 -0.00033 0.00010
Si14 -0.00028 0.00023 0.00000
Si15 0.00013 -0.00055 0.00097
Si16 -0.00026 0.00043 -0.00069
Si17 -0.00098 0.00046 -0.00001
Si18 0.00038 0.00009 0.00028
Si19 0.00002 0.00020 0.00105
Si20 -0.00078 0.00012 0.00048
Si21 0.00012 0.00026 0.00099
Si22 -0.00022 -0.00102 -0.00078
Si23 -0.00057 0.00106 0.00376
Si24 0.00032 -0.00059 -0.00132
Ni1 0.00021 -0.00012 -0.00001
Ni2 0.00046 -0.00021 0.00088
Ni3 -0.00026 0.00033 -0.00124
Ni4 0.00047 0.00028 0.00081
Ni5 0.00022 -0.00006 -0.00077
Ni6 -0.00063 0.00033 0.00061
Ni7 -0.00160 0.00031 -0.00032
Ni8 0.00045 -0.00167 -0.00126
Ni9 0.00025 0.00000 -0.00070
Ni10 -0.00024 -0.00041 -0.00089
Ni11 0.01035 0.00455 -0.01222
Ni12 -0.00012 -0.00090 -0.00135
Ni13 -0.00013 -0.00017 0.00072
Ni14 0.00071 0.00023 0.00036
Ni15 0.00003 0.00062 -0.00148
Ni16 0.00011 0.00069 0.00075
Ni17 0.00034 0.00022 -0.00078
Ni18 -0.00052 -0.00013 0.00101
Ni19 -0.00076 -0.00034 -0.00026
Ni20 -0.00021 -0.00092 -0.00049
Ni21 -0.00008 0.00046 -0.00085
Ni22 -0.00077 -0.00053 -0.00122
Ni23 0.00030 0.00018 0.00019
Ni24 -0.00124 0.00117 -0.00013
In1 0.00064 -0.00068 0.00021
In2 0.00008 0.00022 -0.00041
In3 -0.00080 -0.00082 0.00103
In4 0.00082 0.00016 0.00022
In5 -0.00010 0.00073 0.00178
In6 0.01109 -0.04643 0.02176
In7 -0.00594 -0.00382 -0.00221
In8 -0.00046 0.00062 0.00075
In9 0.00018 0.00009 -0.00015
In10 0.00018 -0.00050 -0.00048
In11 -0.00920 0.01206 -0.01866
In12 -0.00012 -0.00043 0.00706
In13 -0.00087 0.00051 0.00170
In14 0.00537 0.00380 -0.00137
In15 -0.00929 0.02915 -0.00061
In16 0.00049 0.00064 0.00021

In6 moved by 0.00337 -0.01462 0.00001; energy -245367.732638
Si1 0.00038 -0.00037 -0.00001
Si2 -0.00005 0.00033 0.00078
Si3 0.00002 -0.00032 0.00060
Si4 -0.00050 0.00049 -0.00075
Si5 -0.00047 -0.00016 -0.00019
Si6 0.00012 0.00047 0.00020
Si7 0.00082 -0.00081 0.00052
Si8 -0.00021 0.00101 -0.00015
Si9 0.00053 -0.00022 0.00078
Si10 0.00114 -0.00020 0.00023
Si11 -0.00081 -0.00129 0.00016
Si12 0.00039 -0.00032 -0.00026
Si13 0.00059 -0.00030 0.00011
Si14 -0.00047 0.00038 -0.00031
Si15 0.00041 -0.00067 0.00099
Si16 -0.00020 0.00043 -0.00057
Si17 -0.00092 0.00051 0.00019
Si18 0.00050 0.00012 0.00008
Si19 0.00068 -0.00029 0.00023
Si20 -0.00083 -0.00001 0.00034
Si21 -0.00023 0.00000 0.00111
Si22 0.00071 -0.00098 0.00108
Si23 -0.00114 -0.00035 -0.00475
Si24 -0.00086 -0.00051 -0.00023
Ni1 0.00029 -0.00011 -0.00005
Ni2 0.00042 -0.00019 0.00117
Ni3 -0.00044 0.00022 -0.00113
Ni4 0.00056 0.00033 0.00066
Ni5 0.00011 -0.00008 -0.00081
Ni6 -0.00067 0.00036 0.00055
Ni7 -0.00053 0.00092 0.00243
Ni8 0.00067 -0.00207 -0.00047
Ni9 0.00002 0.00000 -0.00037
Ni10 -0.00060 -0.00075 -0.00112
Ni11 -0.00980 -0.00536 0.01453
Ni12 -0.00125 0.00152 -0.00001
Ni13 -0.00021 -0.00018 0.00056
Ni14 0.00064 0.00016 0.00020
Ni15 -0.00012 0.00074 -0.00149
Ni16 0.00016 0.00055 0.00045
Ni17 0.00026 0.00017 -0.00080
Ni18 -0.00046 -0.00018 0.00081
Ni19 -0.00057 0.00097 -0.00169
Ni20 -0.00019 -0.00056 -0.00199
Ni21 -0.00042 0.00032 -0.00046
Ni22 -0.00049 -0.00058 -0.00061
Ni23 0.00036 -0.00037 0.00002
Ni24 0.00080 -0.00033 -0.00248
In1 0.00051 -0.00059 0.00004
In2 0.00012 0.00014 -0.00032
In3 0.00126 0.00017 0.00054
In4 -0.00166 0.00025 0.00159
In5 -0.00031 0.00079 0.00235
In6 -0.00925 0.04720 -0.02431
In7 0.00579 0.00549 -0.00090
In8 0.00088 -0.00096 -0.00028
In9 0.00013 0.00016 -0.00016
In10 0.00028 -0.00058 -0.00031
In11 0.01032 -0.01065 0.01838
In12 -0.00094 0.00068 -0.00472
In13 -0.00002 0.00015 0.00209
In14 -0.00402 -0.00480 -0.00021
In15 0.00869 -0.03014 -0.00233
In16 0.00004 0.00027 0.00047

In6 moved by -0.00113 -0.00077 0.01494; energy -245367.732312
Si1 0.00028 -0.00046 0.00006
Si2 -0.00010 0.00026 0.00077
Si3 0.00014 -0.00042 0.00067
Si4 -0.00042 0.00050 -0.00072
Si5 -0.00042 -0.00024 -0.00019
Si6 0.00010 0.00047 0.00014
Si7 0.00074 -0.00078 0.00024
Si8 -0.00034 0.00084 -0.00001
Si9 0.00035 -0.00002 0.00109
Si10 0.00116 0.00055 0.00164
Si11 -0.00139 -0.00246 0.00148
Si12 -0.00007 -0.00039 -0.00010
Si13 0.00065 -0.00029 0.00014
Si14 -0.00054 0.00048 -0.00006
Si15 0.00019 -0.00057 0.00094
Si16 -0.00021 0.00042 -0.00054
Si17 -0.00094 0.00050 0.00005
Si18 0.00046 0.00004 0.00017
Si19 0.00038 -0.00002 0.00083
Si20 -0.00096 0.00012 0.00079
Si21 -0.00011 0.00009 0.00128
Si22 0.00071 -0.00078 0.00192
Si23 -0.00560 0.00808 0.01269
Si24 0.00006 -0.00050 -0.00158
Ni1 0.00021 -0.00010 -0.00004
Ni2 0.00047 -0.00008 0.00098
Ni3 -0.00034 0.00026 -0.00144
Ni4 0.00064 0.00026 0.00064
Ni5 0.00013 -0.00003 -0.00071
Ni6 -0.00061 0.00036 0.00069
Ni7 -0.00088 0.00072 0.00192
Ni8 0.00048 -0.00189 -0.00151
Ni9 0.00040 -0.00003 -0.00046
Ni10 -0.00038 -0.00041 -0.00081
Ni11 -0.01914 -0.02099 0.02531
Ni12 -0.00065 0.00020 -0.00190
Ni13 -0.00019 -0.00018 0.00083
Ni14 0.00058 0.00022 0.00057
Ni15 -0.00008 0.00080 -0.00158
Ni16 0.00017 0.00056 0.00054
Ni17 0.00026 0.00027 -0.00079
Ni18 -0.00050 -0.00014 0.00099
Ni19 -0.00072 0.00048 0.00035
Ni20 -0.00020 -0.00083 -0.00148
Ni21 -0.00006 -0.00003 -0.00044
Ni22 -0.00073 -0.00048 -0.00035
Ni23 0.00035 -0.00007 0.00004
Ni24 -0.00064 0.00024 0.00095
In1 0.00062 -0.00071 0.00009
In2 0.00006 0.00019 -0.00042
In3 0.00037 0.00004 0.00098
In4 -0.00178 -0.00097 0.00192
In5 -0.00060 0.00081 0.00257
In6 0.00954 0.02779 -0.08164
In7 0.00530 0.00151 -0.00036
In8 0.00047 0.00001 -0.00081
In9 0.00019 0.00013 -0.00013
In10 0.00020 -0.00051 -0.00047
In11 0.01181 -0.01665 0.01618
In12 -0.00119 0.01017 0.01855
In13 -0.00069 0.00053 0.00178
In14 0.00110 -0.00045 -0.00174
In15 0.00158 -0.00665 -0.00155
In16 0.00032 0.00023 0.00105

In6 moved by 0.00113 0.00077 -0.01494; energy -245367.732457
Si1 0.00045 -0.00034 -0.00006
Si2 0.00018 0.00011 0.00077
Si3 -0.00007 -0.00024 0.00065
Si4 -0.00054 0.00047 -0.00077
Si5 -0.00044 -0.00015 -0.00032
Si6 0.00013 0.00041 0.00015
Si7 0.00091 -0.00069 0.00067
Si8 -0.00019 0.00090 -0.00021
Si9 0.00016 -0.00030 0.00052
Si10 0.00100 -0.00063 -0.00138
Si11 0.00154 0.00179 0.00025
Si12 0.00014 -0.00018 -0.00043
Si13 0.00060 -0.00034 0.00007
Si14 -0.00022 0.00013 -0.00024
Si15 0.00035 -0.00064 0.00102
Si16 -0.00025 0.00044 -0.00071
Si17 -0.00095 0.00046 0.00013
Si18 0.00043 0.00017 0.00018
Si19 0.00033 -0.00008 0.00044
Si20 -0.00066 -0.00001 0.00004
Si21 -0.00001 0.00016 0.00081
Si22 -0.00021 -0.00121 -0.00159
Si23 0.00359 -0.00704 -0.01281
Si24 -0.00062 -0.00058 0.00003
Ni1 0.00028 -0.00013 -0.00002
Ni2 0.00041 -0.00033 0.00108
Ni3 -0.00035 0.00029 -0.00093
Ni4 0.00039 0.00036 0.00082
Ni5 0.00019 -0.00011 -0.00087
Ni6 -0.00069 0.00034 0.00048
Ni7 -0.00126 0.00053 0.00023
Ni8 0.00064 -0.00185 -0.00022
Ni9 -0.00013 0.00003 -0.00059
Ni10 -0.00047 -0.00075 -0.00121
Ni11 0.01885 0.01901 -0.02216
Ni12 -0.00067 0.00039 0.00072
Ni13 -0.00014 -0.00017 0.00045
Ni14 0.00077 0.00017 0.00000
Ni15 -0.00001 0.00056 -0.00139
Ni16 0.00010 0.00068 0.00066
Ni17 0.00035 0.00011 -0.00080
Ni18 -0.00049 -0.00017 0.00082
Ni19 -0.00061 0.00016 -0.00224
Ni20 -0.00019 -0.00065 -0.00098
Ni21 -0.00043 0.00080 -0.00087
Ni22 -0.00051 -0.00062 -0.00146
Ni23 0.00033 -0.00012 0.00018
Ni24 0.00020 0.00059 -0.00358
In1 0.00053 -0.00056 0.00016
In2 0.00013 0.00017 -0.00031
In3 0.00010 -0.00070 0.00061
In4 0.00098 0.00143 -0.00013
In5 0.00018 0.00070 0.00158
In6 -0.00657 -0.02625 0.07840
In7 -0.00536 0.00015 -0.00282
In8 -0.00002 -0.00036 0.00122
In9 0.00012 0.00012 -0.00019
In10 0.00026 -0.00057 -0.00032
In11 -0.01081 0.01844 -0.01617
In12 0.00014 -0.01049 -0.01699
In13 -0.00019 0.00015 0.00205
In14 0.00023 -0.00056 0.00014
In15 -0.00215 0.00589 -0.00221
In16 0.00020 0.00071 -0.00037

In7 moved by 0.01500 -0.00001 0.00006; energy -245367.732392
Si1 0.00042 -0.00041 -0.00001
Si2 0.00044 0.00038 0.00098
Si3 -0.00024 -0.00023 0.00080
Si4 -0.00045 0.00045 -0.00075
Si5 -0.00049 -0.00017 -0.00031
Si6 0.00020 0.00048 0.00019
Si7 0.00057 -0.00054 0.00011
Si8 -0.00028 0.00089 -0.00016
Si9 0.00027 -0.00015 0.00072
Si10 0.00214 -0.00050 -0.00228
Si11 -0.00140 -0.00292 0.00217
Si12 0.00008 -0.00026 -0.00034
Si13 0.00068 -0.00035 0.00004
Si14 -0.00031 0.00019 0.00002
Si15 0.00031 -0.00085 0.00107
Si16 -0.00021 0.00047 -0.00067
Si17 -0.00094 0.00047 0.00004
Si18 0.00048 0.00022 0.00033
Si19 0.00091 0.00026 0.00073
Si20 -0.00083 0.00016 0.00031
Si21 -0.00011 0.00011 0.00099
Si22 0.00199 -0.00139 0.00211
Si23 0.01176 0.00422 0.00957
Si24 -0.00021 -0.00053 -0.00073
Ni1 0.00025 -0.00010 0.00006
Ni2 0.00053 -0.00012 0.00116
Ni3 -0.00039 0.00030 -0.00114
Ni4 0.00051 0.00029 0.00076
Ni5 0.00014 -0.00019 -0.00091
Ni6 -0.00069 0.00038 0.00051
Ni7 -0.00143 -0.00128 0.00660
Ni8 0.00063 -0.00192 -0.00090
Ni9 0.00015 0.00004 -0.00019
Ni10 -0.00070 -0.00071 -0.00177
Ni11 0.02334 -0.02040 0.00844
Ni12 0.00230 0.00342 -0.00593
Ni13 -0.00018 -0.00021 0.00071
Ni14 0.00067 0.00020 -0.00030
Ni15 0.00003 0.00068 -0.00141
Ni16 0.00007 0.00062 0.00056
Ni17 0.00029 0.00007 -0.00090
Ni18 -0.00046 -0.00018 0.00092
Ni19 -0.00051 0.00028 0.00005
Ni20 -0.00020 -0.00078 -0.00114
Ni21 -0.00029 0.00083 -0.00086
Ni22 -0.00068 -0.00077 -0.00101
Ni23 0.00040 -0.00008 0.00035
Ni24 0.00102 0.00402 0.00135
In1 0.00059 -0.00070 0.00016
In2 0.00005 0.00025 -0.00043
In3 -0.00068 0.00041 0.00002
In4 -0.00058 -0.00023 0.00028
In5 -0.00042 0.00083 0.00216
In6 0.03601 0.00258 0.00651
In7 -0.07840 0.01941 -0.03046
In8 0.00065 -0.00022 0.00031
In9 0.00018 0.00011 -0.00005
In10 0.00020 -0.00053 -0.00051
In11 0.00069 0.00101 -0.00085
In12 -0.00028 0.00036 0.00179
In13 -0.00049 0.00027 0.00179
In14 -0.00202 -0.01175 0.00107
In15 0.00451 0.00358 -0.00208
In16 0.00044 0.00023 0.00031

In7 moved by -0.01500 0.00001 -0.00006; energy -245367.732425
Si1 0.00031 -0.00039 0.00001
Si2 -0.00036 -0.00001 0.00056
Si3 0.00031 -0.00042 0.00051
Si4 -0.00051 0.00052 -0.00073
Si5 -0.00037 -0.00021 -0.00020
Si6 0.00003 0.00041 0.00010
Si7 0.00111 -0.00093 0.00078
Si8 -0.00024 0.00085 -0.00007
Si9 0.00024 -0.00018 0.00090
Si10 0.00003 0.00046 0.00254
Si11 0.00162 0.00230 -0.00045
Si12 -0.00002 -0.00032 -0.00018
Si13 0.00058 -0.00028 0.00018
Si14 -0.00045 0.00041 -0.00033
Si15 0.00023 -0.00037 0.00089
Si16 -0.00024 0.00040 -0.00059
Si17 -0.00096 0.00050 0.00014
Si18 0.00040 -0.00001 0.00003
Si19 -0.00022 -0.00036 0.00055
Si20 -0.00078 -0.00005 0.00052
Si21 -0.00001 0.00015 0.00111
Si22 -0.00151 -0.00064 -0.00178
Si23 -0.01307 -0.00339 -0.01003
Si24 -0.00032 -0.00057 -0.00083
Ni1 0.00024 -0.00013 -0.00012
Ni2 0.00035 -0.00029 0.00090
Ni3 -0.00030 0.00025 -0.00123
Ni4 0.00052 0.00033 0.00070
Ni5 0.00019 0.00006 -0.00067
Ni6 -0.00061 0.00032 0.00065
Ni7 -0.00074 0.00250 -0.00454
Ni8 0.00049 -0.00183 -0.00083
Ni9 0.00012 -0.00006 -0.00087
Ni10 -0.00014 -0.00045 -0.00025
Ni11 -0.02156 0.01831 -0.00582
Ni12 -0.00390 -0.00295 0.00501
Ni13 -0.00015 -0.00014 0.00057
Ni14 0.00069 0.00018 0.00085
Ni15 -0.00011 0.00068 -0.00156
Ni16 0.00021 0.00061 0.00064
Ni17 0.00031 0.00031 -0.00068
Ni18 -0.00052 -0.00014 0.00090
Ni19 -0.00083 0.00037 -0.00202
Ni20 -0.00020 -0.00070 -0.00133
Ni21 -0.00020 -0.00006 -0.00046
Ni22 -0.00057 -0.00034 -0.00083
Ni23 0.00026 -0.00011 -0.00013
Ni24 -0.00152 -0.00323 -0.00401
In1 0.00056 -0.00057 0.00009
In2 0.00015 0.00012 -0.00030
In3 0.00111 -0.00107 0.00156
In4 -0.00026 0.00066 0.00153
In5 0.00001 0.00069 0.00198
In6 -0.03596 -0.00200 -0.00990
In7 0.07838 -0.01613 0.02689
In8 -0.00023 -0.00012 0.00015
In9 0.00013 0.00015 -0.00027
In10 0.00026 -0.00055 -0.00028
In11 0.00076 0.00015 0.00125
In12 -0.00074 -0.00016 0.00062
In13 -0.00040 0.00039 0.00200
In14 0.00343 0.01065 -0.00261
In15 -0.00511 -0.00426 -0.00159
In16 0.00010 0.00069 0.00037

In7 moved by -0.00337 0.01462 -0.00001; energy -245367.732455
Si1 0.00036 -0.00041 -0.00006
Si2 -0.00007 0.00021 0.00068
Si3 0.00012 -0.00049 0.00046
Si4 -0.00050 0.00045 -0.00075
Si5 -0.00046 -0.00025 -0.00026
Si6 0.00019 0.00047 0.00006
Si7 0.00094 -0.00023 0.00031
Si8 -0.00027 0.00086 0.00008
Si9 0.00027 -0.00014 0.00075
Si10 0.00038 0.00099 0.00225
Si11 0.00101 0.01134 -0.00726
Si12 0.00003 -0.00028 -0.00033
Si13 0.00060 -0.00029 0.00005
Si14 -0.00027 0.00061 -0.00033
Si15 0.00009 -0.00065 0.00088
Si16 -0.00022 0.00046 -0.00063
Si17 -0.00094 0.00052 0.00016
Si18 0.00048 0.00020 0.00018
Si19 0.00051 -0.00031 0.00118
Si20 -0.00076 0.00005 0.00044
Si21 -0.00008 0.00006 0.00100
Si22 -0.00049 0.00053 -0.00163
Si23 -0.00301 -0.00188 -0.00171
Si24 -0.00049 -0.00039 -0.00072
Ni1 0.00024 -0.00015 -0.00007
Ni2 0.00048 -0.00010 0.00089
Ni3 -0.00036 0.00032 -0.00116
Ni4 0.00045 0.00032 0.00073
Ni5 0.00002 -0.00007 -0.00068
Ni6 -0.00062 0.00035 0.00063
Ni7 -0.00238 -0.00002 -0.00469
Ni8 0.00049 -0.00187 -0.00086
Ni9 0.00027 -0.00001 -0.00100
Ni10 -0.00040 -0.00080 -0.00030
Ni11 -0.02341 0.01729 -0.00629
Ni12 0.00179 0.00247 -0.00282
Ni13 -0.00012 -0.00018 0.00069
Ni14 0.00069 0.00016 0.00067
Ni15 -0.00002 0.00071 -0.00150
Ni16 0.00020 0.00056 0.00061
Ni17 0.00019 0.00016 -0.00067
Ni18 -0.00046 -0.00014 0.00090
Ni19 -0.00078 0.00040 -0.00184
Ni20 -0.00018 -0.00065 -0.00133
Ni21 0.00008 0.00060 -0.00041
Ni22 -0.00084 -0.00068 -0.00077
Ni23 0.00023 -0.00005 0.00028
Ni24 0.00275 0.00552 0.00547
In1 0.00055 -0.00062 0.00019
In2 0.00011 0.00016 -0.00031
In3 0.00106 -0.00178 0.00424
In4 -0.00080 0.00032 -0.00001
In5 -0.00014 0.00096 0.00212
In6 -0.00691 -0.00465 -0.00258
In7 0.03405 -0.07265 0.02260
In8 0.00012 -0.00008 0.00015
In9 0.00015 0.00017 -0.00022
In10 0.00026 -0.00056 -0.00035
In11 0.00147 0.00022 0.00006
In12 -0.00035 0.00027 0.00115
In13 -0.00039 0.00026 0.00188
In14 -0.00763 0.03697 -0.00877
In15 0.00233 0.00486 -0.00167
In16 0.00034 0.00062 0.00020

In7 moved by 0.00337 -0.01462 0.00001; energy -245367.732350
Si1 0.00036 -0.00039 0.00006
Si2 0.00015 0.00016 0.00086
Si3 -0.00006 -0.00016 0.00085
Si4 -0.00046 0.00052 -0.00074
Si5 -0.00040 -0.00013 -0.00024
Si6 0.00004 0.00042 0.00023
Si7 0.00073 -0.00123 0.00059
Si8 -0.00026 0.00087 -0.00030
Si9 0.00024 -0.00020 0.00086
Si10 0.00176 -0.00108 -0.00199
Si11 -0.00078 -0.01239 0.00947
Si12 0.00003 -0.00029 -0.00020
Si13 0.00066 -0.00034 0.00016
Si14 -0.00049 0.00000 0.00002
Si15 0.00046 -0.00056 0.00108
Si16 -0.00024 0.00040 -0.00063
Si17 -0.00096 0.00045 0.00002
Si18 0.00040 0.00002 0.00018
Si19 0.00019 0.00020 0.00011
Si20 -0.00085 0.00006 0.00039
Si21 -0.00004 0.00020 0.00110
Si22 0.00101 -0.00250 0.00197
Si23 0.00124 0.00261 0.00073
Si24 -0.00005 -0.00072 -0.00083
Ni1 0.00025 -0.00008 0.00001
Ni2 0.00040 -0.00030 0.00118
Ni3 -0.00033 0.00023 -0.00121
Ni4 0.00057 0.00030 0.00074
Ni5 0.00030 -0.00007 -0.00090
Ni6 -0.00068 0.00034 0.00054
Ni7 0.00026 0.00131 0.00675
Ni8 0.00062 -0.00188 -0.00087
Ni9 0.00001 0.00000 -0.00006
Ni10 -0.00044 -0.00035 -0.00172
Ni11 0.02561 -0.01893 0.00892
Ni12 -0.00314 -0.00176 0.00144
Ni13 -0.00022 -0.00017 0.00058
Ni14 0.00067 0.00022 -0.00011
Ni15 -0.00007 0.00065 -0.00147
Ni16 0.00007 0.00067 0.00059
Ni17 0.00041 0.00023 -0.00092
Ni18 -0.00052 -0.00017 0.00092
Ni19 -0.00057 0.00024 -0.00014
Ni20 -0.00021 -0.00083 -0.00115
Ni21 -0.00057 0.00017 -0.00092
Ni22 -0.00042 -0.00043 -0.00107
Ni23 0.00043 -0.00013 -0.00009
Ni24 -0.00306 -0.00440 -0.00763
In1 0.00060 -0.00065 0.00006
In2 0.00009 0.00021 -0.00042
In3 -0.00064 0.00114 -0.00271
In4 -0.00005 0.00009 0.00181
In5 -0.00028 0.00056 0.00201
In6 0.00835 0.00547 0.00018
In7 -0.03563 0.07396 -0.02620
In8 0.00031 -0.00025 0.00032
In9 0.00016 0.00009 -0.00009
In10 0.00019 -0.00052 -0.00043
In11 -0.00002 0.00092 0.00035
In12 -0.00067 -0.00006 0.00128
In13 -0.00049 0.00039 0.00190
In14 0.00877 -0.03685 0.00628
In15 -0.00295 -0.00560 -0.00200
In16 0.00019 0.00030 0.00047

In7 moved by -0.00113 -0.00077 0.01494; energy -245367.732542
Si1 0.00037 -0.00046 -0.00015
Si2 0.00004 0.00012 0.00121
Si3 0.00007 -0.00034 0.00087
Si4 -0.00038 0.00044 -0.00074
Si5 -0.00036 -0.00018 -0.00041
Si6 0.00019 0.00041 -0.00013
Si7 0.00039 -0.00155 0.00148
Si8 -0.00030 0.00085 -0.00022
Si9 0.00040 -0.00007 0.00073
Si10 -0.00172 0.00229 0.00572
Si11 -0.00086 -0.00801 0.00359
Si12 -0.00025 -0.00025 0.00008
Si13 0.00064 -0.00027 0.00006
Si14 -0.00029 0.00029 0.00033
Si15 0.00025 -0.00057 0.00099
Si16 -0.00029 0.00047 -0.00071
Si17 -0.00104 0.00043 -0.00001
Si18 0.00045 0.00003 0.00000
Si19 0.00090 0.00073 0.00171
Si20 -0.00081 0.00013 0.00037
Si21 -0.00017 -0.00001 0.00095
Si22 0.00039 -0.00140 0.00210
Si23 0.00576 0.00272 0.00115
Si24 -0.00046 -0.00060 -0.00132
Ni1 0.00029 -0.00019 -0.00003
Ni2 0.00038 -0.00019 0.00089
Ni3 -0.00052 0.00045 -0.00111
Ni4 0.00060 0.00020 0.00079
Ni5 0.00013 -0.00013 -0.00074
Ni6 -0.00065 0.00034 0.00064
Ni7 0.00145 -0.00136 0.02083
Ni8 0.00041 -0.00173 -0.00071
Ni9 -0.00052 0.00042 -0.00145
Ni10 -0.00050 -0.00047 -0.00155
Ni11 0.01212 -0.00985 0.00361
Ni12 -0.00631 -0.00361 0.00724
Ni13 -0.00008 -0.00021 0.00083
Ni14 0.00061 0.00020 0.00037
Ni15 -0.00015 0.00068 -0.00143
Ni16 0.00021 0.00052 0.00087
Ni17 0.00028 0.00033 -0.00076
Ni18 -0.00046 -0.00014 0.00099
Ni19 0.00032 -0.00048 -0.00101
Ni20 -0.00020 -0.00082 -0.00131
Ni21 0.00008 0.00020 0.00015
Ni22 -0.00082 -0.00037 -0.00042
Ni23 0.00028 -0.00001 0.00008
Ni24 0.00214 0.00664 0.00584
In1 0.00059 -0.00064 0.00005
In2 0.00008 0.00023 -0.00035
In3 -0.00006 0.00177 0.00572
In4 -0.00042 -0.00044 0.00213
In5 -0.00030 0.00074 0.00269
In6 0.00869 0.00232 0.00034
In7 -0.02339 0.02167 -0.06383
In8 0.00002 -0.00041 0.00110
In9 0.00013 0.00015 -0.00034
In10 0.00019 -0.00052 -0.00048
In11 0.00004 0.00080 0.00086
In12 0.00014 -0.00055 0.00079
In13 -0.00031 0.00050 0.00223
In14 0.00243 -0.00960 0.00116
In15 -0.00021 -0.00178 -0.00282
In16 0.00041 0.00014 0.00049

In7 moved by 0.00113 0.00077 -0.01494; energy -245367.732554
Si1 0.00036 -0.00034 0.00015
Si2 0.00004 0.00024 0.00033
Si3 0.00000 -0.00032 0.00044
Si4 -0.00058 0.00053 -0.00075
Si5 -0.00049 -0.00021 -0.00009
Si6 0.00004 0.00048 0.00042
Si7 0.00127 0.00005 -0.00056
Si8 -0.00023 0.00089 -0.00001
Si9 0.00010 -0.00026 0.00088
Si10 0.00379 -0.00228 -0.00529
Si11 0.00109 0.00711 -0.00179
Si12 0.00031 -0.00033 -0.00062
Si13 0.00061 -0.00036 0.00015
Si14 -0.00047 0.00032 -0.00063
Si15 0.00030 -0.00064 0.00095
Si16 -0.00017 0.00040 -0.00054
Si17 -0.00085 0.00053 0.00020
Si18 0.00043 0.00018 0.00036
Si19 -0.00018 -0.00081 -0.00040
Si20 -0.00080 -0.00002 0.00045
Si21 0.00006 0.00027 0.00115
Si22 0.00012 -0.00061 -0.00177
Si23 -0.00733 -0.00194 -0.00209
Si24 -0.00007 -0.00049 -0.00024
Ni1 0.00020 -0.00004 -0.00003
Ni2 0.00050 -0.00022 0.00117
Ni3 -0.00018 0.00010 -0.00126
Ni4 0.00043 0.00041 0.00067
Ni5 0.00019 -0.00001 -0.00084
Ni6 -0.00064 0.00036 0.00052
Ni7 -0.00321 0.00232 -0.01708
Ni8 0.00070 -0.00201 -0.00103
Ni9 0.00078 -0.00042 0.00040
Ni10 -0.00034 -0.00069 -0.00046
Ni11 -0.01122 0.00890 -0.00161
Ni12 0.00449 0.00399 -0.00816
Ni13 -0.00026 -0.00014 0.00045
Ni14 0.00075 0.00018 0.00019
Ni15 0.00007 0.00069 -0.00154
Ni16 0.00007 0.00072 0.00034
Ni17 0.00032 0.00006 -0.00083
Ni18 -0.00051 -0.00017 0.00083
Ni19 -0.00165 0.00112 -0.00095
Ni20 -0.00019 -0.00066 -0.00115
Ni21 -0.00056 0.00058 -0.00146
Ni22 -0.00044 -0.00073 -0.00141
Ni23 0.00039 -0.00017 0.00013
Ni24 -0.00244 -0.00541 -0.00814
In1 0.00056 -0.00063 0.00020
In2 0.00012 0.00013 -0.00038
In3 0.00051 -0.00259 -0.00450
In4 -0.00044 0.00087 -0.00035
In5 -0.00012 0.00078 0.00145
In6 -0.00748 -0.00148 -0.00266
In7 0.02320 -0.01970 0.05815
In8 0.00039 0.00007 -0.00064
In9 0.00017 0.00011 0.00002
In10 0.00027 -0.00056 -0.00030
In11 0.00144 0.00037 -0.00045
In12 -0.00117 0.00075 0.00162
In13 -0.00058 0.00015 0.00157
In14 -0.00116 0.00875 -0.00261
In15 -0.00040 0.00106 -0.00083
In16 0.00011 0.00081 0.00021

In8 moved by 0.01500 -0.00001 0.00006; energy -245367.732588
Si1 0.00025 -0.00035 -0.00013
Si2 0.00004 0.00017 0.00077
Si3 0.00006 -0.00031 0.00082
Si4 -0.00038 0.00042 -0.00078
Si5 -0.00048 -0.00021 -0.00024
Si6 0.00017 0.00046 0.00022
Si7 0.00077 -0.00078 0.00065
Si8 -0.00014 0.00089 -0.00030
Si9 0.00097 0.00012 0.00185
Si10 0.00120 -0.00016 0.00031
Si11 0.00038 -0.00018 0.00042
Si12 0.00176 -0.00090 -0.00039
Si13 0.00070 -0.00032 -0.00016
Si14 -0.00039 0.00027 -0.00022
Si15 0.00027 -0.00063 0.00105
Si16 -0.00026 0.00045 -0.00061
Si17 -0.00095 0.00046 0.00009
Si18 0.00045 0.00008 0.00027
Si19 0.00043 -0.00001 0.00074
Si20 -0.00077 0.00000 -0.00014
Si21 0.00011 0.00002 0.00085
Si22 0.00017 -0.00100 0.00029
Si23 -0.00114 0.00016 0.00004
Si24 0.00122 -0.00280 -0.01581
Ni1 0.00022 -0.00008 -0.00007
Ni2 0.00045 -0.00025 0.00109
Ni3 -0.00031 0.00027 -0.00067
Ni4 0.00036 0.00040 0.00085
Ni5 0.00010 -0.00004 -0.00081
Ni6 -0.00066 0.00039 0.00054
Ni7 -0.00108 0.00076 0.00090
Ni8 0.00034 -0.00197 -0.00138
Ni9 0.00010 -0.00010 -0.00057
Ni10 -0.00044 -0.00057 -0.00115
Ni11 0.00067 -0.00028 0.00143
Ni12 -0.00029 0.00050 -0.00091
Ni13 -0.00020 -0.00016 0.00099
Ni14 0.00072 0.00022 0.00023
Ni15 0.00031 0.00054 -0.00156
Ni16 0.00019 0.00085 0.00083
Ni17 0.00027 0.00020 -0.00092
Ni18 -0.00048 -0.00003 0.00089
Ni19 -0.00045 0.00037 -0.00171
Ni20 -0.00015 -0.00109 -0.00012
Ni21 -0.00031 0.00042 -0.00065
Ni22 -0.00066 -0.00046 -0.00103
Ni23 0.00263 -0.00077 -0.00170
Ni24 -0.00027 0.00047 -0.00162
In1 0.00064 -0.00073 0.00017
In2 0.00008 0.00026 -0.00039
In3 0.00138 -0.00064 0.00077
In4 0.00764 0.00292 0.00813
In5 0.03666 -0.00115 0.00918
In6 0.00108 -0.00016 -0.00098
In7 0.00044 0.00083 -0.00166
In8 -0.05073 0.01131 -0.00031
In9 0.00017 0.00010 -0.00014
In10 0.00020 -0.00052 -0.00050
In11 -0.00128 0.00122 -0.00334
In12 -0.00195 -0.00399 0.00485
In13 -0.00267 -0.01085 0.00327
In14 0.00046 0.00004 -0.00067
In15 -0.00046 -0.00037 -0.00161
In16 0.00284 0.00628 0.00073

In8 moved by -0.01500 0.00001 -0.00006; energy -245367.732635
Si1 0.00047 -0.00045 0.00014
Si2 0.00004 0.00019 0.00077
Si3 0.00001 -0.00035 0.00050
Si4 -0.00058 0.00055 -0.00070
Si5 -0.00038 -0.00018 -0.00027
Si6 0.00006 0.00042 0.00007
Si7 0.00089 -0.00069 0.00024
Si8 -0.00038 0.00085 0.00007
Si9 -0.00046 -0.00045 -0.00025
Si10 0.00096 0.00009 -0.00008
Si11 -0.00017 -0.00047 0.00133
Si12 -0.00169 0.00032 -0.00014
Si13 0.00056 -0.00031 0.00037
Si14 -0.00037 0.00033 -0.00009
Si15 0.00026 -0.00058 0.00091
Si16 -0.00020 0.00042 -0.00064
Si17 -0.00095 0.00051 0.00009
Si18 0.00043 0.00014 0.00009
Si19 0.00027 -0.00008 0.00054
Si20 -0.00085 0.00012 0.00098
Si21 -0.00024 0.00023 0.00125
Si22 0.00033 -0.00100 0.00001
Si23 -0.00059 0.00058 -0.00101
Si24 -0.00189 0.00173 0.01421
Ni1 0.00027 -0.00015 0.00001
Ni2 0.00043 -0.00016 0.00096
Ni3 -0.00037 0.00027 -0.00170
Ni4 0.00066 0.00022 0.00061
Ni5 0.00022 -0.00010 -0.00076
Ni6 -0.00063 0.00031 0.00062
Ni7 -0.00106 0.00048 0.00121
Ni8 0.00080 -0.00178 -0.00035
Ni9 0.00017 0.00010 -0.00049
Ni10 -0.00041 -0.00058 -0.00088
Ni11 0.00011 -0.00060 0.00057
Ni12 -0.00108 0.00015 -0.00043
Ni13 -0.00014 -0.00019 0.00029
Ni14 0.00064 0.00016 0.00033
Ni15 -0.00039 0.00083 -0.00141
Ni16 0.00008 0.00038 0.00037
Ni17 0.00033 0.00018 -0.00066
Ni18 -0.00050 -0.00029 0.00092
Ni19 -0.00088 0.00026 -0.00025
Ni20 -0.00026 -0.00040 -0.00233
Ni21 -0.00017 0.00035 -0.00067
Ni22 -0.00060 -0.00065 -0.00081
Ni23 -0.00197 0.00058 0.00188
Ni24 -0.00017 0.00035 -0.00104
In1 0.00052 -0.00054 0.00008
In2 0.00012 0.00010 -0.00035
In3 -0.00095 -0.00004 0.00080
In4 -0.00831 -0.00231 -0.00593
In5 -0.03808 0.00270 -0.00594
In6 0.00013 0.00099 -0.00147
In7 -0.00045 0.00082 -0.00136
In8 0.05210 -0.01176 0.00142
In9 0.00014 0.00015 -0.00017
In10 0.00026 -0.00057 -0.00029
In11 0.00279 -0.00008 0.00373
In12 0.00087 0.00427 -0.00249
In13 0.00185 0.01142 0.00055
In14 0.00088 -0.00103 -0.00092
In15 -0.00014 -0.00035 -0.00203
In16 -0.00234 -0.00544 -0.00005

In8 moved by -0.00337 0.01462 -0.00001; energy -245367.732558
Si1 0.00051 -0.00040 0.00013
Si2 0.00008 0.00019 0.00079
Si3 0.00006 -0.00034 0.00055
Si4 -0.00049 0.00038 -0.00077
Si5 -0.00049 -0.00024 -0.00035
Si6 0.00009 0.00041 0.00005
Si7 0.00085 -0.00068 0.00043
Si8 -0.00018 0.00090 -0.00005
Si9 -0.00002 0.00007 0.00134
Si10 0.00084 0.00015 -0.00013
Si11 -0.00018 -0.00034 0.00136
Si12 -0.00050 0.00106 0.00041
Si13 0.00057 -0.00027 0.00033
Si14 -0.00032 0.00026 -0.00007
Si15 0.00023 -0.00062 0.00096
Si16 -0.00034 0.00048 -0.00060
Si17 -0.00097 0.00048 0.00012
Si18 0.00037 0.00015 0.00012
Si19 0.00028 0.00003 0.00068
Si20 -0.00088 0.00034 0.00090
Si21 -0.00004 0.00053 -0.00018
Si22 0.00037 -0.00118 0.00012
Si23 -0.00049 0.00079 -0.00100
Si24 -0.00149 0.00147 0.01225
Ni1 0.00026 -0.00007 -0.00029
Ni2 0.00038 -0.00018 0.00096
Ni3 -0.00042 0.00038 -0.00112
Ni4 0.00087 0.00064 0.00038
Ni5 0.00022 -0.00014 -0.00075
Ni6 -0.00061 0.00037 0.00061
Ni7 -0.00114 0.00059 0.00097
Ni8 0.00049 -0.00161 -0.00224
Ni9 0.00019 0.00004 -0.00051
Ni10 -0.00049 -0.00051 -0.00105
Ni11 0.00023 -0.00066 0.00025
Ni12 -0.00084 0.00038 -0.00013
Ni13 -0.00010 -0.00021 0.00073
Ni14 0.00070 0.00020 0.00029
Ni15 -0.00012 0.00087 -0.00190
Ni16 0.00031 0.00049 0.00075
Ni17 0.00030 0.00024 -0.00070
Ni18 -0.00037 -0.00009 0.00097
Ni19 -0.00071 0.00027 -0.00003
Ni20 -0.00049 -0.00073 0.00028
Ni21 -0.00014 0.00037 -0.00074
Ni22 -0.00059 -0.00064 -0.00078
Ni23 -0.00081 0.00187 0.00222
Ni24 0.00003 0.00064 -0.00137
In1 0.00050 -0.00060 0.00013
In2 0.00015 0.00018 -0.00032
In3 0.00015 0.00026 -0.00057
In4 0.00175 -0.00067 0.00234
In5 -0.01100 -0.00373 -0.00098
In6 0.00056 0.00136 -0.00106
In7 -0.00015 0.00090 -0.00170
In8 0.02307 -0.05573 0.00475
In9 0.00015 0.00017 -0.00020
In10 0.00030 -0.00054 -0.00040
In11 -0.00122 -0.00177 0.00632
In12 -0.00475 0.01351 -0.01419
In13 -0.00860 0.03829 -0.00555
In14 0.00038 -0.00078 -0.00127
In15 -0.00035 -0.00054 -0.00225
In16 0.00404 0.00356 0.00080

In8 moved by 0.00337 -0.01462 0.00001; energy -245367.732552
Si1 0.00021 -0.00040 -0.00013
Si2 0.00000 0.00018 0.00076
Si3 0.00001 -0.00032 0.00077
Si4 -0.00047 0.00059 -0.00072
Si5 -0.00037 -0.00015 -0.00016
Si6 0.00015 0.00047 0.00024
Si7 0.00081 -0.00078 0.00046
Si8 -0.00035 0.00083 -0.00018
Si9 0.00053 -0.00039 0.00028
Si10 0.00133 -0.00022 0.00035
Si11 0.00039 -0.00031 0.00039
Si12 0.00056 -0.00164 -0.00095
Si13 0.00069 -0.00036 -0.00012
Si14 -0.00044 0.00035 -0.00023
Si15 0.00031 -0.00059 0.00099
Si16 -0.00011 0.00038 -0.00065
Si17 -0.00093 0.00048 0.00006
Si18 0.00052 0.00006 0.00024
Si19 0.00042 -0.00013 0.00060
Si20 -0.00074 -0.00023 -0.00007
Si21 -0.00007 -0.00025 0.00228
Si22 0.00013 -0.00081 0.00019
Si23 -0.00124 -0.00004 0.00004
Si24 0.00089 -0.00247 -0.01379
Ni1 0.00023 -0.00016 0.00024
Ni2 0.00050 -0.00023 0.00109
Ni3 -0.00027 0.00017 -0.00124
Ni4 0.00016 -0.00003 0.00108
Ni5 0.00011 0.00000 -0.00083
Ni6 -0.00069 0.00033 0.00055
Ni7 -0.00100 0.00066 0.00114
Ni8 0.00062 -0.00213 0.00052
Ni9 0.00008 -0.00005 -0.00055
Ni10 -0.00035 -0.00065 -0.00097
Ni11 0.00054 -0.00021 0.00177
Ni12 -0.00053 0.00027 -0.00121
Ni13 -0.00023 -0.00014 0.00055
Ni14 0.00065 0.00018 0.00027
Ni15 0.00003 0.00048 -0.00106
Ni16 -0.00004 0.00076 0.00046
Ni17 0.00030 0.00015 -0.00088
Ni18 -0.00061 -0.00023 0.00085
Ni19 -0.00062 0.00036 -0.00191
Ni20 0.00010 -0.00078 -0.00276
Ni21 -0.00034 0.00041 -0.00058
Ni22 -0.00067 -0.00047 -0.00106
Ni23 0.00147 -0.00205 -0.00204
Ni24 -0.00046 0.00020 -0.00129
In1 0.00065 -0.00067 0.00012
In2 0.00004 0.00019 -0.00041
In3 0.00028 -0.00091 0.00213
In4 -0.00266 0.00106 -0.00059
In5 0.01060 0.00518 0.00514
In6 0.00064 -0.00052 -0.00140
In7 0.00014 0.00075 -0.00131
In8 -0.02245 0.05464 -0.00406
In9 0.00016 0.00008 -0.00011
In10 0.00016 -0.00055 -0.00038
In11 0.00269 0.00286 -0.00584
In12 0.00383 -0.01369 0.01734
In13 0.00755 -0.03648 0.00843
In14 0.00097 -0.00020 -0.00031
In15 -0.00025 -0.00019 -0.00140
In16 -0.00355 -0.00266 -0.00014

In8 moved by -0.00113 -0.00077 0.01494; energy -245367.732389
Si1 0.00015 -0.00023 -0.00044
Si2 0.00000 0.00016 0.00098
Si3 0.00003 -0.00028 0.00067
Si4 -0.00044 0.00047 -0.00090
Si5 -0.00040 -0.00019 -0.00020
Si6 0.00014 0.00041 0.00019
Si7 0.00084 -0.00073 0.00041
Si8 -0.00006 0.00056 -0.00064
Si9 0.00086 0.00062 0.00273
Si10 0.00110 0.00001 0.00009
Si11 0.00003 -0.00004 0.00143
Si12 0.00055 -0.00080 0.00031
Si13 0.00034 -0.00015 -0.00018
Si14 -0.00029 0.00030 -0.00001
Si15 0.00023 -0.00068 0.00100
Si16 -0.00019 0.00040 -0.00084
Si17 -0.00085 0.00042 -0.00009
Si18 0.00051 0.00014 0.00015
Si19 0.00020 -0.00010 0.00090
Si20 -0.00149 0.00071 0.00143
Si21 -0.00072 -0.00065 0.00260
Si22 0.00002 -0.00079 0.00024
Si23 -0.00066 0.00044 -0.00118
Si24 -0.01215 0.00848 0.03637
Ni1 0.00025 -0.00003 0.00021
Ni2 0.00038 -0.00011 0.00090
Ni3 0.00009 0.00015 -0.00110
Ni4 0.00049 0.00025 0.00148
Ni5 0.00015 -0.00012 -0.00071
Ni6 -0.00075 0.00038 0.00066
Ni7 -0.00109 0.00081 0.00086
Ni8 0.00151 -0.00112 0.00144
Ni9 0.00019 -0.00009 -0.00077
Ni10 -0.00046 -0.00050 -0.00102
Ni11 0.00041 -0.00060 -0.00034
Ni12 -0.00081 0.00045 -0.00025
Ni13 -0.00024 -0.00017 0.00078
Ni14 0.00066 0.00021 0.00038
Ni15 0.00002 0.00037 -0.00121
Ni16 0.00015 0.00075 0.00149
Ni17 0.00029 0.00028 -0.00060
Ni18 -0.00056 -0.00005 0.00106
Ni19 -0.00059 0.00028 -0.00086
Ni20 -0.00055 -0.00178 0.00026
Ni21 -0.00026 0.00046 -0.00089
Ni22 -0.00055 -0.00069 -0.00098
Ni23 0.00065 -0.00061 0.00296
Ni24 -0.00029 0.00051 -0.00114
In1 0.00062 -0.00065 0.00013
In2 0.00007 0.00020 -0.00038
In3 -0.00041 -0.00062 0.00168
In4 0.01020 0.00471 0.00746
In5 0.00135 -0.00020 0.00037
In6 0.00017 0.00085 -0.00226
In7 0.00004 0.00074 -0.00062
In8 0.00246 0.00649 -0.08631
In9 0.00013 0.00013 -0.00004
In10 0.00015 -0.00049 -0.00040
In11 -0.00643 0.00715 0.01698
In12 0.00350 -0.01873 0.01621
In13 0.00153 -0.00591 0.00182
In14 -0.00006 -0.00093 -0.00023
In15 0.00005 -0.00019 -0.00124
In16 -0.00022 -0.00005 -0.00079

In8 moved by 0.00113 0.00077 -0.01494; energy -245367.732300
Si1 0.00058 -0.00057 0.00044
Si2 0.00008 0.00021 0.00056
Si3 0.00004 -0.00038 0.00065
Si4 -0.00053 0.00050 -0.00059
Si5 -0.00046 -0.00020 -0.00031
Si6 0.00009 0.00048 0.00010
Si7 0.00082 -0.00073 0.00047
Si8 -0.00045 0.00117 0.00040
Si9 -0.00037 -0.00097 -0.00115
Si10 0.00106 -0.00009 0.00014
Si11 0.00017 -0.00061 0.00031
Si12 -0.00048 0.00023 -0.00082
Si13 0.00091 -0.00047 0.00039
Si14 -0.00047 0.00030 -0.00030
Si15 0.00031 -0.00053 0.00095
Si16 -0.00027 0.00047 -0.00042
Si17 -0.00105 0.00055 0.00028
Si18 0.00037 0.00008 0.00020
Si19 0.00050 0.00000 0.00037
Si20 -0.00013 -0.00059 -0.00058
Si21 0.00062 0.00094 -0.00052
Si22 0.00049 -0.00119 0.00006
Si23 -0.00106 0.00030 0.00021
Si24 0.01252 -0.01030 -0.04047
Ni1 0.00024 -0.00019 -0.00026
Ni2 0.00050 -0.00030 0.00116
Ni3 -0.00078 0.00040 -0.00128
Ni4 0.00054 0.00037 -0.00002
Ni5 0.00018 -0.00002 -0.00086
Ni6 -0.00055 0.00031 0.00051
Ni7 -0.00105 0.00042 0.00127
Ni8 -0.00038 -0.00261 -0.00323
Ni9 0.00008 0.00008 -0.00029
Ni10 -0.00039 -0.00066 -0.00099
Ni11 0.00035 -0.00029 0.00238
Ni12 -0.00057 0.00019 -0.00110
Ni13 -0.00010 -0.00018 0.00050
Ni14 0.00069 0.00017 0.00019
Ni15 -0.00011 0.00099 -0.00176
Ni16 0.00012 0.00048 -0.00031
Ni17 0.00031 0.00010 -0.00098
Ni18 -0.00043 -0.00026 0.00076
Ni19 -0.00075 0.00036 -0.00107
Ni20 0.00014 0.00030 -0.00277
Ni21 -0.00023 0.00032 -0.00042
Ni22 -0.00070 -0.00042 -0.00084
Ni23 0.00002 0.00043 -0.00273
Ni24 -0.00014 0.00032 -0.00151
In1 0.00052 -0.00061 0.00012
In2 0.00012 0.00016 -0.00035
In3 0.00082 -0.00004 -0.00010
In4 -0.01079 -0.00418 -0.00554
In5 -0.00167 0.00170 0.00392
In6 0.00102 -0.00002 -0.00015
In7 -0.00005 0.00090 -0.00241
In8 -0.00313 -0.00593 0.08770
In9 0.00017 0.00012 -0.00029
In10 0.00032 -0.00060 -0.00039
In11 0.00760 -0.00562 -0.01569
In12 -0.00431 0.01820 -0.01335
In13 -0.00244 0.00663 0.00213
In14 0.00142 -0.00006 -0.00135
In15 -0.00067 -0.00055 -0.00243
In16 0.00075 0.00099 0.00146

In9 moved by 0.01500 -0.00001 0.00006; energy -245367.732371
Si1 0.00092 -0.00060 -0.00133
Si2 -0.00051 0.00063 0.00030
Si3 0.00267 -0.00103 0.00178
Si4 -0.00018 0.00122 0.00068
Si5 0.00060 -0.00164 0.00111
Si6 0.01778 0.00278 0.01239
Si7 0.00094 -0.00059 0.00047
Si8 -0.00033 0.00077 -0.00013
Si9 0.00027 -0.00021 0.00086
Si10 0.00109 -0.00016 0.00024
Si11 0.00004 -0.00034 0.00085
Si12 0.00003 -0.00032 -0.00030
Si13 0.00063 -0.00053 0.00024
Si14 -0.00028 0.00075 0.00045
Si15 0.00238 -0.00194 -0.00130
Si16 -0.00021 0.00003 -0.00125
Si17 0.00040 -0.00228 -0.01445
Si18 -0.00189 -0.00016 -0.00193
Si19 0.00053 0.00002 0.00052
Si20 -0.00073 0.00003 0.00031
Si21 -0.00008 0.00019 0.00106
Si22 0.00023 -0.00098 0.00024
Si23 -0.00083 0.00053 -0.00042
Si24 -0.00024 -0.00057 -0.00071
Ni1 -0.00038 -0.00075 0.00029
Ni2 -0.00021 -0.00177 0.00000
Ni3 -0.00050 0.00044 -0.00074
Ni4 0.00067 0.00046 0.00144
Ni5 0.00893 0.00603 -0.00911
Ni6 0.00054 0.00005 -0.00079
Ni7 -0.00109 0.00060 0.00090
Ni8 0.00059 -0.00193 -0.00087
Ni9 0.00031 0.00001 -0.00060
Ni10 -0.00083 -0.00067 -0.00136
Ni11 0.00031 -0.00041 0.00110
Ni12 -0.00068 0.00027 -0.00081
Ni13 0.00041 0.00066 0.00245
Ni14 -0.00021 -0.00181 0.00564
Ni15 -0.00006 0.00076 -0.00129
Ni16 0.00023 0.00072 0.00052
Ni17 0.00057 0.00370 0.00192
Ni18 -0.00037 -0.00089 0.00400
Ni19 -0.00066 0.00038 -0.00096
Ni20 -0.00012 -0.00074 -0.00122
Ni21 -0.00002 0.00023 -0.00039
Ni22 -0.00066 -0.00078 -0.00190
Ni23 0.00031 0.00001 0.00012
Ni24 -0.00030 0.00046 -0.00140
In1 0.00393 0.00825 0.00039
In2 0.04754 -0.00107 0.00732
In3 0.00021 -0.00038 0.00082
In4 -0.00036 0.00023 0.00089
In5 -0.00020 0.00074 0.00206
In6 0.00064 0.00045 -0.00119
In7 0.00002 0.00082 -0.00154
In8 0.00023 -0.00017 0.00022
In9 -0.07993 0.00286 -0.00837
In10 -0.00242 -0.01291 0.00163
In11 0.00068 0.00056 0.00026
In12 -0.00054 0.00011 0.00124
In13 -0.00046 0.00032 0.00190
In14 0.00060 -0.00051 -0.00077
In15 -0.00022 -0.00038 -0.00177
In16 0.00028 0.00046 0.00034

In9 moved by -0.01500 0.00001 -0.00006; energy -245367.732429
Si1 -0.00018 -0.00021 0.00129
Si2 0.00058 -0.00027 0.00123
Si3 -0.00257 0.00041 -0.00046
Si4 -0.00077 -0.00024 -0.00214
Si5 -0.00144 0.00122 -0.00159
Si6 -0.01809 -0.00208 -0.01277
Si7 0.00072 -0.00088 0.00042
Si8 -0.00020 0.00096 -0.00010
Si9 0.00024 -0.00012 0.00075
Si10 0.00108 0.00009 -0.00001
Si11 0.00017 -0.00031 0.00088
Si12 0.00003 -0.00025 -0.00022
Si13 0.00063 -0.00010 -0.00003
Si14 -0.00047 -0.00014 -0.00075
Si15 -0.00188 0.00071 0.00328
Si16 -0.00025 0.00083 -0.00001
Si17 -0.00216 0.00326 0.01473
Si18 0.00273 0.00025 0.00238
Si19 0.00017 -0.00012 0.00077
Si20 -0.00089 0.00008 0.00052
Si21 -0.00004 0.00007 0.00105
Si22 0.00027 -0.00101 0.00007
Si23 -0.00090 0.00021 -0.00054
Si24 -0.00029 -0.00053 -0.00084
Ni1 0.00086 0.00052 -0.00027
Ni2 0.00110 0.00137 0.00205
Ni3 -0.00019 0.00011 -0.00163
Ni4 0.00036 0.00016 0.00003
Ni5 -0.00810 -0.00583 0.00675
Ni6 -0.00184 0.00065 0.00203
Ni7 -0.00104 0.00065 0.00122
Ni8 0.00053 -0.00181 -0.00086
Ni9 -0.00004 -0.00002 -0.00045
Ni10 -0.00002 -0.00049 -0.00065
Ni11 0.00046 -0.00047 0.00093
Ni12 -0.00069 0.00038 -0.00054
Ni13 -0.00074 -0.00098 -0.00115
Ni14 0.00167 0.00219 -0.00491
Ni15 -0.00003 0.00060 -0.00167
Ni16 0.00005 0.00052 0.00070
Ni17 0.00008 -0.00324 -0.00348
Ni18 -0.00067 0.00058 -0.00215
Ni19 -0.00067 0.00025 -0.00099
Ni20 -0.00027 -0.00074 -0.00126
Ni21 -0.00046 0.00055 -0.00093
Ni22 -0.00060 -0.00032 0.00007
Ni23 0.00035 -0.00020 0.00009
Ni24 -0.00013 0.00037 -0.00124
In1 -0.00277 -0.00954 -0.00011
In2 -0.04623 0.00161 -0.00723
In3 0.00021 -0.00029 0.00074
In4 -0.00049 0.00020 0.00092
In5 -0.00022 0.00077 0.00208
In6 0.00058 0.00038 -0.00127
In7 -0.00003 0.00082 -0.00149
In8 0.00020 -0.00017 0.00025
In9 0.07901 -0.00300 0.00811
In10 0.00280 0.01195 -0.00248
In11 0.00080 0.00059 0.00015
In12 -0.00048 0.00009 0.00120
In13 -0.00043 0.00033 0.00188
In14 0.00073 -0.00048 -0.00081
In15 -0.00038 -0.00035 -0.00187
In16 0.00026 0.00046 0.00034

In9 moved by -0.00337 0.01462 -0.00001; energy -245367.732446
Si1 0.00005 0.00007 0.00132
Si2 0.00045 0.00037 0.00019
Si3 -0.00126 0.00199 -0.00047
Si4 -0.00086 0.00039 -0.00009
Si5 -0.00200 0.00051 -0.00162
Si6 0.00049 -0.00188 0.00238
Si7 0.00082 -0.00054 0.00052
Si8 -0.00035 0.00073 -0.00010
Si9 0.00032 -0.00017 0.00083
Si10 0.00095 -0.00004 -0.00001
Si11 0.00020 -0.00027 0.00078
Si12 0.00004 -0.00023 -0.00024
Si13 0.00044 -0.00034 -0.00004
Si14 0.00018 -0.00013 0.00030
Si15 -0.00148 0.00117 0.00325
Si16 0.00035 0.00095 -0.00205
Si17 -0.00391 0.00110 0.01486
Si18 -0.00116 0.01819 -0.01242
Si19 0.00048 0.00008 0.00056
Si20 -0.00085 0.00015 0.00052
Si21 -0.00012 0.00014 0.00101
Si22 0.00031 -0.00102 0.00002
Si23 -0.00086 0.00031 -0.00047
Si24 -0.00029 -0.00055 -0.00084
Ni1 0.00090 0.00063 -0.00191
Ni2 -0.00097 -0.00122 0.00205
Ni3 -0.00029 0.00032 -0.00138
Ni4 0.00059 0.00042 0.00083
Ni5 0.00354 0.00096 -0.00352
Ni6 -0.00122 0.00140 0.00202
Ni7 -0.00111 0.00060 0.00127
Ni8 0.00051 -0.00177 -0.00091
Ni9 0.00013 0.00014 -0.00044
Ni10 -0.00042 -0.00096 -0.00069
Ni11 0.00038 -0.00051 0.00095
Ni12 -0.00060 0.00027 -0.00055
Ni13 -0.00064 -0.00091 0.00041
Ni14 -0.00105 -0.00133 -0.00496
Ni15 0.00016 0.00057 -0.00194
Ni16 0.00028 0.00076 -0.00005
Ni17 0.00392 0.00939 0.00668
Ni18 -0.00124 -0.00014 -0.00211
Ni19 -0.00058 0.00033 -0.00092
Ni20 -0.00020 -0.00074 -0.00125
Ni21 -0.00044 0.00058 -0.00092
Ni22 -0.00086 -0.00062 0.00011
Ni23 0.00042 -0.00010 0.00005
Ni24 -0.00025 0.00040 -0.00120
In1 0.00848 0.00479 -0.00009
In2 -0.01164 -0.00533 -0.00244
In3 0.00021 -0.00034 0.00072
In4 -0.00044 0.00020 0.00091
In5 -0.00021 0.00077 0.00207
In6 0.00061 0.00037 -0.00124
In7 -0.00003 0.00086 -0.00149
In8 0.00018 -0.00013 0.00025
In9 0.02087 -0.07486 0.00771
In10 -0.01136 0.04355 -0.00713
In11 0.00076 0.00058 0.00019
In12 -0.00050 0.00011 0.00119
In13 -0.00043 0.00032 0.00191
In14 0.00072 -0.00049 -0.00081
In15 -0.00035 -0.00033 -0.00191
In16 0.00022 0.00046 0.00035

In9 moved by 0.00337 -0.01462 0.00001; energy -245367.732371
Si1 0.00069 -0.00087 -0.00136
Si2 -0.00037 -0.00002 0.00136
Si3 0.00131 -0.00268 0.00179
Si4 -0.00009 0.00058 -0.00140
Si5 0.00117 -0.00091 0.00114
Si6 -0.00015 0.00284 -0.00199
Si7 0.00084 -0.00092 0.00037
Si8 -0.00018 0.00101 -0.00013
Si9 0.00019 -0.00016 0.00078
Si10 0.00122 -0.00003 0.00023
Si11 0.00001 -0.00038 0.00096
Si12 0.00003 -0.00035 -0.00028
Si13 0.00082 -0.00029 0.00024
Si14 -0.00094 0.00076 -0.00062
Si15 0.00202 -0.00233 -0.00128
Si16 -0.00081 -0.00011 0.00081
Si17 0.00203 -0.00028 -0.01458
Si18 0.00210 -0.01741 0.01211
Si19 0.00022 -0.00018 0.00072
Si20 -0.00077 -0.00004 0.00031
Si21 0.00000 0.00013 0.00109
Si22 0.00019 -0.00097 0.00029
Si23 -0.00087 0.00043 -0.00049
Si24 -0.00025 -0.00056 -0.00071
Ni1 -0.00043 -0.00087 0.00187
Ni2 0.00185 0.00081 0.00000
Ni3 -0.00040 0.00023 -0.00098
Ni4 0.00044 0.00019 0.00065
Ni5 -0.00327 -0.00116 0.00197
Ni6 -0.00009 -0.00071 -0.00079
Ni7 -0.00103 0.00064 0.00085
Ni8 0.00062 -0.00198 -0.00082
Ni9 0.00014 -0.00014 -0.00062
Ni10 -0.00042 -0.00020 -0.00132
Ni11 0.00039 -0.00037 0.00108
Ni12 -0.00077 0.00037 -0.00079
Ni13 0.00031 0.00058 0.00095
Ni14 0.00243 0.00161 0.00568
Ni15 -0.00025 0.00079 -0.00102
Ni16 -0.00001 0.00049 0.00125
Ni17 -0.00353 -0.00956 -0.00905
Ni18 0.00024 -0.00012 0.00397
Ni19 -0.00075 0.00030 -0.00103
Ni20 -0.00019 -0.00074 -0.00122
Ni21 -0.00005 0.00019 -0.00041
Ni22 -0.00040 -0.00049 -0.00195
Ni23 0.00024 -0.00009 0.00016
Ni24 -0.00018 0.00043 -0.00144
In1 -0.00730 -0.00606 0.00037
In2 0.01171 0.00574 0.00164
In3 0.00021 -0.00033 0.00084
In4 -0.00041 0.00023 0.00090
In5 -0.00021 0.00075 0.00206
In6 0.00061 0.00045 -0.00123
In7 0.00002 0.00079 -0.00154
In8 0.00024 -0.00021 0.00022
In9 -0.02047 0.07643 -0.00797
In10 0.01191 -0.04578 0.00714
In11 0.00072 0.00057 0.00022
In12 -0.00051 0.00009 0.00125
In13 -0.00045 0.00033 0.00187
In14 0.00061 -0.00049 -0.00077
In15 -0.00025 -0.00040 -0.00173
In16 0.00031 0.00046 0.00033

In9 moved by -0.00113 -0.00077 0.01494; energy -245367.731803
Si1 -0.00040 0.00013 0.00156
Si2 -0.00124 -0.00140 0.00267
Si3 0.00187 -0.00194 0.00416
Si4 0.00071 0.00238 0.00229
Si5 0.00148 -0.00158 0.00050
Si6 0.01157 0.00501 0.00483
Si7 0.00091 -0.00093 0.00047
Si8 -0.00037 0.00097 -0.00046
Si9 0.00026 -0.00024 0.00072
Si10 0.00112 -0.00002 -0.00011
Si11 0.00023 -0.00045 0.00072
Si12 -0.00008 -0.00031 -0.00026
Si13 0.00132 -0.00085 0.00102
Si14 0.00078 0.00190 0.00166
Si15 -0.00269 0.00160 0.00599
Si16 -0.00193 -0.00117 0.00266
Si17 -0.01940 0.01547 0.03677
Si18 -0.00089 -0.01411 0.00670
Si19 0.00051 -0.00002 0.00068
Si20 -0.00079 0.00006 0.00004
Si21 0.00006 0.00012 0.00102
Si22 0.00015 -0.00098 -0.00003
Si23 -0.00081 0.00028 -0.00069
Si24 -0.00012 -0.00057 -0.00069
Ni1 0.00125 0.00042 0.00145
Ni2 0.00173 -0.00089 0.00038
Ni3 -0.00008 0.00017 -0.00121
Ni4 0.00036 0.00022 0.00089
Ni5 -0.01246 -0.00571 0.01089
Ni6 -0.00110 0.00055 0.00374
Ni7 -0.00107 0.00057 0.00187
Ni8 0.00053 -0.00179 -0.00069
Ni9 0.00015 -0.00005 0.00054
Ni10 -0.00056 -0.00043 -0.00277
Ni11 0.00041 -0.00034 0.00094
Ni12 -0.00070 0.00033 -0.00064
Ni13 -0.00050 -0.00129 0.00181
Ni14 0.00605 -0.00378 0.03836
Ni15 0.00010 0.00046 -0.00145
Ni16 0.00011 0.00076 0.00088
Ni17 0.00223 0.01188 0.00948
Ni18 0.00725 -0.00627 0.01617
Ni19 -0.00075 0.00037 -0.00074
Ni20 -0.00031 -0.00072 -0.00101
Ni21 -0.00098 0.00102 -0.00165
Ni22 -0.00055 -0.00063 0.00017
Ni23 0.00028 -0.00001 0.00011
Ni24 -0.00022 0.00038 -0.00128
In1 0.00010 -0.00184 0.00083
In2 0.00386 0.00021 -0.00041
In3 0.00016 -0.00033 0.00072
In4 -0.00037 0.00016 0.00080
In5 -0.00027 0.00077 0.00204
In6 0.00050 0.00039 -0.00122
In7 0.00011 0.00078 -0.00169
In8 0.00022 -0.00021 0.00036
In9 -0.00124 0.00953 -0.15086
In10 0.00309 -0.00878 0.00016
In11 0.00070 0.00059 0.00006
In12 -0.00047 0.00006 0.00115
In13 -0.00041 0.00038 0.00192
In14 0.00069 -0.00047 -0.00082
In15 -0.00035 -0.00031 -0.00186
In16 0.00026 0.00051 0.00039

In9 moved by 0.00113 0.00077 -0.01494; energy -245367.731927
Si1 0.00115 -0.00094 -0.00161
Si2 0.00134 0.00179 -0.00117
Si3 -0.00181 0.00131 -0.00289
Si4 -0.00164 -0.00138 -0.00373
Si5 -0.00233 0.00119 -0.00102
Si6 -0.01164 -0.00421 -0.00460
Si7 0.00076 -0.00054 0.00042
Si8 -0.00016 0.00077 0.00023
Si9 0.00024 -0.00009 0.00089
Si10 0.00105 -0.00006 0.00035
Si11 -0.00002 -0.00019 0.00102
Si12 0.00014 -0.00027 -0.00027
Si13 -0.00006 0.00021 -0.00079
Si14 -0.00156 -0.00131 -0.00201
Si15 0.00330 -0.00287 -0.00413
Si16 0.00144 0.00199 -0.00387
Si17 0.01656 -0.01370 -0.03453
Si18 0.00178 0.01480 -0.00649
Si19 0.00020 -0.00008 0.00060
Si20 -0.00082 0.00005 0.00078
Si21 -0.00017 0.00014 0.00108
Si22 0.00035 -0.00101 0.00034
Si23 -0.00092 0.00046 -0.00027
Si24 -0.00041 -0.00054 -0.00086
Ni1 -0.00077 -0.00065 -0.00144
Ni2 -0.00084 0.00049 0.00166
Ni3 -0.00061 0.00039 -0.00115
Ni4 0.00067 0.00040 0.00060
Ni5 0.01348 0.00588 -0.01294
Ni6 -0.00024 0.00017 -0.00253
Ni7 -0.00106 0.00068 0.00025
Ni8 0.00059 -0.00196 -0.00104
Ni9 0.00010 0.00005 -0.00161
Ni10 -0.00030 -0.00072 0.00075
Ni11 0.00037 -0.00054 0.00109
Ni12 -0.00067 0.00031 -0.00070
Ni13 0.00017 0.00095 -0.00047
Ni14 -0.00525 0.00456 -0.04091
Ni15 -0.00019 0.00090 -0.00151
Ni16 0.00016 0.00047 0.00034
Ni17 -0.00174 -0.01198 -0.01135
Ni18 -0.00767 0.00554 -0.01305
Ni19 -0.00058 0.00026 -0.00122
Ni20 -0.00008 -0.00076 -0.00147
Ni21 0.00052 -0.00026 0.00032
Ni22 -0.00071 -0.00048 -0.00202
Ni23 0.00039 -0.00017 0.00010
Ni24 -0.00021 0.00045 -0.00136
In1 0.00106 0.00057 -0.00056
In2 -0.00380 0.00014 -0.00046
In3 0.00027 -0.00034 0.00083
In4 -0.00048 0.00026 0.00100
In5 -0.00015 0.00075 0.00210
In6 0.00071 0.00043 -0.00125
In7 -0.00011 0.00086 -0.00134
In8 0.00020 -0.00013 0.00011
In9 0.00224 -0.01022 0.15156
In10 -0.00260 0.00770 -0.00110
In11 0.00077 0.00055 0.00036
In12 -0.00055 0.00015 0.00129
In13 -0.00048 0.00027 0.00187
In14 0.00064 -0.00051 -0.00076
In15 -0.00025 -0.00041 -0.00178
In16 0.00028 0.00041 0.00029

In10 moved by 0.01500 -0.00001 0.00006; energy -245367.732411
Si1 -0.00017 0.00008 -0.00051
Si2 0.00063 0.00000 -0.00041
Si3 0.00025 0.00042 0.00212
Si4 0.00209 -0.00018 0.00040
Si5 0.01736 0.00217 0.01238
Si6 0.00119 -0.00103 0.00157
Si7 0.00073 -0.00078 0.00035
Si8 -0.00015 0.00100 -0.00002
Si9 0.00030 -0.00032 0.00091
Si10 0.00106 -0.00006 0.00017
Si11 0.00008 -0.00041 0.00079
Si12 0.00002 -0.00020 -0.00027
Si13 0.00066 0.00007 0.00063
Si14 -0.00038 0.00007 0.00009
Si15 0.00029 -0.00094 0.00043
Si16 0.00198 -0.00085 -0.00293
Si17 -0.00311 0.00047 -0.00222
Si18 0.00185 -0.00271 -0.01493
Si19 0.00038 0.00002 0.00049
Si20 -0.00062 0.00020 0.00036
Si21 -0.00010 0.00007 0.00112
Si22 0.00023 -0.00097 0.00016
Si23 -0.00080 0.00037 -0.00045
Si24 -0.00025 -0.00042 -0.00065
Ni1 -0.00034 -0.00176 -0.00099
Ni2 -0.00015 -0.00079 0.00104
Ni3 -0.00021 0.00030 -0.00128
Ni4 0.00006 0.00023 0.00044
Ni5 0.00132 -0.00040 -0.00224
Ni6 0.00758 0.00624 -0.00676
Ni7 -0.00108 0.00058 0.00119
Ni8 0.00056 -0.00192 -0.00105
Ni9 0.00002 0.00016 -0.00020
Ni10 -0.00025 -0.00044 -0.00026
Ni11 0.00038 -0.00045 0.00108
Ni12 -0.00064 0.00030 -0.00069
Ni13 -0.00116 -0.00219 0.00556
Ni14 0.00116 0.00105 0.00198
Ni15 0.00021 0.00053 -0.00119
Ni16 0.00012 0.00029 -0.00042
Ni17 0.00053 -0.00039 0.00182
Ni18 -0.00029 0.00324 0.00363
Ni19 -0.00065 0.00034 -0.00087
Ni20 -0.00027 -0.00062 -0.00133
Ni21 -0.00027 0.00044 -0.00046
Ni22 -0.00050 -0.00047 -0.00100
Ni23 0.00026 -0.00008 -0.00002
Ni24 -0.00021 0.00047 -0.00134
In1 0.04692 -0.00204 0.00692
In2 0.00348 0.00913 -0.00018
In3 0.00021 -0.00029 0.00074
In4 -0.00042 0.00017 0.00091
In5 -0.00019 0.00074 0.00209
In6 0.00065 0.00037 -0.00127
In7 -0.00003 0.00085 -0.00156
In8 0.00018 -0.00010 0.00015
In9 -0.00242 -0.01251 0.00188
In10 -0.07849 0.00239 -0.00705
In11 0.00072 0.00056 0.00025
In12 -0.00050 0.00011 0.00128
In13 -0.00043 0.00029 0.00191
In14 0.00069 -0.00055 -0.00076
In15 -0.00028 -0.00036 -0.00186
In16 0.00021 0.00051 0.00031

In10 moved by -0.01500 0.00001 -0.00006; energy -245367.732391
Si1 0.00092 -0.00087 0.00052
Si2 -0.00056 0.00038 0.00199
Si3 -0.00019 -0.00108 -0.00082
Si4 -0.00308 0.00112 -0.00189
Si5 -0.01769 -0.00238 -0.01222
Si6 -0.00097 0.00194 -0.00131
Si7 0.00094 -0.00068 0.00054
Si8 -0.00038 0.00074 -0.00021
Si9 0.00021 -0.00001 0.00070
Si10 0.00111 -0.00002 0.00006
Si11 0.00014 -0.00024 0.00095
Si12 0.00004 -0.00038 -0.00025
Si13 0.00058 -0.00070 -0.00043
Si14 -0.00038 0.00053 -0.00039
Si15 0.00025 -0.00027 0.00152
Si16 -0.00240 0.00173 0.00165
Si17 0.00125 0.00062 0.00231
Si18 -0.00112 0.00290 0.01520
Si19 0.00033 -0.00011 0.00079
Si20 -0.00099 -0.00009 0.00046
Si21 -0.00002 0.00019 0.00097
Si22 0.00027 -0.00102 0.00014
Si23 -0.00093 0.00037 -0.00050
Si24 -0.00029 -0.00069 -0.00091
Ni1 0.00082 0.00152 0.00094
Ni2 0.00105 0.00040 0.00094
Ni3 -0.00048 0.00026 -0.00108
Ni4 0.00097 0.00038 0.00102
Ni5 -0.00100 0.00025 0.00060
Ni6 -0.00937 -0.00588 0.00872
Ni7 -0.00106 0.00067 0.00092
Ni8 0.00056 -0.00183 -0.00069
Ni9 0.00025 -0.00016 -0.00086
Ni10 -0.00059 -0.00072 -0.00175
Ni11 0.00039 -0.00042 0.00095
Ni12 -0.00073 0.00035 -0.00065
Ni13 0.00073 0.00184 -0.00445
Ni14 0.00019 -0.00069 -0.00142
Ni15 -0.00030 0.00082 -0.00177
Ni16 0.00015 0.00095 0.00161
Ni17 0.00012 0.00077 -0.00345
Ni18 -0.00075 -0.00363 -0.00185
Ni19 -0.00069 0.00029 -0.00108
Ni20 -0.00013 -0.00086 -0.00114
Ni21 -0.00022 0.00033 -0.00086
Ni22 -0.00076 -0.00064 -0.00085
Ni23 0.00041 -0.00011 0.00023
Ni24 -0.00023 0.00036 -0.00130
In1 -0.04688 0.00060 -0.00749
In2 -0.00329 -0.00874 -0.00058
In3 0.00021 -0.00038 0.00081
In4 -0.00043 0.00026 0.00090
In5 -0.00023 0.00078 0.00206
In6 0.00056 0.00045 -0.00120
In7 0.00003 0.00079 -0.00147
In8 0.00024 -0.00024 0.00032
In9 0.00280 0.01266 -0.00214
In10 0.08020 -0.00308 0.00622
In11 0.00075 0.00058 0.00017
In12 -0.00051 0.00009 0.00116
In13 -0.00046 0.00037 0.00188
In14 0.00064 -0.00043 -0.00082
In15 -0.00032 -0.00036 -0.00177
In16 0.00032 0.00041 0.00037

In10 moved by -0.00337 0.01462 -0.00001; energy -245367.732381
Si1 0.00069 -0.00021 -0.00067
Si2 -0.00025 0.00065 0.00206
Si3 -0.00033 -0.00036 0.00127
Si4 -0.00160 0.00288 -0.00180
Si5 -0.00008 -0.00249 0.00194
Si6 -0.00148 0.00123 -0.00120
Si7 0.00078 -0.00084 0.00046
Si8 -0.00026 0.00107 -0.00005
Si9 0.00007 -0.00019 0.00065
Si10 0.00117 -0.00011 0.00013
Si11 0.00006 -0.00030 0.00092
Si12 0.00002 -0.00037 -0.00034
Si13 0.00113 -0.00084 0.00044
Si14 -0.00057 0.00020 -0.00035
Si15 0.00087 -0.00011 -0.00051
Si16 -0.00204 0.00210 0.00156
Si17 -0.00281 0.01786 -0.01143
Si18 -0.00272 0.00092 0.01548
Si19 0.00036 0.00003 0.00077
Si20 -0.00058 0.00022 0.00032
Si21 0.00000 0.00012 0.00097
Si22 0.00021 -0.00100 0.00010
Si23 -0.00087 0.00041 -0.00051
Si24 -0.00012 -0.00058 -0.00077
Ni1 -0.00099 -0.00111 0.00102
Ni2 0.00113 0.00060 -0.00078
Ni3 -0.00032 0.00033 -0.00102
Ni4 0.00052 -0.00013 0.00101
Ni5 -0.00044 0.00094 0.00040
Ni6 0.00272 0.00142 -0.00224
Ni7 -0.00110 0.00064 0.00095
Ni8 0.00053 -0.00201 -0.00061
Ni9 0.00020 0.00000 -0.00066
Ni10 -0.00035 -0.00046 -0.00099
Ni11 0.00043 -0.00038 0.00101
Ni12 -0.00077 0.00038 -0.00067
Ni13 -0.00177 -0.00147 -0.00423
Ni14 0.00030 -0.00061 0.00024
Ni15 -0.00031 0.00092 -0.00175
Ni16 -0.00009 0.00067 0.00155
Ni17 -0.00024 0.00027 -0.00353
Ni18 0.00329 0.01039 0.00913
Ni19 -0.00066 0.00031 -0.00106
Ni20 -0.00013 -0.00076 -0.00121
Ni21 -0.00005 0.00027 -0.00106
Ni22 -0.00057 -0.00031 -0.00166
Ni23 0.00020 -0.00007 0.00025
Ni24 -0.00016 0.00040 -0.00133
In1 -0.01106 -0.00628 -0.00175
In2 0.00793 0.00562 -0.00058
In3 0.00023 -0.00036 0.00079
In4 -0.00041 0.00024 0.00088
In5 -0.00023 0.00078 0.00204
In6 0.00056 0.00045 -0.00120
In7 0.00001 0.00080 -0.00149
In8 0.00024 -0.00018 0.00031
In9 -0.01138 0.04540 -0.00782
In10 0.02064 -0.07761 0.00552
In11 0.00073 0.00057 0.00019
In12 -0.00052 0.00008 0.00119
In13 -0.00039 0.00034 0.00188
In14 0.00062 -0.00049 -0.00080
In15 -0.00027 -0.00037 -0.00172
In16 0.00026 0.00045 0.00035

In10 moved by 0.00337 -0.01462 0.00001; energy -245367.732426
Si1 0.00004 -0.00058 0.00066
Si2 0.00031 -0.00028 -0.00048
Si3 0.00039 -0.00030 0.00005
Si4 0.00067 -0.00188 0.00031
Si5 -0.00089 0.00204 -0.00255
Si6 0.00169 -0.00033 0.00145
Si7 0.00089 -0.00063 0.00043
Si8 -0.00027 0.00067 -0.00019
Si9 0.00044 -0.00014 0.00096
Si10 0.00100 0.00003 0.00010
Si11 0.00016 -0.00034 0.00082
Si12 0.00004 -0.00020 -0.00019
Si13 0.00013 0.00019 -0.00023
Si14 -0.00019 0.00041 0.00005
Si15 -0.00032 -0.00108 0.00245
Si16 0.00157 -0.00128 -0.00284
Si17 0.00085 -0.01746 0.01227
Si18 0.00358 -0.00057 -0.01523
Si19 0.00034 -0.00013 0.00052
Si20 -0.00104 -0.00011 0.00051
Si21 -0.00012 0.00014 0.00113
Si22 0.00028 -0.00099 0.00020
Si23 -0.00087 0.00033 -0.00045
Si24 -0.00042 -0.00052 -0.00078
Ni1 0.00149 0.00089 -0.00107
Ni2 -0.00023 -0.00098 0.00281
Ni3 -0.00037 0.00022 -0.00135
Ni4 0.00050 0.00075 0.00045
Ni5 0.00078 -0.00107 -0.00204
Ni6 -0.00396 -0.00066 0.00339
Ni7 -0.00104 0.00061 0.00117
Ni8 0.00059 -0.00173 -0.00112
Ni9 0.00006 0.00001 -0.00041
Ni10 -0.00050 -0.00070 -0.00105
Ni11 0.00035 -0.00049 0.00102
Ni12 -0.00061 0.00026 -0.00067
Ni13 0.00142 0.00121 0.00533
Ni14 0.00105 0.00097 0.00025
Ni15 0.00023 0.00044 -0.00121
Ni16 0.00036 0.00057 -0.00035
Ni17 0.00086 0.00006 0.00191
Ni18 -0.00406 -0.01013 -0.00650
Ni19 -0.00068 0.00032 -0.00089
Ni20 -0.00026 -0.00073 -0.00126
Ni21 -0.00043 0.00050 -0.00026
Ni22 -0.00069 -0.00080 -0.00018
Ni23 0.00047 -0.00012 -0.00004
Ni24 -0.00027 0.00043 -0.00130
In1 0.01233 0.00496 0.00207
In2 -0.00776 -0.00525 -0.00018
In3 0.00019 -0.00031 0.00077
In4 -0.00044 0.00018 0.00093
In5 -0.00019 0.00074 0.00210
In6 0.00065 0.00037 -0.00126
In7 -0.00002 0.00085 -0.00154
In8 0.00018 -0.00017 0.00016
In9 0.01159 -0.04400 0.00670
In10 -0.02027 0.07517 -0.00636
In11 0.00074 0.00058 0.00023
In12 -0.00049 0.00012 0.00125
In13 -0.00050 0.00031 0.00191
In14 0.00071 -0.00049 -0.00079
In15 -0.00033 -0.00035 -0.00191
In16 0.00027 0.00046 0.00034

In10 moved by -0.00113 -0.00077 0.01494; energy -245367.731868
Si1 -0.00092 -0.00209 0.00198
Si2 -0.00073 0.00075 0.00222
Si3 0.00122 0.00153 0.00351
Si4 0.00135 -0.00114 0.00291
Si5 0.01104 0.00431 0.00444
Si6 0.00201 -0.00098 0.00128
Si7 0.00069 -0.00066 0.00027
Si8 -0.00036 0.00062 -0.00043
Si9 0.00009 -0.00023 0.00021
Si10 0.00108 -0.00008 0.00015
Si11 0.00008 -0.00034 0.00085
Si12 -0.00013 -0.00032 -0.00021
Si13 0.00191 0.00132 0.00167
Si14 0.00024 -0.00025 0.00064
Si15 -0.00138 -0.00225 0.00413
Si16 -0.00332 0.00265 0.00455
Si17 -0.00237 -0.01396 0.00673
Si18 -0.01745 0.01460 0.03595
Si19 0.00036 -0.00005 0.00041
Si20 -0.00061 0.00000 0.00026
Si21 0.00008 0.00024 0.00075
Si22 0.00029 -0.00097 0.00011
Si23 -0.00073 0.00042 -0.00032
Si24 0.00002 -0.00073 -0.00063
Ni1 0.00161 -0.00072 -0.00061
Ni2 0.00153 0.00030 0.00253
Ni3 -0.00032 0.00013 -0.00016
Ni4 0.00024 0.00070 -0.00089
Ni5 -0.00030 0.00020 0.00235
Ni6 -0.01382 -0.00561 0.01275
Ni7 -0.00106 0.00074 0.00107
Ni8 0.00057 -0.00186 -0.00006
Ni9 0.00042 0.00001 -0.00055
Ni10 -0.00054 -0.00074 -0.00101
Ni11 0.00034 -0.00050 0.00103
Ni12 -0.00077 0.00031 -0.00065
Ni13 0.00554 -0.00436 0.04191
Ni14 0.00038 -0.00098 0.00135
Ni15 -0.00045 0.00116 -0.00250
Ni16 0.00030 0.00056 0.00184
Ni17 0.00686 -0.00503 0.01175
Ni18 0.00140 0.01238 0.01154
Ni19 -0.00084 0.00034 -0.00095
Ni20 -0.00024 -0.00070 -0.00085
Ni21 -0.00020 0.00011 -0.00069
Ni22 -0.00049 -0.00043 -0.00069
Ni23 0.00038 0.00002 0.00000
Ni24 -0.00022 0.00047 -0.00129
In1 0.00421 -0.00062 0.00019
In2 -0.00038 -0.00103 0.00012
In3 0.00022 -0.00029 0.00074
In4 -0.00049 0.00025 0.00090
In5 -0.00018 0.00072 0.00220
In6 0.00071 0.00035 -0.00130
In7 -0.00012 0.00083 -0.00161
In8 0.00011 -0.00021 0.00023
In9 0.00301 -0.00796 0.00055
In10 -0.00028 0.00831 -0.15181
In11 0.00079 0.00057 0.00017
In12 -0.00056 0.00009 0.00111
In13 -0.00042 0.00041 0.00206
In14 0.00070 -0.00050 -0.00081
In15 -0.00029 -0.00034 -0.00175
In16 0.00019 0.00050 0.00037

In10 moved by 0.00113 0.00077 -0.01494; energy -245367.731868
Si1 0.00164 0.00127 -0.00194
Si2 0.00079 -0.00037 -0.00064
Si3 -0.00117 -0.00223 -0.00224
Si4 -0.00230 0.00208 -0.00435
Si5 -0.01161 -0.00460 -0.00488
Si6 -0.00178 0.00188 -0.00098
Si7 0.00097 -0.00081 0.00062
Si8 -0.00017 0.00112 0.00021
Si9 0.00043 -0.00011 0.00139
Si10 0.00109 0.00000 0.00007
Si11 0.00014 -0.00030 0.00089
Si12 0.00019 -0.00025 -0.00031
Si13 -0.00063 -0.00193 -0.00143
Si14 -0.00100 0.00086 -0.00097
Si15 0.00194 0.00108 -0.00223
Si16 0.00279 -0.00173 -0.00572
Si17 0.00046 0.01445 -0.00638
Si18 0.01929 -0.01523 -0.03771
Si19 0.00035 -0.00005 0.00087
Si20 -0.00101 0.00011 0.00057
Si21 -0.00019 0.00002 0.00134
Si22 0.00020 -0.00102 0.00019
Si23 -0.00101 0.00032 -0.00064
Si24 -0.00056 -0.00038 -0.00092
Ni1 -0.00112 0.00050 0.00056
Ni2 -0.00063 -0.00070 -0.00054
Ni3 -0.00036 0.00041 -0.00220
Ni4 0.00080 -0.00010 0.00237
Ni5 0.00067 -0.00037 -0.00397
Ni6 0.01183 0.00599 -0.01110
Ni7 -0.00108 0.00051 0.00105
Ni8 0.00054 -0.00188 -0.00168
Ni9 -0.00015 -0.00002 -0.00052
Ni10 -0.00030 -0.00042 -0.00102
Ni11 0.00044 -0.00037 0.00100
Ni12 -0.00061 0.00034 -0.00069
Ni13 -0.00532 0.00363 -0.03751
Ni14 0.00097 0.00136 -0.00084
Ni15 0.00034 0.00021 -0.00045
Ni16 -0.00003 0.00068 -0.00063
Ni17 -0.00677 0.00580 -0.01453
Ni18 -0.00227 -0.01222 -0.00945
Ni19 -0.00050 0.00030 -0.00100
Ni20 -0.00014 -0.00078 -0.00161
Ni21 -0.00028 0.00065 -0.00063
Ni22 -0.00077 -0.00068 -0.00116
Ni23 0.00029 -0.00021 0.00021
Ni24 -0.00021 0.00036 -0.00135
In1 -0.00292 -0.00063 0.00020
In2 0.00057 0.00140 -0.00087
In3 0.00021 -0.00038 0.00081
In4 -0.00036 0.00018 0.00091
In5 -0.00024 0.00080 0.00194
In6 0.00050 0.00047 -0.00116
In7 0.00011 0.00081 -0.00142
In8 0.00031 -0.00013 0.00025
In9 -0.00275 0.00822 -0.00072
In10 -0.00001 -0.00842 0.14998
In11 0.00068 0.00058 0.00024
In12 -0.00046 0.00011 0.00133
In13 -0.00047 0.00025 0.00172
In14 0.00063 -0.00048 -0.00077
In15 -0.00031 -0.00038 -0.00189
In16 0.00034 0.00042 0.00031

In11 moved by 0.01500 -0.00001 0.00006; energy -245367.732684
Si1 0.00036 -0.00041 -0.00008
Si2 -0.00008 0.00028 0.00078
Si3 0.00009 -0.00037 0.00065
Si4 -0.00040 0.00048 -0.00077
Si5 -0.00034 -0.00017 -0.00028
Si6 0.00013 0.00046 0.00015
Si7 0.00110 -0.00088 0.00038
Si8 -0.00040 0.00095 0.00008
Si9 0.00032 -0.00049 0.00066
Si10 0.00132 -0.00007 -0.00025
Si11 -0.00054 -0.00005 0.00053
Si12 -0.00029 0.00017 0.00027
Si13 0.00063 -0.00036 0.00011
Si14 -0.00033 0.00034 -0.00021
Si15 0.00026 -0.00062 0.00102
Si16 -0.00030 0.00041 -0.00077
Si17 -0.00100 0.00051 0.00000
Si18 0.00043 0.00016 0.00003
Si19 0.00028 -0.00003 0.00100
Si20 -0.00068 0.00007 0.00053
Si21 0.00012 0.00025 0.00067
Si22 0.00026 -0.00106 0.00022
Si23 -0.00124 0.00035 0.00036
Si24 -0.00044 -0.00073 -0.00071
Ni1 0.00019 -0.00012 -0.00004
Ni2 0.00050 -0.00023 0.00093
Ni3 -0.00040 0.00028 -0.00099
Ni4 0.00034 0.00035 0.00052
Ni5 0.00023 -0.00018 -0.00081
Ni6 -0.00068 0.00031 0.00067
Ni7 -0.00115 0.00088 0.00036
Ni8 0.00043 -0.00207 -0.00012
Ni9 0.00008 0.00007 -0.00044
Ni10 -0.00052 -0.00062 -0.00118
Ni11 0.00126 0.00031 -0.00083
Ni12 -0.00107 0.00076 -0.00038
Ni13 -0.00022 -0.00016 0.00068
Ni14 0.00068 0.00016 0.00041
Ni15 0.00009 0.00058 -0.00149
Ni16 0.00022 0.00068 0.00069
Ni17 0.00025 0.00017 -0.00073
Ni18 -0.00048 -0.00009 0.00088
Ni19 -0.00073 0.00016 -0.00138
Ni20 -0.00009 -0.00073 -0.00061
Ni21 -0.00025 0.00037 -0.00080
Ni22 -0.00069 -0.00046 -0.00095
Ni23 0.00062 0.00006 0.00020
Ni24 0.00025 0.00034 -0.00143
In1 0.00055 -0.00063 0.00007
In2 0.00013 0.00018 -0.00037
In3 0.00386 0.00939 0.00073
In4 0.03578 -0.00086 0.00427
In5 0.00022 0.00088 0.00372
In6 0.00333 -0.00911 0.00999
In7 -0.00003 0.00157 -0.00218
In8 -0.00182 -0.00262 -0.00702
In9 0.00009 0.00013 -0.00020
In10 0.00021 -0.00055 -0.00034
In11 -0.04106 0.00850 -0.00668
In12 -0.00316 -0.00767 -0.00032
In13 -0.00077 0.00058 0.00251
In14 0.00394 -0.00094 -0.00235
In15 -0.00079 0.00141 0.00053
In16 0.00143 -0.00029 0.00013

In11 moved by -0.01500 0.00001 -0.00006; energy -245367.732682
Si1 0.00037 -0.00039 0.00009
Si2 0.00017 0.00008 0.00076
Si3 -0.00002 -0.00029 0.00067
Si4 -0.00056 0.00049 -0.00071
Si5 -0.00051 -0.00022 -0.00023
Si6 0.00010 0.00043 0.00014
Si7 0.00056 -0.00059 0.00052
Si8 -0.00012 0.00079 -0.00031
Si9 0.00019 0.00017 0.00095
Si10 0.00085 0.00000 0.00048
Si11 0.00077 -0.00060 0.00122
Si12 0.00036 -0.00075 -0.00080
Si13 0.00063 -0.00027 0.00009
Si14 -0.00042 0.00027 -0.00010
Si15 0.00028 -0.00059 0.00093
Si16 -0.00015 0.00045 -0.00049
Si17 -0.00090 0.00045 0.00018
Si18 0.00045 0.00005 0.00033
Si19 0.00043 -0.00007 0.00028
Si20 -0.00094 0.00004 0.00030
Si21 -0.00023 0.00001 0.00144
Si22 0.00023 -0.00093 0.00009
Si23 -0.00051 0.00039 -0.00134
Si24 -0.00010 -0.00037 -0.00083
Ni1 0.00030 -0.00011 -0.00001
Ni2 0.00038 -0.00018 0.00113
Ni3 -0.00030 0.00027 -0.00138
Ni4 0.00069 0.00027 0.00094
Ni5 0.00009 0.00004 -0.00076
Ni6 -0.00061 0.00038 0.00050
Ni7 -0.00098 0.00036 0.00176
Ni8 0.00069 -0.00167 -0.00162
Ni9 0.00019 -0.00008 -0.00061
Ni10 -0.00033 -0.00053 -0.00084
Ni11 -0.00047 -0.00118 0.00284
Ni12 -0.00029 -0.00011 -0.00097
Ni13 -0.00012 -0.00019 0.00060
Ni14 0.00067 0.00022 0.00016
Ni15 -0.00018 0.00078 -0.00147
Ni16 0.00006 0.00056 0.00051
Ni17 0.00036 0.00021 -0.00086
Ni18 -0.00050 -0.00023 0.00093
Ni19 -0.00059 0.00047 -0.00057
Ni20 -0.00030 -0.00075 -0.00187
Ni21 -0.00023 0.00040 -0.00052
Ni22 -0.00057 -0.00065 -0.00088
Ni23 0.00005 -0.00025 0.00001
Ni24 -0.00069 0.00049 -0.00121
In1 0.00060 -0.00064 0.00017
In2 0.00006 0.00018 -0.00036
In3 -0.00349 -0.01024 0.00084
In4 -0.03678 0.00128 -0.00325
In5 -0.00063 0.00065 0.00044
In6 -0.00219 0.00979 -0.01230
In7 0.00004 0.00006 -0.00085
In8 0.00222 0.00229 0.00749
In9 0.00021 0.00012 -0.00012
In10 0.00024 -0.00053 -0.00045
In11 0.04276 -0.00678 0.00757
In12 0.00216 0.00761 0.00281
In13 -0.00012 0.00007 0.00127
In14 -0.00261 0.00002 0.00089
In15 0.00019 -0.00215 -0.00422
In16 -0.00090 0.00121 0.00057

In11 moved by -0.00337 0.01462 -0.00001; energy -245367.732548
Si1 0.00036 -0.00044 0.00007
Si2 0.00007 0.00016 0.00070
Si3 -0.00004 -0.00032 0.00066
Si4 -0.00049 0.00050 -0.00071
Si5 -0.00044 -0.00020 -0.00022
Si6 0.00013 0.00043 0.00020
Si7 0.00072 -0.00074 0.00046
Si8 -0.00019 0.00091 -0.00015
Si9 0.00083 0.00014 0.00085
Si10 0.00120 -0.00015 0.00016
Si11 0.00072 -0.00007 0.00087
Si12 0.00108 -0.00073 -0.00055
Si13 0.00075 -0.00037 0.00012
Si14 -0.00046 0.00032 -0.00019
Si15 0.00032 -0.00059 0.00094
Si16 -0.00022 0.00041 -0.00052
Si17 -0.00091 0.00052 0.00017
Si18 0.00051 0.00005 0.00031
Si19 0.00050 -0.00011 0.00036
Si20 -0.00115 0.00015 0.00034
Si21 -0.00049 -0.00028 0.00113
Si22 0.00010 -0.00092 0.00001
Si23 -0.00076 0.00043 -0.00137
Si24 -0.00113 -0.00022 0.00011
Ni1 0.00026 -0.00009 0.00005
Ni2 0.00040 -0.00018 0.00098
Ni3 -0.00033 0.00016 -0.00108
Ni4 0.00049 0.00042 0.00062
Ni5 0.00010 -0.00004 -0.00079
Ni6 -0.00063 0.00034 0.00049
Ni7 -0.00086 0.00007 0.00159
Ni8 0.00057 -0.00188 -0.00133
Ni9 0.00003 0.00003 -0.00062
Ni10 -0.00019 -0.00070 -0.00094
Ni11 -0.00020 0.00015 0.00313
Ni12 -0.00031 -0.00056 -0.00136
Ni13 -0.00020 -0.00018 0.00071
Ni14 0.00059 0.00027 0.00005
Ni15 0.00004 0.00081 -0.00144
Ni16 0.00003 0.00062 0.00017
Ni17 0.00033 0.00021 -0.00088
Ni18 -0.00045 -0.00017 0.00081
Ni19 -0.00063 0.00030 -0.00123
Ni20 -0.00002 -0.00098 -0.00226
Ni21 -0.00033 0.00042 -0.00047
Ni22 -0.00056 -0.00052 -0.00077
Ni23 0.00026 -0.00016 0.00035
Ni24 -0.00019 0.00056 -0.00129
In1 0.00061 -0.00065 0.00018
In2 0.00011 0.00020 -0.00036
In3 0.00742 0.00738 0.00165
In4 -0.01010 -0.00444 -0.00063
In5 -0.00041 0.00104 0.00135
In6 -0.00889 0.01164 -0.02076
In7 0.00042 0.00040 -0.00113
In8 0.00127 -0.00178 0.00803
In9 0.00015 0.00013 -0.00013
In10 0.00022 -0.00055 -0.00042
In11 0.01737 -0.05484 0.01769
In12 -0.00687 0.04374 -0.00552
In13 -0.00060 0.00048 0.00017
In14 0.00072 -0.00033 0.00084
In15 -0.00070 -0.00113 0.00018
In16 0.00006 0.00090 0.00062

In11 moved by 0.00337 -0.01462 0.00001; energy -245367.732585
Si1 0.00037 -0.00036 -0.00007
Si2 0.00001 0.00020 0.00084
Si3 0.00011 -0.00034 0.00066
Si4 -0.00047 0.00047 -0.00077
Si5 -0.00042 -0.00019 -0.00029
Si6 0.00010 0.00046 0.00010
Si7 0.00093 -0.00072 0.00043
Si8 -0.00033 0.00083 -0.00008
Si9 -0.00033 -0.00046 0.00077
Si10 0.00097 0.00007 0.00007
Si11 -0.00051 -0.00058 0.00086
Si12 -0.00103 0.00014 0.00003
Si13 0.00051 -0.00025 0.00009
Si14 -0.00029 0.00028 -0.00012
Si15 0.00022 -0.00062 0.00101
Si16 -0.00023 0.00045 -0.00073
Si17 -0.00099 0.00044 0.00001
Si18 0.00037 0.00016 0.00004
Si19 0.00020 0.00002 0.00092
Si20 -0.00046 -0.00004 0.00049
Si21 0.00038 0.00054 0.00097
Si22 0.00041 -0.00108 0.00029
Si23 -0.00098 0.00033 0.00038
Si24 0.00061 -0.00090 -0.00169
Ni1 0.00023 -0.00014 -0.00011
Ni2 0.00048 -0.00022 0.00108
Ni3 -0.00036 0.00039 -0.00129
Ni4 0.00054 0.00019 0.00084
Ni5 0.00022 -0.00009 -0.00078
Ni6 -0.00067 0.00036 0.00067
Ni7 -0.00127 0.00117 0.00053
Ni8 0.00056 -0.00187 -0.00040
Ni9 0.00024 -0.00004 -0.00044
Ni10 -0.00066 -0.00046 -0.00109
Ni11 0.00097 -0.00102 -0.00105
Ni12 -0.00106 0.00120 -0.00001
Ni13 -0.00014 -0.00017 0.00057
Ni14 0.00076 0.00011 0.00052
Ni15 -0.00013 0.00055 -0.00152
Ni16 0.00024 0.00061 0.00103
Ni17 0.00027 0.00018 -0.00070
Ni18 -0.00053 -0.00015 0.00101
Ni19 -0.00071 0.00034 -0.00071
Ni20 -0.00037 -0.00051 -0.00021
Ni21 -0.00015 0.00035 -0.00084
Ni22 -0.00069 -0.00058 -0.00107
Ni23 0.00039 -0.00003 -0.00013
Ni24 -0.00023 0.00025 -0.00136
In1 0.00054 -0.00062 0.00007
In2 0.00008 0.00017 -0.00038
In3 -0.00725 -0.00825 -0.00012
In4 0.00927 0.00486 0.00244
In5 0.00000 0.00047 0.00280
In6 0.01044 -0.01111 0.01900
In7 -0.00043 0.00124 -0.00190
In8 -0.00086 0.00146 -0.00759
In9 0.00015 0.00013 -0.00019
In10 0.00024 -0.00053 -0.00037
In11 -0.01619 0.05523 -0.01721
In12 0.00606 -0.04225 0.00721
In13 -0.00030 0.00018 0.00364
In14 0.00060 -0.00068 -0.00239
In15 0.00010 0.00038 -0.00384
In16 0.00047 0.00003 0.00006

In11 moved by -0.00113 -0.00077 0.01494; energy -245367.732678
Si1 0.00039 -0.00043 -0.00003
Si2 0.00011 0.00016 0.00048
Si3 0.00000 -0.00026 0.00062
Si4 -0.00051 0.00052 -0.00085
Si5 -0.00044 -0.00022 -0.00005
Si6 0.00012 0.00042 0.00012
Si7 0.00088 -0.00084 0.00055
Si8 -0.00015 0.00076 -0.00016
Si9 0.00020 -0.00006 0.00083
Si10 0.00109 0.00004 0.00073
Si11 0.00086 -0.00101 0.00077
Si12 -0.00014 -0.00024 -0.00038
Si13 0.00081 -0.00041 0.00010
Si14 -0.00041 0.00026 -0.00035
Si15 0.00033 -0.00059 0.00094
Si16 -0.00025 0.00040 -0.00068
Si17 -0.00095 0.00052 0.00028
Si18 0.00034 0.00010 0.00025
Si19 0.00044 -0.00008 0.00047
Si20 -0.00111 0.00024 0.00101
Si21 -0.00008 0.00033 0.00131
Si22 -0.00005 -0.00082 0.00078
Si23 -0.00081 0.00017 -0.00046
Si24 0.00038 -0.00139 -0.00139
Ni1 0.00017 -0.00007 -0.00002
Ni2 0.00033 -0.00023 0.00125
Ni3 -0.00040 0.00033 -0.00116
Ni4 0.00062 0.00028 0.00052
Ni5 0.00022 -0.00008 -0.00078
Ni6 -0.00056 0.00032 0.00041
Ni7 -0.00108 0.00016 0.00051
Ni8 0.00101 -0.00196 -0.00131
Ni9 0.00006 -0.00002 -0.00073
Ni10 -0.00031 -0.00070 -0.00082
Ni11 0.00029 0.00030 0.00236
Ni12 -0.00063 -0.00030 -0.00167
Ni13 -0.00016 -0.00013 0.00062
Ni14 0.00063 0.00029 0.00017
Ni15 -0.00007 0.00074 -0.00132
Ni16 0.00012 0.00053 0.00031
Ni17 0.00031 0.00013 -0.00078
Ni18 -0.00056 -0.00015 0.00107
Ni19 -0.00078 0.00078 -0.00231
Ni20 -0.00004 -0.00138 -0.00136
Ni21 -0.00033 0.00048 -0.00056
Ni22 -0.00055 -0.00064 -0.00076
Ni23 0.00056 0.00005 -0.00017
Ni24 0.00004 0.00046 -0.00165
In1 0.00061 -0.00068 0.00005
In2 0.00004 0.00019 -0.00041
In3 -0.00041 -0.00083 0.00005
In4 -0.00477 -0.00107 -0.00036
In5 0.00109 0.00113 0.00245
In6 0.01122 -0.01626 0.01515
In7 -0.00107 0.00038 -0.00092
In8 -0.00311 0.00535 0.01637
In9 0.00021 0.00012 -0.00030
In10 0.00027 -0.00055 -0.00043
In11 -0.00381 0.01935 -0.03770
In12 -0.00033 -0.00836 -0.00039
In13 -0.00069 -0.00115 0.00300
In14 0.00111 0.00062 0.00023
In15 -0.00090 0.00465 0.00557
In16 0.00063 0.00036 0.00091

In11 moved by 0.00113 0.00077 -0.01494; energy -245367.732742
Si1 0.00034 -0.00036 0.00004
Si2 -0.00003 0.00021 0.00106
Si3 0.00007 -0.00040 0.00070
Si4 -0.00045 0.00045 -0.00063
Si5 -0.00042 -0.00017 -0.00046
Si6 0.00010 0.00047 0.00017
Si7 0.00078 -0.00062 0.00034
Si8 -0.00038 0.00097 -0.00006
Si9 0.00032 -0.00026 0.00078
Si10 0.00109 -0.00012 -0.00049
Si11 -0.00062 0.00035 0.00096
Si12 0.00021 -0.00035 -0.00013
Si13 0.00045 -0.00022 0.00011
Si14 -0.00035 0.00035 0.00003
Si15 0.00021 -0.00062 0.00101
Si16 -0.00021 0.00047 -0.00058
Si17 -0.00094 0.00044 -0.00010
Si18 0.00054 0.00011 0.00010
Si19 0.00026 -0.00002 0.00081
Si20 -0.00050 -0.00014 -0.00018
Si21 -0.00004 -0.00008 0.00078
Si22 0.00054 -0.00116 -0.00047
Si23 -0.00094 0.00055 -0.00045
Si24 -0.00095 0.00032 -0.00010
Ni1 0.00033 -0.00016 -0.00003
Ni2 0.00055 -0.00017 0.00082
Ni3 -0.00029 0.00022 -0.00121
Ni4 0.00041 0.00034 0.00093
Ni5 0.00011 -0.00005 -0.00080
Ni6 -0.00073 0.00038 0.00076
Ni7 -0.00106 0.00109 0.00159
Ni8 0.00011 -0.00180 -0.00044
Ni9 0.00022 0.00001 -0.00034
Ni10 -0.00054 -0.00045 -0.00119
Ni11 0.00047 -0.00118 -0.00028
Ni12 -0.00074 0.00094 0.00028
Ni13 -0.00018 -0.00023 0.00066
Ni14 0.00073 0.00009 0.00040
Ni15 -0.00002 0.00063 -0.00164
Ni16 0.00015 0.00071 0.00088
Ni17 0.00030 0.00026 -0.00081
Ni18 -0.00042 -0.00017 0.00075
Ni19 -0.00056 -0.00015 0.00029
Ni20 -0.00035 -0.00011 -0.00112
Ni21 -0.00015 0.00029 -0.00076
Ni22 -0.00071 -0.00046 -0.00109
Ni23 0.00010 -0.00025 0.00038
Ni24 -0.00048 0.00035 -0.00096
In1 0.00054 -0.00059 0.00019
In2 0.00015 0.00018 -0.00033
In3 0.00087 0.00023 0.00152
In4 0.00402 0.00149 0.00229
In5 -0.00155 0.00037 0.00166
In6 -0.00957 0.01646 -0.01718
In7 0.00106 0.00124 -0.00210
In8 0.00382 -0.00606 -0.01676
In9 0.00009 0.00013 -0.00001
In10 0.00019 -0.00053 -0.00036
In11 0.00452 -0.01753 0.03788
In12 -0.00071 0.00861 0.00298
In13 -0.00019 0.00186 0.00074
In14 0.00019 -0.00158 -0.00180
In15 0.00035 -0.00515 -0.00880
In16 -0.00009 0.00056 -0.00025

In12 moved by 0.01500 -0.00001 0.00006; energy -245367.732759
Si1 0.00030 -0.00038 -0.00003
Si2 0.00006 0.00021 0.00077
Si3 0.00008 -0.00033 0.00066
Si4 -0.00050 0.00050 -0.00076
Si5 -0.00043 -0.00023 -0.00027
Si6 0.00012 0.00045 0.00024
Si7 0.00078 -0.00064 0.00054
Si8 -0.00008 0.00085 0.00016
Si9 0.00043 -0.00004 0.00078
Si10 0.00130 -0.00007 0.00032
Si11 0.00074 -0.00010 0.00076
Si12 0.00046 0.00009 -0.00001
Si13 0.00068 -0.00032 0.00006
Si14 -0.00035 0.00024 -0.00015
Si15 0.00026 -0.00062 0.00100
Si16 -0.00025 0.00045 -0.00058
Si17 -0.00090 0.00052 0.00003
Si18 0.00042 0.00015 0.00019
Si19 0.00017 0.00006 0.00084
Si20 -0.00079 0.00004 0.00079
Si21 -0.00049 0.00012 0.00107
Si22 0.00011 -0.00104 0.00039
Si23 -0.00107 -0.00017 -0.00063
Si24 -0.00057 -0.00087 -0.00063
Ni1 0.00033 -0.00014 -0.00010
Ni2 0.00048 -0.00017 0.00101
Ni3 -0.00037 0.00026 -0.00126
Ni4 0.00037 0.00041 0.00055
Ni5 0.00012 -0.00011 -0.00089
Ni6 -0.00058 0.00027 0.00061
Ni7 -0.00106 0.00057 0.00118
Ni8 0.00078 -0.00157 -0.00090
Ni9 0.00011 0.00000 -0.00040
Ni10 -0.00049 -0.00055 -0.00111
Ni11 0.00058 -0.00051 0.00172
Ni12 -0.00082 0.00041 -0.00061
Ni13 -0.00017 -0.00020 0.00070
Ni14 0.00066 0.00024 0.00040
Ni15 0.00001 0.00060 -0.00169
Ni16 0.00011 0.00063 0.00055
Ni17 0.00025 0.00023 -0.00092
Ni18 -0.00052 -0.00012 0.00087
Ni19 -0.00079 0.00029 -0.00157
Ni20 0.00008 -0.00080 -0.00142
Ni21 -0.00011 0.00034 -0.00078
Ni22 -0.00054 -0.00058 -0.00101
Ni23 0.00056 -0.00030 -0.00037
Ni24 0.00005 0.00023 -0.00136
In1 0.00058 -0.00065 0.00018
In2 0.00013 0.00017 -0.00043
In3 0.03702 -0.00076 0.00256
In4 0.00167 0.00593 -0.00037
In5 0.00007 0.00078 0.00201
In6 -0.00190 0.00026 -0.00207
In7 0.00023 0.00104 -0.00083
In8 -0.00117 -0.00501 0.00391
In9 0.00012 0.00013 -0.00012
In10 0.00023 -0.00056 -0.00044
In11 -0.00192 -0.00660 -0.00021
In12 -0.03907 0.00496 -0.00156
In13 -0.00161 0.00087 -0.00074
In14 0.00170 0.00032 -0.00159
In15 -0.00060 -0.00051 -0.00235
In16 0.00502 0.00135 0.00331

In12 moved by -0.01500 0.00001 -0.00006; energy -245367.732660
Si1 0.00043 -0.00042 0.00003
Si2 0.00002 0.00015 0.00078
Si3 -0.00001 -0.00032 0.00066
Si4 -0.00046 0.00047 -0.00072
Si5 -0.00042 -0.00016 -0.00024
Si6 0.00011 0.00044 0.00005
Si7 0.00088 -0.00082 0.00035
Si8 -0.00044 0.00089 -0.00040
Si9 0.00008 -0.00030 0.00082
Si10 0.00087 -0.00001 -0.00009
Si11 -0.00053 -0.00054 0.00099
Si12 -0.00042 -0.00065 -0.00053
Si13 0.00057 -0.00030 0.00015
Si14 -0.00040 0.00037 -0.00015
Si15 0.00028 -0.00059 0.00095
Si16 -0.00021 0.00041 -0.00067
Si17 -0.00100 0.00045 0.00016
Si18 0.00047 0.00007 0.00017
Si19 0.00053 -0.00016 0.00044
Si20 -0.00082 0.00007 0.00004
Si21 0.00038 0.00014 0.00102
Si22 0.00039 -0.00095 -0.00009
Si23 -0.00067 0.00091 -0.00034
Si24 0.00003 -0.00022 -0.00091
Ni1 0.00016 -0.00009 0.00004
Ni2 0.00040 -0.00023 0.00104
Ni3 -0.00032 0.00030 -0.00110
Ni4 0.00065 0.00020 0.00091
Ni5 0.00021 -0.00003 -0.00069
Ni6 -0.00072 0.00042 0.00056
Ni7 -0.00108 0.00067 0.00095
Ni8 0.00035 -0.00217 -0.00082
Ni9 0.00016 -0.00001 -0.00066
Ni10 -0.00036 -0.00060 -0.00091
Ni11 0.00019 -0.00037 0.00031
Ni12 -0.00055 0.00024 -0.00074
Ni13 -0.00016 -0.00015 0.00058
Ni14 0.00069 0.00014 0.00017
Ni15 -0.00010 0.00076 -0.00128
Ni16 0.00015 0.00061 0.00065
Ni17 0.00035 0.00015 -0.00067
Ni18 -0.00046 -0.00019 0.00094
Ni19 -0.00054 0.00035 -0.00038
Ni20 -0.00048 -0.00068 -0.00104
Ni21 -0.00037 0.00043 -0.00054
Ni22 -0.00072 -0.00053 -0.00082
Ni23 0.00011 0.00011 0.00057
Ni24 -0.00048 0.00060 -0.00126
In1 0.00057 -0.00062 0.00007
In2 0.00007 0.00020 -0.00030
In3 -0.03624 0.00044 -0.00033
In4 -0.00253 -0.00552 0.00218
In5 -0.00050 0.00075 0.00212
In6 0.00313 0.00053 -0.00048
In7 -0.00023 0.00060 -0.00219
In8 0.00166 0.00459 -0.00335
In9 0.00018 0.00013 -0.00020
In10 0.00022 -0.00053 -0.00035
In11 0.00340 0.00798 0.00057
In12 0.03772 -0.00522 0.00346
In13 0.00071 -0.00020 0.00463
In14 -0.00037 -0.00131 0.00003
In15 -0.00001 -0.00022 -0.00129
In16 -0.00456 -0.00048 -0.00284

In12 moved by -0.00337 0.01462 -0.00001; energy -245367.732599
Si1 0.00040 -0.00039 0.00001
Si2 -0.00001 0.00017 0.00088
Si3 0.00008 -0.00028 0.00071
Si4 -0.00048 0.00045 -0.00073
Si5 -0.00044 -0.00015 -0.00023
Si6 0.00015 0.00045 0.00007
Si7 0.00083 -0.00078 0.00044
Si8 -0.00028 0.00096 -0.00017
Si9 0.00038 -0.00044 0.00101
Si10 0.00124 -0.00001 0.00018
Si11 0.00024 -0.00069 0.00033
Si12 -0.00059 -0.00011 -0.00008
Si13 0.00058 -0.00026 0.00008
Si14 -0.00024 0.00028 -0.00010
Si15 0.00020 -0.00063 0.00100
Si16 -0.00024 0.00048 -0.00065
Si17 -0.00095 0.00045 0.00011
Si18 0.00040 0.00014 0.00010
Si19 0.00016 0.00007 0.00080
Si20 -0.00074 0.00004 0.00038
Si21 -0.00005 -0.00001 0.00114
Si22 0.00026 -0.00108 0.00023
Si23 -0.00129 0.00012 0.00036
Si24 -0.00012 -0.00020 -0.00115
Ni1 0.00028 -0.00010 -0.00013
Ni2 0.00043 -0.00020 0.00108
Ni3 -0.00050 0.00035 -0.00118
Ni4 0.00065 0.00019 0.00076
Ni5 0.00022 -0.00012 -0.00084
Ni6 -0.00070 0.00036 0.00061
Ni7 -0.00113 0.00084 0.00040
Ni8 0.00081 -0.00206 -0.00088
Ni9 0.00018 -0.00007 -0.00052
Ni10 -0.00062 -0.00048 -0.00113
Ni11 0.00073 -0.00065 0.00015
Ni12 -0.00066 0.00054 -0.00072
Ni13 -0.00021 -0.00015 0.00051
Ni14 0.00066 0.00020 0.00040
Ni15 -0.00019 0.00064 -0.00147
Ni16 0.00021 0.00059 0.00058
Ni17 0.00031 0.00017 -0.00076
Ni18 -0.00047 -0.00015 0.00092
Ni19 -0.00053 0.00012 -0.00182
Ni20 -0.00069 -0.00051 -0.00209
Ni21 -0.00027 0.00038 -0.00065
Ni22 -0.00065 -0.00052 -0.00108
Ni23 0.00064 -0.00009 0.00007
Ni24 -0.00020 0.00003 -0.00112
In1 0.00057 -0.00062 0.00007
In2 0.00006 0.00016 -0.00032
In3 -0.00805 -0.00427 0.00061
In4 0.00486 0.00501 0.00163
In5 -0.00003 0.00132 0.00231
In6 0.00225 0.00012 0.00917
In7 0.00020 0.00100 -0.00228
In8 -0.00348 0.01378 -0.01865
In9 0.00017 0.00014 -0.00021
In10 0.00024 -0.00056 -0.00039
In11 -0.00618 0.04285 -0.00606
In12 0.01320 -0.05340 0.01395
In13 -0.00055 -0.00161 0.00806
In14 0.00020 -0.00043 -0.00085
In15 -0.00041 -0.00063 -0.00313
In16 -0.00082 -0.00074 0.00030

In12 moved by 0.00337 -0.01462 0.00001; energy -245367.732561
Si1 0.00033 -0.00041 -0.00001
Si2 0.00009 0.00019 0.00066
Si3 -0.00001 -0.00038 0.00061
Si4 -0.00048 0.00052 -0.00076
Si5 -0.00042 -0.00024 -0.00028
Si6 0.00008 0.00044 0.00022
Si7 0.00084 -0.00068 0.00045
Si8 -0.00024 0.00078 -0.00006
Si9 0.00012 0.00009 0.00060
Si10 0.00093 -0.00006 0.00004
Si11 -0.00002 0.00005 0.00141
Si12 0.00065 -0.00044 -0.00043
Si13 0.00067 -0.00037 0.00013
Si14 -0.00051 0.00032 -0.00021
Si15 0.00033 -0.00058 0.00095
Si16 -0.00022 0.00038 -0.00061
Si17 -0.00095 0.00052 0.00008
Si18 0.00048 0.00007 0.00026
Si19 0.00054 -0.00016 0.00048
Si20 -0.00086 0.00006 0.00045
Si21 -0.00006 0.00029 0.00096
Si22 0.00023 -0.00091 0.00007
Si23 -0.00044 0.00063 -0.00131
Si24 -0.00042 -0.00091 -0.00040
Ni1 0.00022 -0.00013 0.00008
Ni2 0.00045 -0.00020 0.00098
Ni3 -0.00019 0.00021 -0.00119
Ni4 0.00038 0.00042 0.00071
Ni5 0.00011 -0.00002 -0.00074
Ni6 -0.00060 0.00034 0.00056
Ni7 -0.00100 0.00041 0.00170
Ni8 0.00030 -0.00168 -0.00085
Ni9 0.00010 0.00007 -0.00054
Ni10 -0.00022 -0.00068 -0.00088
Ni11 0.00004 -0.00021 0.00187
Ni12 -0.00070 0.00011 -0.00061
Ni13 -0.00013 -0.00020 0.00077
Ni14 0.00070 0.00019 0.00017
Ni15 0.00010 0.00072 -0.00150
Ni16 0.00007 0.00064 0.00062
Ni17 0.00029 0.00022 -0.00082
Ni18 -0.00051 -0.00016 0.00090
Ni19 -0.00080 0.00051 -0.00014
Ni20 0.00030 -0.00098 -0.00038
Ni21 -0.00021 0.00039 -0.00066
Ni22 -0.00061 -0.00059 -0.00075
Ni23 0.00001 -0.00009 0.00016
Ni24 -0.00024 0.00080 -0.00153
In1 0.00058 -0.00065 0.00018
In2 0.00014 0.00021 -0.00041
In3 0.00827 0.00357 0.00093
In4 -0.00557 -0.00447 0.00017
In5 -0.00039 0.00018 0.00185
In6 -0.00102 0.00066 -0.01153
In7 -0.00021 0.00065 -0.00076
In8 0.00378 -0.01371 0.01840
In9 0.00013 0.00012 -0.00011
In10 0.00022 -0.00053 -0.00039
In11 0.00742 -0.04298 0.00722
In12 -0.01384 0.05436 -0.01157
In13 -0.00035 0.00230 -0.00431
In14 0.00115 -0.00054 -0.00074
In15 -0.00019 -0.00010 -0.00054
In16 0.00138 0.00167 0.00041

In12 moved by -0.00113 -0.00077 0.01494; energy -245367.732750
Si1 0.00038 -0.00037 -0.00023
Si2 0.00004 0.00016 0.00071
Si3 0.00007 -0.00030 0.00059
Si4 -0.00050 0.00053 -0.00085
Si5 -0.00048 -0.00021 -0.00039
Si6 0.00013 0.00048 0.00013
Si7 0.00079 -0.00075 0.00042
Si8 0.00007 0.00101 -0.00002
Si9 0.00042 -0.00075 0.00117
Si10 0.00114 0.00021 0.00010
Si11 0.00012 -0.00048 0.00137
Si12 0.00016 0.00017 0.00001
Si13 0.00058 -0.00030 -0.00006
Si14 -0.00025 0.00025 -0.00020
Si15 0.00025 -0.00063 0.00090
Si16 -0.00024 0.00043 -0.00073
Si17 -0.00100 0.00052 0.00009
Si18 0.00037 0.00011 0.00022
Si19 0.00011 0.00015 0.00100
Si20 -0.00088 -0.00036 0.00075
Si21 -0.00063 0.00086 0.00166
Si22 0.00023 -0.00113 0.00034
Si23 -0.00101 -0.00066 -0.00053
Si24 0.00019 -0.00195 -0.00075
Ni1 0.00031 -0.00020 0.00025
Ni2 0.00033 -0.00016 0.00115
Ni3 -0.00048 0.00045 -0.00110
Ni4 0.00064 0.00019 0.00092
Ni5 0.00016 -0.00009 -0.00091
Ni6 -0.00062 0.00030 0.00051
Ni7 -0.00078 0.00046 0.00072
Ni8 0.00055 -0.00206 -0.00097
Ni9 0.00020 -0.00008 -0.00062
Ni10 -0.00046 -0.00053 -0.00140
Ni11 0.00001 -0.00040 0.00169
Ni12 -0.00074 0.00040 -0.00115
Ni13 -0.00021 -0.00014 0.00073
Ni14 0.00071 0.00022 0.00038
Ni15 -0.00023 0.00062 -0.00172
Ni16 0.00006 0.00064 0.00039
Ni17 0.00032 0.00016 -0.00069
Ni18 -0.00050 -0.00019 0.00103
Ni19 -0.00059 -0.00028 -0.00127
Ni20 -0.00074 -0.00032 -0.00459
Ni21 -0.00017 0.00044 -0.00036
Ni22 -0.00070 -0.00061 -0.00110
Ni23 0.00047 0.00005 -0.00053
Ni24 -0.00003 0.00053 -0.00194
In1 0.00054 -0.00064 0.00011
In2 0.00013 0.00019 -0.00041
In3 0.00020 0.00017 -0.00086
In4 -0.00128 -0.00021 -0.00024
In5 -0.00118 0.00013 0.00278
In6 0.00078 0.00670 0.01681
In7 0.00055 0.00087 -0.00189
In8 0.00404 -0.01543 0.01495
In9 0.00017 0.00010 -0.00023
In10 0.00029 -0.00055 -0.00050
In11 -0.00022 -0.00793 -0.00164
In12 -0.00009 0.01461 -0.04020
In13 -0.00318 0.00676 0.01598
In14 -0.00015 -0.00118 -0.00051
In15 -0.00042 -0.00115 -0.00124
In16 0.00227 0.00120 0.00197

In12 moved by 0.00113 0.00077 -0.01494; energy -245367.732608
Si1 0.00035 -0.00043 0.00023
Si2 0.00004 0.00020 0.00083
Si3 0.00000 -0.00035 0.00073
Si4 -0.00046 0.00044 -0.00063
Si5 -0.00037 -0.00018 -0.00011
Si6 0.00010 0.00041 0.00017
Si7 0.00087 -0.00071 0.00047
Si8 -0.00060 0.00072 -0.00022
Si9 0.00009 0.00042 0.00044
Si10 0.00103 -0.00028 0.00012
Si11 0.00009 -0.00015 0.00036
Si12 -0.00013 -0.00074 -0.00056
Si13 0.00067 -0.00033 0.00027
Si14 -0.00050 0.00036 -0.00011
Si15 0.00029 -0.00058 0.00105
Si16 -0.00022 0.00043 -0.00052
Si17 -0.00090 0.00044 0.00010
Si18 0.00051 0.00011 0.00014
Si19 0.00059 -0.00025 0.00028
Si20 -0.00073 0.00047 0.00007
Si21 0.00052 -0.00060 0.00043
Si22 0.00027 -0.00086 -0.00004
Si23 -0.00071 0.00138 -0.00047
Si24 -0.00071 0.00088 -0.00085
Ni1 0.00019 -0.00003 -0.00032
Ni2 0.00055 -0.00025 0.00091
Ni3 -0.00021 0.00010 -0.00128
Ni4 0.00039 0.00042 0.00054
Ni5 0.00016 -0.00004 -0.00066
Ni6 -0.00067 0.00039 0.00067
Ni7 -0.00136 0.00079 0.00142
Ni8 0.00057 -0.00169 -0.00077
Ni9 0.00007 0.00007 -0.00044
Ni10 -0.00039 -0.00062 -0.00061
Ni11 0.00075 -0.00047 0.00039
Ni12 -0.00063 0.00025 -0.00022
Ni13 -0.00012 -0.00021 0.00054
Ni14 0.00064 0.00017 0.00019
Ni15 0.00014 0.00074 -0.00124
Ni16 0.00022 0.00059 0.00083
Ni17 0.00028 0.00023 -0.00090
Ni18 -0.00048 -0.00012 0.00079
Ni19 -0.00074 0.00091 -0.00067
Ni20 0.00035 -0.00117 0.00217
Ni21 -0.00032 0.00033 -0.00095
Ni22 -0.00056 -0.00049 -0.00073
Ni23 0.00021 -0.00023 0.00073
Ni24 -0.00040 0.00030 -0.00070
In1 0.00061 -0.00063 0.00014
In2 0.00007 0.00017 -0.00032
In3 0.00012 -0.00084 0.00230
In4 0.00042 0.00060 0.00205
In5 0.00074 0.00139 0.00134
In6 0.00043 -0.00544 -0.01842
In7 -0.00055 0.00079 -0.00111
In8 -0.00378 0.01573 -0.01490
In9 0.00013 0.00016 -0.00009
In10 0.00017 -0.00053 -0.00029
In11 0.00170 0.00907 0.00191
In12 -0.00071 -0.01512 0.04326
In13 0.00241 -0.00642 -0.01299
In14 0.00148 0.00018 -0.00104
In15 -0.00018 0.00041 -0.00237
In16 -0.00178 -0.00029 -0.00130

In13 moved by 0.01500 -0.00001 0.00006; energy -245367.732560
Si1 0.00049 -0.00045 -0.00019
Si2 0.00005 0.00017 0.00079
Si3 0.00010 -0.00033 0.00065
Si4 -0.00051 0.00033 -0.00071
Si5 -0.00045 -0.00012 -0.00019
Si6 0.00011 0.00042 0.00016
Si7 0.00073 -0.00059 0.00045
Si8 0.00023 0.00150 0.00085
Si9 0.00292 -0.00138 0.00208
Si10 0.00099 -0.00012 0.00008
Si11 0.00008 -0.00034 0.00096
Si12 0.01658 0.00276 0.01205
Si13 0.00078 -0.00008 -0.00002
Si14 -0.00028 0.00028 -0.00007
Si15 0.00024 -0.00065 0.00094
Si16 -0.00029 0.00050 -0.00052
Si17 -0.00093 0.00048 0.00018
Si18 0.00039 0.00010 0.00011
Si19 0.00029 0.00000 0.00074
Si20 -0.00138 0.00018 -0.00001
Si21 0.00221 -0.00100 -0.00210
Si22 0.00037 -0.00097 0.00018
Si23 -0.00075 0.00027 -0.00030
Si24 -0.00185 -0.00120 -0.00030
Ni1 0.00018 -0.00015 -0.00037
Ni2 0.00040 -0.00019 0.00111
Ni3 -0.00058 0.00041 -0.00125
Ni4 0.00059 0.00026 0.00031
Ni5 0.00016 -0.00006 -0.00088
Ni6 -0.00072 0.00029 0.00056
Ni7 -0.00111 0.00063 0.00093
Ni8 0.00086 -0.00278 -0.00118
Ni9 0.00015 0.00004 -0.00044
Ni10 -0.00045 -0.00061 -0.00111
Ni11 0.00037 -0.00045 0.00085
Ni12 -0.00062 0.00036 -0.00051
Ni13 -0.00010 -0.00008 0.00071
Ni14 0.00069 0.00020 0.00045
Ni15 0.00020 0.00058 -0.00154
Ni16 -0.00002 0.00047 0.00027
Ni17 0.00032 0.00019 -0.00084
Ni18 -0.00042 -0.00020 0.00082
Ni19 -0.00057 0.00033 -0.00104
Ni20 -0.00155 -0.00236 0.00431
Ni21 -0.00027 0.00039 -0.00061
Ni22 -0.00067 -0.00054 -0.00108
Ni23 0.00702 0.00652 -0.00950
Ni24 -0.00016 0.00033 -0.00159
In1 0.00057 -0.00060 0.00007
In2 0.00015 0.00015 -0.00035
In3 0.00040 -0.00028 0.00145
In4 0.00062 -0.00024 0.00143
In5 0.00366 0.00784 0.00214
In6 0.00071 0.00000 -0.00149
In7 -0.00005 0.00086 -0.00139
In8 -0.00208 -0.00895 0.00158
In9 0.00014 0.00013 -0.00012
In10 0.00025 -0.00048 -0.00036
In11 0.00042 0.00034 -0.00008
In12 -0.00165 -0.00026 -0.00166
In13 -0.06080 0.00008 -0.00524
In14 0.00078 -0.00042 -0.00068
In15 -0.00026 -0.00026 -0.00194
In16 0.03334 -0.00125 0.00248

In13 moved by -0.01500 0.00001 -0.00006; energy -245367.732530
Si1 0.00025 -0.00035 0.00019
Si2 0.00003 0.00019 0.00075
Si3 -0.00003 -0.00032 0.00066
Si4 -0.00045 0.00064 -0.00077
Si5 -0.00041 -0.00027 -0.00032
Si6 0.00012 0.00047 0.00013
Si7 0.00094 -0.00088 0.00044
Si8 -0.00076 0.00025 -0.00109
Si9 -0.00240 0.00107 -0.00049
Si10 0.00118 0.00005 0.00014
Si11 0.00014 -0.00032 0.00079
Si12 -0.01719 -0.00349 -0.01329
Si13 0.00048 -0.00055 0.00024
Si14 -0.00047 0.00032 -0.00024
Si15 0.00030 -0.00056 0.00102
Si16 -0.00017 0.00036 -0.00073
Si17 -0.00097 0.00049 0.00000
Si18 0.00049 0.00011 0.00024
Si19 0.00041 -0.00010 0.00053
Si20 -0.00026 -0.00006 0.00082
Si21 -0.00234 0.00121 0.00419
Si22 0.00012 -0.00102 0.00012
Si23 -0.00099 0.00048 -0.00066
Si24 0.00132 0.00005 -0.00121
Ni1 0.00031 -0.00007 0.00031
Ni2 0.00048 -0.00022 0.00095
Ni3 -0.00011 0.00014 -0.00110
Ni4 0.00043 0.00036 0.00115
Ni5 0.00016 -0.00008 -0.00069
Ni6 -0.00058 0.00040 0.00061
Ni7 -0.00103 0.00062 0.00119
Ni8 0.00028 -0.00100 -0.00058
Ni9 0.00012 -0.00005 -0.00062
Ni10 -0.00040 -0.00055 -0.00091
Ni11 0.00040 -0.00042 0.00118
Ni12 -0.00074 0.00028 -0.00083
Ni13 -0.00024 -0.00026 0.00057
Ni14 0.00067 0.00018 0.00012
Ni15 -0.00028 0.00079 -0.00142
Ni16 0.00030 0.00076 0.00093
Ni17 0.00029 0.00020 -0.00074
Ni18 -0.00056 -0.00012 0.00099
Ni19 -0.00076 0.00030 -0.00091
Ni20 0.00124 0.00089 -0.00663
Ni21 -0.00021 0.00038 -0.00070
Ni22 -0.00058 -0.00057 -0.00075
Ni23 -0.00600 -0.00636 0.00907
Ni24 -0.00027 0.00050 -0.00104
In1 0.00059 -0.00066 0.00017
In2 0.00005 0.00021 -0.00038
In3 0.00002 -0.00038 0.00014
In4 -0.00147 0.00066 0.00042
In5 -0.00408 -0.00640 0.00201
In6 0.00050 0.00083 -0.00097
In7 0.00005 0.00078 -0.00165
In8 0.00244 0.00874 -0.00115
In9 0.00017 0.00012 -0.00019
In10 0.00021 -0.00060 -0.00043
In11 0.00106 0.00082 0.00049
In12 0.00067 0.00043 0.00405
In13 0.05982 0.00016 0.00960
In14 0.00056 -0.00057 -0.00089
In15 -0.00035 -0.00046 -0.00171
In16 -0.03245 0.00245 -0.00112

In13 moved by -0.00337 0.01462 -0.00001; energy -245367.732599
Si1 0.00040 -0.00039 -0.00004
Si2 -0.00001 0.00019 0.00075
Si3 0.00002 -0.00034 0.00071
Si4 -0.00059 0.00056 -0.00081
Si5 -0.00039 -0.00017 -0.00027
Si6 0.00011 0.00048 0.00019
Si7 0.00087 -0.00075 0.00041
Si8 -0.00062 0.00084 -0.00037
Si9 -0.00131 0.00008 -0.00153
Si10 0.00108 -0.00023 0.00018
Si11 -0.00009 -0.00001 0.00079
Si12 -0.00233 -0.00281 -0.00067
Si13 0.00050 -0.00028 0.00025
Si14 -0.00049 0.00035 -0.00026
Si15 0.00036 -0.00058 0.00100
Si16 -0.00010 0.00038 -0.00083
Si17 -0.00088 0.00051 -0.00005
Si18 0.00051 0.00004 0.00020
Si19 0.00046 -0.00020 0.00062
Si20 -0.00022 0.00038 -0.00051
Si21 0.00000 0.00297 0.00248
Si22 0.00026 -0.00066 0.00018
Si23 -0.00068 0.00019 -0.00065
Si24 -0.00061 0.00886 -0.00922
Ni1 0.00020 -0.00016 0.00029
Ni2 0.00050 -0.00021 0.00103
Ni3 0.00011 0.00039 -0.00141
Ni4 0.00029 0.00034 0.00161
Ni5 0.00012 0.00001 -0.00077
Ni6 -0.00068 0.00040 0.00072
Ni7 -0.00094 0.00077 0.00121
Ni8 0.00032 -0.00157 0.00018
Ni9 0.00015 -0.00003 -0.00053
Ni10 -0.00039 -0.00062 -0.00092
Ni11 0.00030 -0.00054 0.00114
Ni12 -0.00063 0.00035 -0.00089
Ni13 -0.00014 -0.00022 0.00041
Ni14 0.00068 0.00018 0.00025
Ni15 -0.00042 0.00062 -0.00138
Ni16 0.00011 0.00054 0.00086
Ni17 0.00029 0.00016 -0.00071
Ni18 -0.00060 -0.00028 0.00106
Ni19 -0.00075 0.00032 -0.00094
Ni20 -0.00105 -0.00059 -0.00830
Ni21 -0.00028 0.00034 -0.00068
Ni22 -0.00067 -0.00051 -0.00094
Ni23 0.00297 0.00118 -0.00266
Ni24 -0.00045 0.00052 -0.00121
In1 0.00060 -0.00066 0.00012
In2 0.00006 0.00020 -0.00037
In3 0.00084 -0.00021 0.00047
In4 -0.00139 0.00062 0.00064
In5 0.00583 0.00550 0.00243
In6 0.00063 0.00070 -0.00097
In7 -0.00005 0.00073 -0.00139
In8 -0.01004 0.03612 -0.00481
In9 0.00015 0.00012 -0.00012
In10 0.00019 -0.00055 -0.00033
In11 0.00106 0.00085 -0.00117
In12 0.00026 -0.00168 0.00828
In13 0.01295 -0.04865 0.01988
In14 0.00047 -0.00046 -0.00088
In15 -0.00007 -0.00019 -0.00131
In16 -0.00676 -0.00321 -0.00043

In13 moved by 0.00337 -0.01462 0.00001; energy -245367.732628
Si1 0.00033 -0.00041 0.00004
Si2 0.00009 0.00017 0.00080
Si3 0.00005 -0.00031 0.00061
Si4 -0.00037 0.00041 -0.00067
Si5 -0.00046 -0.00022 -0.00024
Si6 0.00012 0.00040 0.00010
Si7 0.00079 -0.00071 0.00048
Si8 0.00010 0.00090 0.00014
Si9 0.00181 -0.00042 0.00313
Si10 0.00109 0.00016 0.00005
Si11 0.00031 -0.00063 0.00094
Si12 0.00248 0.00226 0.00025
Si13 0.00076 -0.00035 -0.00003
Si14 -0.00027 0.00026 -0.00005
Si15 0.00018 -0.00063 0.00095
Si16 -0.00035 0.00048 -0.00042
Si17 -0.00101 0.00046 0.00024
Si18 0.00037 0.00017 0.00016
Si19 0.00024 0.00010 0.00065
Si20 -0.00139 -0.00028 0.00133
Si21 -0.00010 -0.00268 -0.00035
Si22 0.00024 -0.00134 0.00012
Si23 -0.00106 0.00055 -0.00030
Si24 0.00008 -0.00960 0.00720
Ni1 0.00029 -0.00007 -0.00034
Ni2 0.00038 -0.00019 0.00103
Ni3 -0.00080 0.00016 -0.00096
Ni4 0.00073 0.00028 -0.00014
Ni5 0.00020 -0.00014 -0.00080
Ni6 -0.00062 0.00029 0.00045
Ni7 -0.00120 0.00047 0.00091
Ni8 0.00079 -0.00220 -0.00191
Ni9 0.00012 0.00003 -0.00053
Ni10 -0.00046 -0.00053 -0.00109
Ni11 0.00048 -0.00033 0.00089
Ni12 -0.00073 0.00029 -0.00045
Ni13 -0.00019 -0.00013 0.00087
Ni14 0.00067 0.00021 0.00032
Ni15 0.00034 0.00073 -0.00159
Ni16 0.00017 0.00070 0.00034
Ni17 0.00032 0.00023 -0.00087
Ni18 -0.00038 -0.00003 0.00075
Ni19 -0.00058 0.00032 -0.00101
Ni20 0.00068 -0.00099 0.00595
Ni21 -0.00020 0.00043 -0.00064
Ni22 -0.00059 -0.00059 -0.00090
Ni23 -0.00233 -0.00141 0.00289
Ni24 0.00002 0.00031 -0.00143
In1 0.00055 -0.00060 0.00013
In2 0.00014 0.00016 -0.00037
In3 -0.00042 -0.00047 0.00110
In4 0.00054 -0.00019 0.00120
In5 -0.00625 -0.00399 0.00173
In6 0.00058 0.00012 -0.00149
In7 0.00004 0.00091 -0.00165
In8 0.01058 -0.03761 0.00611
In9 0.00015 0.00013 -0.00020
In10 0.00027 -0.00054 -0.00046
In11 0.00040 0.00032 0.00159
In12 -0.00125 0.00184 -0.00579
In13 -0.01392 0.05029 -0.01681
In14 0.00087 -0.00052 -0.00070
In15 -0.00054 -0.00054 -0.00234
In16 0.00713 0.00410 0.00108

In13 moved by -0.00113 -0.00077 0.01494; energy -245367.732409
Si1 0.00044 -0.00045 0.00024
Si2 0.00009 0.00015 0.00065
Si3 0.00002 -0.00037 0.00068
Si4 -0.00051 0.00047 -0.00082
Si5 -0.00047 -0.00025 -0.00011
Si6 0.00005 0.00048 0.00010
Si7 0.00081 -0.00070 0.00055
Si8 0.00055 0.00230 0.00281
Si9 0.00016 -0.00385 0.00365
Si10 0.00093 -0.00007 0.00016
Si11 -0.00037 -0.00045 0.00066
Si12 0.00902 0.00357 0.00394
Si13 0.00060 -0.00038 0.00048
Si14 -0.00034 0.00030 -0.00029
Si15 0.00032 -0.00064 0.00101
Si16 -0.00032 0.00047 -0.00048
Si17 -0.00098 0.00053 0.00016
Si18 0.00047 0.00014 0.00013
Si19 0.00042 -0.00012 0.00066
Si20 -0.00148 -0.00103 0.00323
Si21 -0.00298 0.00279 0.00849
Si22 0.00048 -0.00096 0.00030
Si23 -0.00092 0.00077 -0.00017
Si24 0.00095 -0.00992 0.00277
Ni1 0.00025 -0.00001 -0.00004
Ni2 0.00052 -0.00023 0.00107
Ni3 -0.00025 0.00029 -0.00106
Ni4 0.00080 0.00042 0.00124
Ni5 0.00019 -0.00006 -0.00076
Ni6 -0.00062 0.00044 0.00065
Ni7 -0.00101 0.00058 0.00109
Ni8 0.00183 -0.00262 -0.00102
Ni9 0.00005 0.00011 -0.00041
Ni10 -0.00034 -0.00070 -0.00092
Ni11 0.00048 -0.00062 0.00125
Ni12 -0.00094 0.00040 -0.00085
Ni13 -0.00017 -0.00014 0.00061
Ni14 0.00067 0.00012 0.00029
Ni15 -0.00088 0.00112 -0.00252
Ni16 0.00042 0.00062 -0.00059
Ni17 0.00031 0.00017 -0.00082
Ni18 -0.00047 -0.00014 0.00088
Ni19 -0.00069 0.00053 -0.00070
Ni20 0.00396 -0.00422 0.03273
Ni21 -0.00038 0.00048 -0.00068
Ni22 -0.00063 -0.00061 -0.00087
Ni23 -0.01013 -0.00483 0.00900
Ni24 -0.00021 0.00037 -0.00175
In1 0.00057 -0.00063 0.00011
In2 0.00011 0.00018 -0.00022
In3 0.00179 -0.00077 0.00065
In4 -0.00019 -0.00002 0.00184
In5 -0.00100 -0.00064 0.00065
In6 0.00070 0.00024 -0.00136
In7 -0.00010 0.00079 -0.00122
In8 0.00233 -0.00820 -0.00008
In9 0.00016 0.00015 -0.00014
In10 0.00025 -0.00056 -0.00024
In11 0.00135 -0.00106 0.00141
In12 -0.00324 0.00611 0.01610
In13 -0.00279 0.01941 -0.08016
In14 0.00011 -0.00060 -0.00011
In15 -0.00008 -0.00026 -0.00100
In16 0.00033 0.00161 -0.00088

In13 moved by 0.00113 0.00077 -0.01494; energy -245367.732324
Si1 0.00029 -0.00035 -0.00024
Si2 -0.00001 0.00021 0.00089
Si3 0.00005 -0.00028 0.00064
Si4 -0.00046 0.00050 -0.00067
Si5 -0.00038 -0.00014 -0.00040
Si6 0.00018 0.00040 0.00019
Si7 0.00085 -0.00077 0.00034
Si8 -0.00109 -0.00057 -0.00309
Si9 0.00036 0.00355 -0.00208
Si10 0.00124 0.00000 0.00006
Si11 0.00058 -0.00020 0.00108
Si12 -0.00927 -0.00420 -0.00454
Si13 0.00066 -0.00024 -0.00026
Si14 -0.00042 0.00031 -0.00002
Si15 0.00022 -0.00057 0.00094
Si16 -0.00014 0.00039 -0.00077
Si17 -0.00092 0.00044 0.00002
Si18 0.00042 0.00008 0.00022
Si19 0.00028 0.00002 0.00062
Si20 -0.00013 0.00117 -0.00245
Si21 0.00297 -0.00263 -0.00658
Si22 0.00002 -0.00103 0.00000
Si23 -0.00082 -0.00003 -0.00078
Si24 -0.00151 0.00908 -0.00438
Ni1 0.00025 -0.00022 -0.00001
Ni2 0.00036 -0.00017 0.00098
Ni3 -0.00045 0.00027 -0.00131
Ni4 0.00022 0.00020 0.00022
Ni5 0.00013 -0.00008 -0.00082
Ni6 -0.00068 0.00025 0.00052
Ni7 -0.00113 0.00066 0.00102
Ni8 -0.00070 -0.00111 -0.00070
Ni9 0.00021 -0.00012 -0.00065
Ni10 -0.00050 -0.00046 -0.00110
Ni11 0.00030 -0.00026 0.00077
Ni12 -0.00042 0.00024 -0.00050
Ni13 -0.00017 -0.00020 0.00067
Ni14 0.00069 0.00026 0.00028
Ni15 0.00081 0.00023 -0.00046
Ni16 -0.00016 0.00062 0.00176
Ni17 0.00029 0.00021 -0.00076
Ni18 -0.00051 -0.00017 0.00093
Ni19 -0.00064 0.00011 -0.00124
Ni20 -0.00485 0.00316 -0.03787
Ni21 -0.00011 0.00030 -0.00064
Ni22 -0.00063 -0.00049 -0.00097
Ni23 0.01141 0.00500 -0.00923
Ni24 -0.00022 0.00045 -0.00089
In1 0.00058 -0.00063 0.00014
In2 0.00009 0.00019 -0.00051
In3 -0.00137 0.00011 0.00094
In4 -0.00065 0.00044 -0.00002
In5 0.00057 0.00217 0.00349
In6 0.00052 0.00054 -0.00111
In7 0.00010 0.00086 -0.00182
In8 -0.00186 0.00782 0.00038
In9 0.00014 0.00010 -0.00018
In10 0.00021 -0.00053 -0.00055
In11 0.00011 0.00220 -0.00096
In12 0.00211 -0.00554 -0.01281
In13 0.00219 -0.01995 0.08696
In14 0.00123 -0.00039 -0.00146
In15 -0.00052 -0.00047 -0.00264
In16 0.00009 -0.00072 0.00142

In14 moved by 0.01500 -0.00001 0.00006; energy -245367.732754
Si1 0.00037 -0.00044 0.00004
Si2 0.00002 0.00022 0.00061
Si3 0.00002 -0.00033 0.00057
Si4 -0.00049 0.00049 -0.00075
Si5 -0.00045 -0.00020 -0.00010
Si6 0.00015 0.00044 0.00014
Si7 0.00095 -0.00102 -0.00007
Si8 -0.00029 0.00087 0.00008
Si9 0.00031 -0.00027 0.00095
Si10 0.00100 0.00017 0.00001
Si11 -0.00106 -0.00155 -0.00547
Si12 -0.00005 -0.00018 -0.00042
Si13 0.00069 -0.00036 0.00008
Si14 -0.00052 0.00032 -0.00013
Si15 0.00036 -0.00064 0.00082
Si16 -0.00019 0.00047 -0.00054
Si17 -0.00094 0.00050 0.00015
Si18 0.00038 0.00004 0.00028
Si19 0.00048 0.00017 0.00048
Si20 -0.00095 0.00011 0.00070
Si21 -0.00007 0.00026 0.00133
Si22 0.00042 -0.00177 0.00074
Si23 -0.00004 0.00213 -0.00122
Si24 -0.00012 -0.00105 -0.00073
Ni1 0.00026 -0.00010 -0.00007
Ni2 0.00038 -0.00018 0.00112
Ni3 -0.00046 0.00038 -0.00120
Ni4 0.00048 0.00025 0.00048
Ni5 0.00016 0.00003 -0.00070
Ni6 -0.00065 0.00034 0.00044
Ni7 -0.00145 -0.00013 0.00198
Ni8 0.00064 -0.00205 -0.00128
Ni9 0.00008 0.00009 -0.00046
Ni10 -0.00028 -0.00044 -0.00096
Ni11 0.00383 0.00924 0.01103
Ni12 0.00010 0.00015 -0.00208
Ni13 -0.00022 -0.00016 0.00069
Ni14 0.00072 0.00022 0.00009
Ni15 -0.00006 0.00073 -0.00147
Ni16 0.00020 0.00056 0.00051
Ni17 0.00034 0.00020 -0.00076
Ni18 -0.00046 -0.00020 0.00089
Ni19 -0.00177 0.00012 0.00005
Ni20 -0.00010 -0.00078 -0.00191
Ni21 -0.00020 0.00042 -0.00027
Ni22 -0.00057 -0.00055 -0.00045
Ni23 0.00049 -0.00006 -0.00020
Ni24 -0.00136 0.00051 0.00070
In1 0.00055 -0.00057 0.00002
In2 0.00013 0.00012 -0.00030
In3 -0.00121 -0.00524 0.00585
In4 -0.00201 0.00200 0.00233
In5 -0.00034 0.00080 0.00206
In6 0.00430 0.00608 -0.00022
In7 -0.00277 -0.00824 -0.00039
In8 0.00000 -0.00052 -0.00054
In9 0.00008 0.00016 -0.00013
In10 0.00025 -0.00059 -0.00036
In11 0.00401 0.00137 0.00091
In12 0.00052 -0.00015 0.00045
In13 -0.00033 0.00015 0.00134
In14 -0.03554 0.00037 -0.01053
In15 0.03151 -0.00323 -0.00448
In16 0.00077 0.00051 0.00031

In14 moved by -0.01500 0.00001 -0.00006; energy -245367.732694
Si1 0.00036 -0.00036 -0.00004
Si2 0.00006 0.00015 0.00093
Si3 0.00005 -0.00033 0.00075
Si4 -0.00047 0.00048 -0.00073
Si5 -0.00040 -0.00018 -0.00041
Si6 0.00008 0.00045 0.00016
Si7 0.00071 -0.00045 0.00095
Si8 -0.00023 0.00087 -0.00031
Si9 0.00020 -0.00005 0.00066
Si10 0.00118 -0.00025 0.00022
Si11 0.00136 0.00091 0.00721
Si12 0.00011 -0.00040 -0.00010
Si13 0.00056 -0.00027 0.00013
Si14 -0.00024 0.00029 -0.00018
Si15 0.00019 -0.00057 0.00114
Si16 -0.00027 0.00039 -0.00071
Si17 -0.00096 0.00047 0.00003
Si18 0.00050 0.00017 0.00008
Si19 0.00022 -0.00026 0.00079
Si20 -0.00066 0.00000 0.00012
Si21 -0.00005 -0.00001 0.00077
Si22 0.00008 -0.00022 -0.00043
Si23 -0.00169 -0.00139 0.00025
Si24 -0.00042 -0.00005 -0.00082
Ni1 0.00023 -0.00013 0.00001
Ni2 0.00050 -0.00023 0.00094
Ni3 -0.00023 0.00018 -0.00117
Ni4 0.00055 0.00037 0.00099
Ni5 0.00016 -0.00017 -0.00088
Ni6 -0.00065 0.00036 0.00073
Ni7 -0.00067 0.00136 0.00015
Ni8 0.00048 -0.00170 -0.00044
Ni9 0.00019 -0.00010 -0.00061
Ni10 -0.00056 -0.00072 -0.00106
Ni11 -0.00310 -0.00987 -0.00864
Ni12 -0.00146 0.00047 0.00075
Ni13 -0.00012 -0.00019 0.00059
Ni14 0.00064 0.00017 0.00047
Ni15 -0.00002 0.00064 -0.00150
Ni16 0.00007 0.00067 0.00069
Ni17 0.00027 0.00018 -0.00082
Ni18 -0.00052 -0.00011 0.00093
Ni19 0.00044 0.00051 -0.00199
Ni20 -0.00029 -0.00070 -0.00055
Ni21 -0.00030 0.00035 -0.00104
Ni22 -0.00069 -0.00056 -0.00138
Ni23 0.00018 -0.00013 0.00041
Ni24 0.00093 0.00032 -0.00339
In1 0.00061 -0.00069 0.00023
In2 0.00007 0.00025 -0.00044
In3 0.00172 0.00447 -0.00419
In4 0.00116 -0.00152 -0.00044
In5 -0.00007 0.00071 0.00207
In6 -0.00306 -0.00524 -0.00224
In7 0.00268 0.00993 -0.00266
In8 0.00042 0.00018 0.00101
In9 0.00022 0.00009 -0.00018
In10 0.00021 -0.00050 -0.00042
In11 -0.00252 -0.00027 -0.00060
In12 -0.00155 0.00036 0.00195
In13 -0.00056 0.00050 0.00245
In14 0.03723 -0.00156 0.00784
In15 -0.03260 0.00251 0.00158
In16 -0.00024 0.00041 0.00037

In14 moved by -0.00337 0.01462 -0.00001; energy -245367.732526
Si1 0.00028 -0.00034 -0.00002
Si2 0.00011 0.00026 0.00090
Si3 -0.00010 -0.00033 0.00074
Si4 -0.00043 0.00050 -0.00078
Si5 -0.00039 -0.00019 -0.00031
Si6 0.00013 0.00047 0.00018
Si7 0.00099 -0.00067 0.00063
Si8 -0.00011 0.00093 -0.00029
Si9 0.00033 -0.00002 0.00062
Si10 0.00108 0.00032 -0.00076
Si11 -0.00100 -0.00047 0.00870
Si12 0.00041 -0.00049 -0.00067
Si13 0.00059 -0.00025 0.00010
Si14 -0.00033 0.00022 -0.00003
Si15 0.00028 -0.00067 0.00108
Si16 -0.00026 0.00037 -0.00068
Si17 -0.00098 0.00047 0.00002
Si18 0.00045 0.00014 0.00002
Si19 0.00033 0.00002 0.00057
Si20 -0.00079 0.00000 0.00030
Si21 -0.00032 0.00007 0.00097
Si22 0.00024 -0.00174 0.00135
Si23 -0.00062 0.00229 -0.00030
Si24 -0.00055 -0.00026 -0.00097
Ni1 0.00025 -0.00011 -0.00006
Ni2 0.00054 -0.00019 0.00109
Ni3 -0.00037 0.00020 -0.00120
Ni4 0.00061 0.00024 0.00105
Ni5 0.00026 -0.00007 -0.00079
Ni6 -0.00070 0.00037 0.00070
Ni7 -0.00097 0.00019 0.00145
Ni8 0.00059 -0.00186 -0.00040
Ni9 0.00023 0.00014 -0.00055
Ni10 -0.00053 -0.00070 -0.00117
Ni11 0.01127 0.00600 0.01064
Ni12 -0.00275 0.00105 0.00154
Ni13 -0.00021 -0.00015 0.00063
Ni14 0.00069 0.00020 0.00001
Ni15 0.00004 0.00068 -0.00162
Ni16 0.00008 0.00060 0.00068
Ni17 0.00029 0.00018 -0.00077
Ni18 -0.00051 -0.00015 0.00101
Ni19 -0.00063 -0.00003 -0.00185
Ni20 -0.00032 -0.00066 -0.00100
Ni21 -0.00023 0.00052 -0.00095
Ni22 -0.00047 -0.00037 -0.00074
Ni23 0.00049 0.00000 0.00056
Ni24 0.00010 -0.00116 -0.00133
In1 0.00060 -0.00069 0.00009
In2 0.00009 0.00027 -0.00046
In3 -0.00492 0.01355 -0.01800
In4 0.00052 -0.00129 0.00557
In5 -0.00086 0.00091 0.00192
In6 0.00568 0.00481 -0.00065
In7 -0.01012 0.03670 -0.00933
In8 0.00078 -0.00026 0.00002
In9 0.00015 0.00012 -0.00014
In10 0.00016 -0.00054 -0.00042
In11 -0.00045 0.00047 0.00107
In12 0.00006 0.00039 0.00080
In13 -0.00039 0.00041 0.00192
In14 0.00953 -0.05795 -0.00040
In15 -0.00791 -0.00378 -0.00166
In16 -0.00001 0.00131 0.00137

In14 moved by 0.00337 -0.01462 0.00001; energy -245367.732590
Si1 0.00045 -0.00046 0.00002
Si2 -0.00002 0.00011 0.00064
Si3 0.00017 -0.00033 0.00059
Si4 -0.00052 0.00047 -0.00071
Si5 -0.00047 -0.00019 -0.00020
Si6 0.00011 0.00042 0.00011
Si7 0.00068 -0.00080 0.00026
Si8 -0.00042 0.00081 0.00006
Si9 0.00018 -0.00031 0.00098
Si10 0.00109 -0.00041 0.00100
Si11 0.00127 -0.00023 -0.00695
Si12 -0.00034 -0.00008 0.00016
Si13 0.00067 -0.00038 0.00011
Si14 -0.00043 0.00038 -0.00028
Si15 0.00026 -0.00054 0.00087
Si16 -0.00020 0.00050 -0.00058
Si17 -0.00092 0.00050 0.00017
Si18 0.00043 0.00007 0.00034
Si19 0.00037 -0.00011 0.00071
Si20 -0.00082 0.00011 0.00052
Si21 0.00021 0.00019 0.00112
Si22 0.00025 -0.00026 -0.00103
Si23 -0.00111 -0.00158 -0.00066
Si24 0.00001 -0.00084 -0.00059
Ni1 0.00024 -0.00012 0.00000
Ni2 0.00034 -0.00021 0.00097
Ni3 -0.00032 0.00035 -0.00116
Ni4 0.00041 0.00037 0.00042
Ni5 0.00007 -0.00007 -0.00079
Ni6 -0.00060 0.00033 0.00047
Ni7 -0.00118 0.00104 0.00068
Ni8 0.00053 -0.00188 -0.00132
Ni9 0.00004 -0.00014 -0.00051
Ni10 -0.00031 -0.00047 -0.00085
Ni11 -0.01023 -0.00679 -0.00827
Ni12 0.00138 -0.00043 -0.00287
Ni13 -0.00012 -0.00020 0.00065
Ni14 0.00066 0.00019 0.00055
Ni15 -0.00013 0.00068 -0.00135
Ni16 0.00019 0.00063 0.00052
Ni17 0.00031 0.00021 -0.00082
Ni18 -0.00047 -0.00017 0.00080
Ni19 -0.00069 0.00065 -0.00012
Ni20 -0.00007 -0.00083 -0.00147
Ni21 -0.00025 0.00025 -0.00036
Ni22 -0.00079 -0.00074 -0.00110
Ni23 0.00018 -0.00018 -0.00034
Ni24 -0.00055 0.00195 -0.00135
In1 0.00055 -0.00058 0.00016
In2 0.00010 0.00010 -0.00028
In3 0.00524 -0.01388 0.01881
In4 -0.00141 0.00176 -0.00383
In5 0.00044 0.00061 0.00224
In6 -0.00452 -0.00398 -0.00180
In7 0.01039 -0.03617 0.00722
In8 -0.00036 -0.00008 0.00046
In9 0.00015 0.00014 -0.00017
In10 0.00029 -0.00054 -0.00037
In11 0.00197 0.00071 -0.00067
In12 -0.00107 -0.00020 0.00165
In13 -0.00049 0.00024 0.00186
In14 -0.00868 0.05778 -0.00163
In15 0.00733 0.00303 -0.00201
In16 0.00055 -0.00039 -0.00069

In14 moved by -0.00113 -0.00077 0.01494; energy -245367.732455
Si1 0.00043 -0.00045 -0.00003
Si2 -0.00016 0.00026 0.00082
Si3 0.00016 -0.00047 0.00062
Si4 -0.00048 0.00046 -0.00072
Si5 -0.00042 -0.00018 -0.00025
Si6 0.00020 0.00048 0.00019
Si7 0.00063 -0.00058 0.00082
Si8 -0.00042 0.00101 0.00028
Si9 0.00022 -0.00012 0.00086
Si10 0.00043 -0.00023 0.00189
Si11 -0.00878 0.00473 0.02103
Si12 0.00014 -0.00049 -0.00100
Si13 0.00063 -0.00031 0.00013
Si14 -0.00046 0.00045 -0.00017
Si15 0.00026 -0.00054 0.00096
Si16 -0.00024 0.00045 -0.00069
Si17 -0.00092 0.00047 0.00019
Si18 0.00036 0.00016 0.00017
Si19 0.00027 -0.00002 0.00045
Si20 -0.00078 0.00003 0.00042
Si21 -0.00007 0.00014 0.00131
Si22 0.00006 -0.00131 0.00176
Si23 0.00057 0.00141 0.00036
Si24 -0.00047 -0.00013 -0.00074
Ni1 0.00026 -0.00010 0.00003
Ni2 0.00040 -0.00023 0.00090
Ni3 -0.00030 0.00032 -0.00133
Ni4 0.00057 0.00024 0.00076
Ni5 0.00008 -0.00001 -0.00079
Ni6 -0.00063 0.00038 0.00078
Ni7 -0.00111 0.00063 0.00151
Ni8 0.00052 -0.00200 -0.00083
Ni9 0.00013 -0.00026 -0.00040
Ni10 -0.00050 -0.00066 -0.00076
Ni11 0.01283 0.01429 0.01520
Ni12 -0.00065 0.00034 0.00104
Ni13 -0.00020 -0.00007 0.00064
Ni14 0.00070 0.00024 0.00063
Ni15 -0.00005 0.00070 -0.00174
Ni16 0.00019 0.00060 0.00053
Ni17 0.00021 0.00023 -0.00080
Ni18 -0.00051 -0.00022 0.00097
Ni19 -0.00126 0.00027 0.00074
Ni20 -0.00023 -0.00058 -0.00161
Ni21 0.00012 0.00025 -0.00047
Ni22 -0.00065 -0.00048 -0.00048
Ni23 0.00030 -0.00012 0.00000
Ni24 -0.00006 0.00074 -0.00308
In1 0.00058 -0.00067 0.00018
In2 0.00005 0.00016 -0.00041
In3 0.00557 -0.02095 0.01891
In4 0.00171 0.00842 0.01491
In5 -0.00046 0.00088 0.00242
In6 -0.00039 -0.00100 -0.00236
In7 0.00262 -0.00764 0.00041
In8 0.00032 -0.00059 0.00086
In9 0.00018 0.00010 -0.00020
In10 0.00027 -0.00054 -0.00041
In11 -0.00106 0.00178 0.00106
In12 -0.00143 -0.00013 0.00150
In13 -0.00035 0.00027 0.00262
In14 -0.00536 0.00031 -0.07801
In15 -0.00409 -0.00076 -0.00115
In16 0.00055 0.00063 -0.00046

In14 moved by 0.00113 0.00077 -0.01494; energy -245367.732396
Si1 0.00030 -0.00035 0.00003
Si2 0.00024 0.00011 0.00073
Si3 -0.00009 -0.00019 0.00070
Si4 -0.00048 0.00051 -0.00076
Si5 -0.00044 -0.00020 -0.00026
Si6 0.00003 0.00041 0.00010
Si7 0.00104 -0.00090 0.00006
Si8 -0.00011 0.00073 -0.00049
Si9 0.00030 -0.00023 0.00074
Si10 0.00174 0.00016 -0.00162
Si11 0.00861 -0.00505 -0.01806
Si12 -0.00008 -0.00006 0.00048
Si13 0.00063 -0.00032 0.00008
Si14 -0.00030 0.00016 -0.00014
Si15 0.00029 -0.00067 0.00100
Si16 -0.00022 0.00042 -0.00056
Si17 -0.00098 0.00050 0.00000
Si18 0.00052 0.00005 0.00018
Si19 0.00043 -0.00008 0.00084
Si20 -0.00083 0.00008 0.00041
Si21 -0.00004 0.00013 0.00079
Si22 0.00043 -0.00068 -0.00145
Si23 -0.00232 -0.00063 -0.00133
Si24 -0.00007 -0.00098 -0.00082
Ni1 0.00024 -0.00013 -0.00009
Ni2 0.00048 -0.00017 0.00115
Ni3 -0.00039 0.00023 -0.00104
Ni4 0.00045 0.00038 0.00069
Ni5 0.00024 -0.00013 -0.00079
Ni6 -0.00067 0.00031 0.00038
Ni7 -0.00102 0.00059 0.00064
Ni8 0.00060 -0.00174 -0.00090
Ni9 0.00013 0.00026 -0.00066
Ni10 -0.00034 -0.00049 -0.00125
Ni11 -0.01151 -0.01450 -0.01269
Ni12 -0.00073 0.00030 -0.00239
Ni13 -0.00013 -0.00028 0.00064
Ni14 0.00066 0.00014 -0.00006
Ni15 -0.00003 0.00066 -0.00122
Ni16 0.00008 0.00064 0.00067
Ni17 0.00039 0.00015 -0.00080
Ni18 -0.00047 -0.00010 0.00085
Ni19 -0.00009 0.00036 -0.00261
Ni20 -0.00016 -0.00089 -0.00088
Ni21 -0.00060 0.00053 -0.00083
Ni22 -0.00062 -0.00064 -0.00134
Ni23 0.00036 -0.00005 0.00022
Ni24 -0.00032 0.00006 0.00055
In1 0.00056 -0.00060 0.00007
In2 0.00015 0.00021 -0.00032
In3 -0.00540 0.02111 -0.01793
In4 -0.00270 -0.00836 -0.01378
In5 0.00005 0.00065 0.00175
In6 0.00161 0.00183 -0.00011
In7 -0.00259 0.00917 -0.00356
In8 0.00009 0.00027 -0.00039
In9 0.00013 0.00015 -0.00012
In10 0.00019 -0.00055 -0.00037
In11 0.00262 -0.00065 -0.00063
In12 0.00043 0.00034 0.00093
In13 -0.00053 0.00038 0.00116
In14 0.00693 -0.00266 0.07591
In15 0.00334 0.00004 -0.00259
In16 -0.00002 0.00028 0.00108

In15 moved by 0.01500 -0.00001 0.00006; energy -245367.732412
Si1 0.00039 -0.00042 0.00001
Si2 0.00000 0.00015 0.00067
Si3 0.00011 -0.00046 0.00071
Si4 -0.00050 0.00052 -0.00079
Si5 -0.00041 -0.00019 -0.00028
Si6 0.00007 0.00052 0.00026
Si7 0.00102 -0.00010 0.00055
Si8 -0.00030 0.00092 -0.00011
Si9 0.00024 -0.00014 0.00078
Si10 0.00294 -0.00107 0.00086
Si11 0.01656 0.00470 0.00986
Si12 0.00018 -0.00031 -0.00012
Si13 0.00061 -0.00030 0.00013
Si14 -0.00016 0.00047 -0.00023
Si15 0.00012 -0.00054 0.00113
Si16 -0.00024 0.00043 -0.00070
Si17 -0.00098 0.00048 0.00007
Si18 0.00047 0.00015 0.00009
Si19 -0.00003 -0.00031 0.00044
Si20 -0.00081 0.00001 0.00034
Si21 -0.00008 0.00011 0.00104
Si22 0.00188 -0.00097 -0.00221
Si23 -0.00254 -0.00117 -0.00233
Si24 -0.00019 -0.00041 -0.00094
Ni1 0.00024 -0.00015 0.00005
Ni2 0.00049 -0.00022 0.00078
Ni3 -0.00024 0.00025 -0.00120
Ni4 0.00052 0.00032 0.00084
Ni5 0.00018 -0.00009 -0.00094
Ni6 -0.00066 0.00036 0.00066
Ni7 -0.00118 0.00131 0.00100
Ni8 0.00053 -0.00176 -0.00068
Ni9 0.00034 -0.00001 -0.00041
Ni10 -0.00041 -0.00069 -0.00114
Ni11 0.02147 -0.01662 -0.00666
Ni12 -0.00057 0.00047 -0.00022
Ni13 -0.00017 -0.00017 0.00064
Ni14 0.00075 0.00021 0.00064
Ni15 -0.00003 0.00066 -0.00158
Ni16 0.00012 0.00066 0.00060
Ni17 0.00033 0.00013 -0.00084
Ni18 -0.00050 -0.00013 0.00092
Ni19 -0.00151 -0.00146 0.00000
Ni20 -0.00018 -0.00072 -0.00117
Ni21 -0.00039 0.00036 -0.00074
Ni22 -0.00090 -0.00063 -0.00166
Ni23 0.00028 -0.00013 0.00014
Ni24 0.00364 0.00253 -0.00664
In1 0.00061 -0.00062 0.00016
In2 0.00008 0.00017 -0.00043
In3 0.00086 -0.00062 0.00000
In4 -0.00022 0.00050 0.00103
In5 -0.00016 0.00072 0.00216
In6 -0.00178 -0.00938 -0.00002
In7 0.00479 0.00462 -0.00086
In8 0.00006 -0.00026 0.00058
In9 0.00023 0.00009 -0.00020
In10 0.00025 -0.00050 -0.00038
In11 0.00026 0.00008 -0.00042
In12 -0.00080 -0.00009 0.00107
In13 -0.00039 0.00058 0.00214
In14 0.03297 -0.00091 -0.00246
In15 -0.07766 0.01862 0.00599
In16 0.00040 0.00044 0.00002

In15 moved by -0.01500 0.00001 -0.00006; energy -245367.732424
Si1 0.00034 -0.00038 -0.00001
Si2 0.00008 0.00021 0.00087
Si3 -0.00004 -0.00019 0.00061
Si4 -0.00046 0.00045 -0.00069
Si5 -0.00045 -0.00020 -0.00023
Si6 0.00016 0.00037 0.00004
Si7 0.00063 -0.00137 0.00032
Si8 -0.00023 0.00082 -0.00012
Si9 0.00027 -0.00019 0.00083
Si10 -0.00079 0.00097 -0.00062
Si11 -0.01581 -0.00514 -0.00752
Si12 -0.00012 -0.00027 -0.00041
Si13 0.00065 -0.00033 0.00008
Si14 -0.00060 0.00014 -0.00008
Si15 0.00041 -0.00067 0.00082
Si16 -0.00022 0.00043 -0.00056
Si17 -0.00092 0.00049 0.00012
Si18 0.00041 0.00006 0.00026
Si19 0.00074 0.00022 0.00084
Si20 -0.00080 0.00010 0.00049
Si21 -0.00004 0.00015 0.00106
Si22 -0.00138 -0.00101 0.00250
Si23 0.00084 0.00206 0.00128
Si24 -0.00035 -0.00069 -0.00060
Ni1 0.00026 -0.00008 -0.00011
Ni2 0.00039 -0.00019 0.00128
Ni3 -0.00045 0.00031 -0.00117
Ni4 0.00051 0.00029 0.00062
Ni5 0.00015 -0.00005 -0.00064
Ni6 -0.00064 0.00034 0.00050
Ni7 -0.00096 -0.00005 0.00114
Ni8 0.00059 -0.00199 -0.00106
Ni9 -0.00007 0.00001 -0.00065
Ni10 -0.00042 -0.00047 -0.00087
Ni11 -0.02159 0.01687 0.00925
Ni12 -0.00077 0.00017 -0.00114
Ni13 -0.00016 -0.00018 0.00064
Ni14 0.00060 0.00017 -0.00007
Ni15 -0.00006 0.00070 -0.00138
Ni16 0.00015 0.00058 0.00059
Ni17 0.00028 0.00026 -0.00075
Ni18 -0.00048 -0.00019 0.00090
Ni19 0.00014 0.00207 -0.00207
Ni20 -0.00022 -0.00076 -0.00131
Ni21 -0.00010 0.00040 -0.00057
Ni22 -0.00037 -0.00046 -0.00017
Ni23 0.00038 -0.00006 0.00006
Ni24 -0.00430 -0.00185 0.00445
In1 0.00054 -0.00064 0.00009
In2 0.00012 0.00020 -0.00030
In3 -0.00045 -0.00004 0.00156
In4 -0.00062 -0.00008 0.00075
In5 -0.00027 0.00080 0.00199
In6 0.00300 0.01017 -0.00240
In7 -0.00482 -0.00301 -0.00217
In8 0.00038 -0.00009 -0.00012
In9 0.00008 0.00016 -0.00011
In10 0.00021 -0.00058 -0.00040
In11 0.00122 0.00111 0.00091
In12 -0.00021 0.00029 0.00137
In13 -0.00049 0.00007 0.00164
In14 -0.03113 -0.00005 0.00019
In15 0.07713 -0.02062 -0.01041
In16 0.00012 0.00047 0.00066

In15 moved by -0.00337 0.01462 -0.00001; energy -245367.732398
Si1 0.00032 -0.00040 0.00000
Si2 0.00020 0.00041 0.00087
Si3 -0.00010 -0.00027 0.00062
Si4 -0.00042 0.00047 -0.00070
Si5 -0.00041 -0.00013 -0.00024
Si6 0.00014 0.00042 0.00021
Si7 0.00071 -0.00100 0.00072
Si8 -0.00026 0.00094 -0.00018
Si9 0.00025 -0.00015 0.00076
Si10 0.00001 0.00135 -0.00043
Si11 -0.00116 -0.00217 0.00210
Si12 -0.00017 -0.00014 -0.00022
Si13 0.00064 -0.00028 0.00010
Si14 -0.00033 0.00024 -0.00006
Si15 0.00039 -0.00069 0.00093
Si16 -0.00024 0.00041 -0.00058
Si17 -0.00095 0.00042 0.00013
Si18 0.00050 0.00009 0.00007
Si19 0.00069 0.00011 0.00088
Si20 -0.00075 0.00001 0.00039
Si21 0.00006 0.00019 0.00117
Si22 -0.00032 0.00085 0.00283
Si23 -0.00136 0.01770 -0.00845
Si24 -0.00037 -0.00054 -0.00066
Ni1 0.00024 -0.00010 -0.00008
Ni2 0.00035 -0.00025 0.00127
Ni3 -0.00040 0.00026 -0.00118
Ni4 0.00048 0.00031 0.00068
Ni5 0.00006 -0.00011 -0.00079
Ni6 -0.00068 0.00037 0.00051
Ni7 -0.00087 0.00069 0.00151
Ni8 0.00060 -0.00196 -0.00082
Ni9 0.00011 0.00017 -0.00047
Ni10 -0.00085 -0.00054 -0.00108
Ni11 -0.02085 0.01936 0.00950
Ni12 -0.00026 0.00378 0.00267
Ni13 -0.00020 -0.00017 0.00061
Ni14 0.00071 0.00023 0.00005
Ni15 -0.00004 0.00066 -0.00142
Ni16 0.00015 0.00065 0.00059
Ni17 0.00027 0.00025 -0.00072
Ni18 -0.00045 -0.00019 0.00090
Ni19 -0.00217 -0.00154 -0.00351
Ni20 -0.00015 -0.00076 -0.00105
Ni21 -0.00030 0.00013 -0.00084
Ni22 -0.00057 -0.00083 -0.00034
Ni23 0.00034 -0.00006 -0.00022
Ni24 0.00118 0.00075 -0.00250
In1 0.00057 -0.00057 0.00006
In2 0.00011 0.00019 -0.00035
In3 0.00027 -0.00016 0.00073
In4 -0.00040 0.00038 0.00071
In5 -0.00019 0.00074 0.00213
In6 -0.00682 0.03052 -0.00711
In7 0.00273 0.00608 -0.00244
In8 0.00024 -0.00033 0.00032
In9 0.00012 0.00017 -0.00010
In10 0.00023 -0.00056 -0.00038
In11 0.00255 0.00035 0.00524
In12 -0.00058 -0.00016 0.00047
In13 -0.00035 0.00047 0.00196
In14 -0.00934 -0.00443 -0.00129
In15 0.03694 -0.07201 -0.00381
In16 0.00017 0.00040 0.00029

In15 moved by 0.00337 -0.01462 0.00001; energy -245367.732430
Si1 0.00041 -0.00040 0.00000
Si2 -0.00012 -0.00005 0.00067
Si3 0.00017 -0.00039 0.00070
Si4 -0.00054 0.00050 -0.00078
Si5 -0.00044 -0.00025 -0.00027
Si6 0.00009 0.00047 0.00008
Si7 0.00094 -0.00047 0.00017
Si8 -0.00027 0.00080 -0.00005
Si9 0.00026 -0.00018 0.00085
Si10 0.00217 -0.00140 0.00066
Si11 0.00125 0.00145 -0.00045
Si12 0.00023 -0.00043 -0.00029
Si13 0.00061 -0.00035 0.00010
Si14 -0.00042 0.00037 -0.00025
Si15 0.00015 -0.00053 0.00102
Si16 -0.00021 0.00046 -0.00068
Si17 -0.00094 0.00055 0.00005
Si18 0.00038 0.00012 0.00028
Si19 0.00002 -0.00020 0.00038
Si20 -0.00086 0.00010 0.00044
Si21 -0.00017 0.00008 0.00093
Si22 0.00082 -0.00285 -0.00255
Si23 -0.00043 -0.01760 0.00821
Si24 -0.00016 -0.00057 -0.00090
Ni1 0.00025 -0.00013 0.00003
Ni2 0.00053 -0.00015 0.00079
Ni3 -0.00029 0.00030 -0.00119
Ni4 0.00055 0.00030 0.00078
Ni5 0.00027 -0.00002 -0.00079
Ni6 -0.00061 0.00032 0.00066
Ni7 -0.00127 0.00056 0.00063
Ni8 0.00053 -0.00178 -0.00092
Ni9 0.00016 -0.00017 -0.00060
Ni10 0.00001 -0.00062 -0.00093
Ni11 0.02028 -0.01948 -0.00686
Ni12 -0.00103 -0.00295 -0.00369
Ni13 -0.00013 -0.00018 0.00067
Ni14 0.00064 0.00015 0.00052
Ni15 -0.00005 0.00070 -0.00155
Ni16 0.00012 0.00059 0.00061
Ni17 0.00033 0.00013 -0.00087
Ni18 -0.00053 -0.00013 0.00091
Ni19 0.00082 0.00221 0.00147
Ni20 -0.00025 -0.00072 -0.00143
Ni21 -0.00018 0.00064 -0.00046
Ni22 -0.00070 -0.00027 -0.00148
Ni23 0.00032 -0.00013 0.00043
Ni24 -0.00161 0.00007 -0.00014
In1 0.00058 -0.00070 0.00019
In2 0.00009 0.00017 -0.00038
In3 0.00015 -0.00052 0.00081
In4 -0.00044 0.00006 0.00110
In5 -0.00024 0.00077 0.00201
In6 0.00803 -0.02948 0.00402
In7 -0.00275 -0.00443 -0.00059
In8 0.00019 -0.00001 0.00014
In9 0.00018 0.00009 -0.00022
In10 0.00023 -0.00052 -0.00041
In11 -0.00110 0.00083 -0.00486
In12 -0.00043 0.00035 0.00198
In13 -0.00052 0.00019 0.00182
In14 0.01065 0.00347 -0.00026
In15 -0.03605 0.07074 -0.00069
In16 0.00035 0.00052 0.00039

In15 moved by -0.00113 -0.00077 0.01494; energy -245367.732559
Si1 0.00044 -0.00043 0.00002
Si2 0.00008 0.00012 0.00104
Si3 0.00007 -0.00030 0.00083
Si4 -0.00053 0.00052 -0.00065
Si5 -0.00045 -0.00019 -0.00035
Si6 0.00015 0.00042 -0.00002
Si7 0.00146 0.00007 0.00179
Si8 -0.00041 0.00091 -0.00002
Si9 0.00011 -0.00021 0.00092
Si10 0.00182 -0.00124 0.00284
Si11 0.00913 0.00304 0.00536
Si12 0.00002 -0.00050 -0.00068
Si13 0.00062 -0.00038 0.00006
Si14 -0.00043 0.00022 0.00014
Si15 0.00026 -0.00055 0.00101
Si16 -0.00017 0.00039 -0.00058
Si17 -0.00094 0.00050 0.00009
Si18 0.00045 0.00003 -0.00002
Si19 -0.00013 -0.00095 0.00206
Si20 -0.00080 0.00010 0.00042
Si21 0.00016 0.00019 0.00108
Si22 -0.00124 0.00029 0.00459
Si23 -0.00140 -0.01485 0.00794
Si24 -0.00017 -0.00063 -0.00059
Ni1 0.00025 -0.00010 0.00001
Ni2 0.00044 -0.00020 0.00107
Ni3 -0.00031 0.00035 -0.00120
Ni4 0.00052 0.00021 0.00079
Ni5 0.00009 0.00004 -0.00075
Ni6 -0.00060 0.00034 0.00059
Ni7 -0.00055 0.00004 -0.00069
Ni8 0.00054 -0.00187 -0.00096
Ni9 0.00039 -0.00020 -0.00032
Ni10 -0.00036 -0.00056 -0.00079
Ni11 -0.00858 0.00715 0.00374
Ni12 -0.00173 0.00406 0.00212
Ni13 -0.00017 -0.00018 0.00064
Ni14 0.00073 0.00009 0.00044
Ni15 -0.00011 0.00067 -0.00158
Ni16 0.00012 0.00066 0.00069
Ni17 0.00028 0.00018 -0.00074
Ni18 -0.00053 -0.00015 0.00086
Ni19 0.00116 -0.00036 0.01910
Ni20 -0.00026 -0.00059 -0.00125
Ni21 -0.00072 0.00080 -0.00140
Ni22 -0.00087 -0.00031 -0.00190
Ni23 0.00024 -0.00025 -0.00006
Ni24 -0.00711 -0.00016 0.00509
In1 0.00057 -0.00062 0.00010
In2 0.00005 0.00016 -0.00038
In3 -0.00029 -0.00083 0.00086
In4 -0.00102 0.00015 0.00039
In5 -0.00043 0.00069 0.00261
In6 0.00012 0.00031 -0.00069
In7 -0.00080 0.00033 -0.00253
In8 0.00043 -0.00052 0.00080
In9 0.00020 0.00005 -0.00020
In10 0.00018 -0.00046 -0.00032
In11 0.00297 0.00313 0.00729
In12 -0.00101 -0.00131 0.00171
In13 -0.00057 0.00079 0.00270
In14 -0.00454 -0.00076 -0.00012
In15 0.01294 0.00229 -0.06368
In16 0.00023 0.00040 0.00071

In15 moved by 0.00113 0.00077 -0.01494; energy -245367.732512
Si1 0.00029 -0.00037 -0.00001
Si2 0.00000 0.00025 0.00050
Si3 0.00000 -0.00035 0.00049
Si4 -0.00043 0.00045 -0.00083
Si5 -0.00041 -0.00020 -0.00016
Si6 0.00008 0.00047 0.00032
Si7 0.00021 -0.00152 -0.00088
Si8 -0.00012 0.00083 -0.00021
Si9 0.00040 -0.00012 0.00069
Si10 0.00035 0.00115 -0.00256
Si11 -0.00864 -0.00361 -0.00354
Si12 0.00004 -0.00007 0.00016
Si13 0.00063 -0.00025 0.00015
Si14 -0.00032 0.00039 -0.00045
Si15 0.00028 -0.00066 0.00094
Si16 -0.00029 0.00047 -0.00068
Si17 -0.00096 0.00046 0.00010
Si18 0.00043 0.00018 0.00038
Si19 0.00082 0.00084 -0.00075
Si20 -0.00081 0.00001 0.00041
Si21 -0.00028 0.00008 0.00102
Si22 0.00172 -0.00226 -0.00424
Si23 -0.00033 0.01501 -0.00865
Si24 -0.00036 -0.00048 -0.00098
Ni1 0.00024 -0.00013 -0.00006
Ni2 0.00043 -0.00020 0.00098
Ni3 -0.00038 0.00021 -0.00116
Ni4 0.00051 0.00040 0.00068
Ni5 0.00023 -0.00017 -0.00082
Ni6 -0.00070 0.00036 0.00058
Ni7 -0.00159 0.00120 0.00282
Ni8 0.00058 -0.00188 -0.00076
Ni9 -0.00011 0.00019 -0.00074
Ni10 -0.00048 -0.00060 -0.00122
Ni11 0.00919 -0.00790 -0.00180
Ni12 0.00040 -0.00320 -0.00330
Ni13 -0.00017 -0.00017 0.00064
Ni14 0.00063 0.00030 0.00013
Ni15 0.00002 0.00069 -0.00139
Ni16 0.00016 0.00058 0.00052
Ni17 0.00032 0.00020 -0.00084
Ni18 -0.00045 -0.00017 0.00095
Ni19 -0.00228 0.00087 -0.01953
Ni20 -0.00013 -0.00089 -0.00123
Ni21 0.00023 -0.00002 0.00009
Ni22 -0.00039 -0.00079 0.00008
Ni23 0.00043 0.00006 0.00026
Ni24 0.00627 0.00083 -0.00739
In1 0.00058 -0.00065 0.00016
In2 0.00015 0.00020 -0.00035
In3 0.00073 0.00018 0.00069
In4 0.00019 0.00027 0.00138
In5 0.00000 0.00083 0.00153
In6 0.00107 0.00052 -0.00164
In7 0.00080 0.00132 -0.00050
In8 -0.00002 0.00022 -0.00031
In9 0.00010 0.00021 -0.00012
In10 0.00028 -0.00063 -0.00047
In11 -0.00160 -0.00220 -0.00730
In12 -0.00001 0.00152 0.00070
In13 -0.00031 -0.00014 0.00108
In14 0.00603 -0.00022 -0.00133
In15 -0.01352 -0.00244 0.05780
In16 0.00029 0.00053 -0.00004

In16 moved by 0.01500 -0.00001 0.00006; energy -245367.732745
Si1 0.00039 -0.00033 -0.00017
Si2 0.00004 0.00013 0.00080
Si3 -0.00003 -0.00029 0.00064
Si4 -0.00052 0.00051 -0.00081
Si5 -0.00043 -0.00021 -0.00023
Si6 0.00009 0.00045 0.00013
Si7 0.00092 -0.00082 0.00057
Si8 -0.00009 0.00099 -0.00096
Si9 -0.00037 -0.00101 0.00019
Si10 0.00119 0.00002 0.00027
Si11 0.00021 -0.00025 0.00106
Si12 -0.00143 -0.00201 -0.01300
Si13 0.00059 -0.00027 0.00015
Si14 -0.00037 0.00028 -0.00018
Si15 0.00029 -0.00059 0.00102
Si16 -0.00015 0.00033 -0.00069
Si17 -0.00098 0.00055 -0.00004
Si18 0.00044 0.00017 0.00017
Si19 0.00032 0.00003 0.00067
Si20 -0.00056 0.00001 0.00053
Si21 0.00046 0.00060 0.00197
Si22 0.00010 -0.00102 0.00026
Si23 -0.00100 0.00031 -0.00041
Si24 0.00124 -0.00085 -0.00093
Ni1 0.00025 -0.00011 0.00035
Ni2 0.00046 -0.00021 0.00099
Ni3 -0.00012 0.00037 -0.00110
Ni4 0.00078 0.00031 0.00102
Ni5 0.00019 -0.00008 -0.00074
Ni6 -0.00061 0.00041 0.00056
Ni7 -0.00100 0.00057 0.00073
Ni8 0.00080 -0.00150 -0.00020
Ni9 0.00009 -0.00004 -0.00073
Ni10 -0.00034 -0.00066 -0.00105
Ni11 0.00031 -0.00038 0.00111
Ni12 -0.00069 0.00031 -0.00087
Ni13 -0.00015 -0.00015 0.00069
Ni14 0.00062 0.00026 0.00026
Ni15 -0.00019 0.00076 -0.00104
Ni16 0.00011 0.00075 0.00050
Ni17 0.00031 0.00019 -0.00072
Ni18 -0.00049 -0.00018 0.00104
Ni19 -0.00063 0.00024 -0.00150
Ni20 -0.00074 -0.00112 -0.00260
Ni21 -0.00025 0.00042 -0.00070
Ni22 -0.00061 -0.00055 -0.00091
Ni23 -0.00054 -0.00090 0.00441
Ni24 -0.00014 0.00034 -0.00145
In1 0.00064 -0.00069 0.00012
In2 0.00008 0.00025 -0.00045
In3 -0.00133 -0.00105 -0.00151
In4 -0.00236 0.00132 -0.00060
In5 -0.00303 -0.01216 0.00331
In6 0.00018 0.00053 -0.00119
In7 0.00016 0.00094 -0.00134
In8 0.00282 0.00435 0.00016
In9 0.00016 0.00009 -0.00017
In10 0.00017 -0.00056 -0.00047
In11 0.00190 0.00063 0.00067
In12 0.00432 0.00010 0.00373
In13 0.03227 0.00066 0.00415
In14 0.00117 -0.00066 -0.00047
In15 -0.00016 -0.00042 -0.00184
In16 -0.03477 0.01084 0.00682

In16 moved by -0.01500 0.00001 -0.00006; energy -245367.732723
Si1 0.00034 -0.00047 0.00018
Si2 0.00004 0.00023 0.00074
Si3 0.00010 -0.00037 0.00068
Si4 -0.00044 0.00046 -0.00067
Si5 -0.00043 -0.00018 -0.00027
Si6 0.00014 0.00043 0.00016
Si7 0.00074 -0.00064 0.00032
Si8 -0.00046 0.00076 0.00075
Si9 0.00087 0.00068 0.00142
Si10 0.00098 -0.00010 -0.00005
Si11 0.00000 -0.00040 0.00067
Si12 0.00140 0.00143 0.01245
Si13 0.00067 -0.00036 0.00007
Si14 -0.00039 0.00033 -0.00013
Si15 0.00025 -0.00062 0.00093
Si16 -0.00031 0.00053 -0.00057
Si17 -0.00092 0.00042 0.00023
Si18 0.00045 0.00004 0.00018
Si19 0.00038 -0.00012 0.00060
Si20 -0.00106 0.00011 0.00029
Si21 -0.00059 -0.00033 0.00012
Si22 0.00040 -0.00097 0.00004
Si23 -0.00074 0.00043 -0.00055
Si24 -0.00178 -0.00025 -0.00065
Ni1 0.00024 -0.00011 -0.00041
Ni2 0.00042 -0.00020 0.00106
Ni3 -0.00057 0.00018 -0.00128
Ni4 0.00024 0.00030 0.00044
Ni5 0.00014 -0.00006 -0.00083
Ni6 -0.00069 0.00028 0.00060
Ni7 -0.00114 0.00068 0.00139
Ni8 0.00030 -0.00225 -0.00152
Ni9 0.00018 0.00003 -0.00033
Ni10 -0.00051 -0.00049 -0.00097
Ni11 0.00046 -0.00050 0.00092
Ni12 -0.00067 0.00033 -0.00048
Ni13 -0.00018 -0.00020 0.00059
Ni14 0.00074 0.00012 0.00031
Ni15 0.00011 0.00060 -0.00193
Ni16 0.00017 0.00049 0.00070
Ni17 0.00030 0.00019 -0.00086
Ni18 -0.00049 -0.00013 0.00077
Ni19 -0.00070 0.00039 -0.00045
Ni20 0.00037 -0.00035 0.00011
Ni21 -0.00024 0.00035 -0.00061
Ni22 -0.00064 -0.00055 -0.00093
Ni23 0.00121 0.00071 -0.00428
Ni24 -0.00029 0.00048 -0.00119
In1 0.00051 -0.00058 0.00013
In2 0.00012 0.00011 -0.00028
In3 0.00180 0.00032 0.00295
In4 0.00154 -0.00074 0.00229
In5 0.00267 0.01364 0.00085
In6 0.00104 0.00028 -0.00127
In7 -0.00017 0.00071 -0.00168
In8 -0.00236 -0.00464 0.00029
In9 0.00014 0.00017 -0.00015
In10 0.00028 -0.00052 -0.00031
In11 -0.00043 0.00052 -0.00024
In12 -0.00526 0.00015 -0.00107
In13 -0.03351 -0.00026 -0.00111
In14 0.00016 -0.00032 -0.00110
In15 -0.00044 -0.00030 -0.00180
In16 0.03549 -0.00986 -0.00526

In16 moved by -0.00337 0.01462 -0.00001; energy -245367.732592
Si1 0.00045 -0.00042 0.00017
Si2 0.00004 0.00021 0.00077
Si3 0.00003 -0.00034 0.00060
Si4 -0.00058 0.00055 -0.00068
Si5 -0.00046 -0.00025 -0.00016
Si6 0.00011 0.00039 0.00019
Si7 0.00084 -0.00065 0.00042
Si8 -0.00041 0.00140 0.00063
Si9 0.00042 0.00005 -0.00059
Si10 0.00104 -0.00001 0.00001
Si11 0.00019 -0.00045 0.00051
Si12 -0.00170 0.00017 0.01460
Si13 0.00068 -0.00041 0.00009
Si14 -0.00046 0.00034 -0.00015
Si15 0.00030 -0.00062 0.00095
Si16 -0.00020 0.00039 -0.00048
Si17 -0.00090 0.00047 0.00006
Si18 0.00049 0.00009 0.00023
Si19 0.00045 -0.00025 0.00050
Si20 -0.00098 0.00006 0.00028
Si21 -0.00066 -0.00011 0.00177
Si22 0.00025 -0.00084 0.00003
Si23 -0.00082 0.00059 -0.00046
Si24 -0.00051 0.00044 -0.00113
Ni1 0.00030 -0.00011 -0.00014
Ni2 0.00049 -0.00020 0.00102
Ni3 -0.00034 0.00031 -0.00126
Ni4 0.00059 0.00031 0.00075
Ni5 0.00011 -0.00002 -0.00082
Ni6 -0.00062 0.00036 0.00060
Ni7 -0.00104 0.00046 0.00168
Ni8 0.00039 -0.00250 0.00017
Ni9 0.00018 0.00007 -0.00047
Ni10 -0.00042 -0.00061 -0.00085
Ni11 0.00032 -0.00047 0.00131
Ni12 -0.00068 0.00042 -0.00060
Ni13 -0.00023 -0.00014 0.00028
Ni14 0.00071 0.00015 0.00026
Ni15 -0.00002 0.00082 -0.00185
Ni16 0.00028 0.00090 0.00044
Ni17 0.00028 0.00017 -0.00083
Ni18 -0.00050 -0.00016 0.00086
Ni19 -0.00083 0.00048 -0.00081
Ni20 -0.00001 -0.00016 -0.00248
Ni21 -0.00027 0.00041 -0.00070
Ni22 -0.00068 -0.00054 -0.00099
Ni23 -0.00001 -0.00066 -0.00302
Ni24 -0.00019 0.00059 -0.00069
In1 0.00051 -0.00056 0.00012
In2 0.00010 0.00013 -0.00036
In3 0.00000 -0.00149 0.00889
In4 0.00102 0.01252 -0.01390
In5 -0.01153 0.04262 -0.00393
In6 0.00088 0.00061 -0.00145
In7 -0.00026 0.00090 -0.00189
In8 0.00538 0.00326 0.00040
In9 0.00015 0.00014 -0.00011
In10 0.00029 -0.00053 -0.00033
In11 -0.00026 0.00083 -0.00003
In12 -0.00071 -0.00090 0.00141
In13 -0.00957 -0.00383 0.00211
In14 0.00060 0.00042 -0.00064
In15 -0.00035 -0.00041 -0.00188
In16 0.01830 -0.05434 0.00157

In16 moved by 0.00337 -0.01462 0.00001; energy -245367.732545
Si1 0.00028 -0.00038 -0.00016
Si2 0.00004 0.00016 0.00077
Si3 0.00004 -0.00032 0.00072
Si4 -0.00038 0.00042 -0.00080
Si5 -0.00039 -0.00014 -0.00034
Si6 0.00012 0.00049 0.00010
Si7 0.00082 -0.00081 0.00046
Si8 -0.00013 0.00034 -0.00085
Si9 0.00008 -0.00037 0.00220
Si10 0.00113 -0.00007 0.00022
Si11 0.00003 -0.00019 0.00122
Si12 0.00173 -0.00069 -0.01523
Si13 0.00057 -0.00022 0.00012
Si14 -0.00030 0.00027 -0.00016
Si15 0.00024 -0.00059 0.00101
Si16 -0.00026 0.00048 -0.00078
Si17 -0.00099 0.00050 0.00012
Si18 0.00040 0.00013 0.00012
Si19 0.00025 0.00015 0.00078
Si20 -0.00064 0.00004 0.00053
Si21 0.00055 0.00038 0.00034
Si22 0.00025 -0.00115 0.00027
Si23 -0.00092 0.00015 -0.00049
Si24 -0.00004 -0.00153 -0.00043
Ni1 0.00019 -0.00011 0.00009
Ni2 0.00039 -0.00021 0.00104
Ni3 -0.00035 0.00024 -0.00111
Ni4 0.00044 0.00031 0.00071
Ni5 0.00021 -0.00012 -0.00076
Ni6 -0.00068 0.00033 0.00057
Ni7 -0.00110 0.00079 0.00044
Ni8 0.00073 -0.00127 -0.00196
Ni9 0.00008 -0.00008 -0.00060
Ni10 -0.00043 -0.00055 -0.00116
Ni11 0.00045 -0.00040 0.00072
Ni12 -0.00069 0.00023 -0.00074
Ni13 -0.00010 -0.00021 0.00099
Ni14 0.00065 0.00024 0.00030
Ni15 -0.00007 0.00054 -0.00112
Ni16 -0.00001 0.00033 0.00076
Ni17 0.00032 0.00022 -0.00075
Ni18 -0.00048 -0.00016 0.00096
Ni19 -0.00050 0.00015 -0.00115
Ni20 -0.00039 -0.00131 0.00003
Ni21 -0.00021 0.00036 -0.00061
Ni22 -0.00057 -0.00056 -0.00085
Ni23 0.00070 0.00050 0.00324
Ni24 -0.00025 0.00024 -0.00195
In1 0.00064 -0.00071 0.00013
In2 0.00009 0.00024 -0.00038
In3 0.00044 0.00074 -0.00724
In4 -0.00198 -0.01242 0.01633
In5 0.01088 -0.04015 0.00722
In6 0.00033 0.00022 -0.00101
In7 0.00026 0.00074 -0.00114
In8 -0.00487 -0.00358 0.00005
In9 0.00015 0.00012 -0.00021
In10 0.00017 -0.00055 -0.00046
In11 0.00172 0.00033 0.00046
In12 -0.00034 0.00109 0.00100
In13 0.00883 0.00451 0.00171
In14 0.00073 -0.00138 -0.00094
In15 -0.00025 -0.00031 -0.00175
In16 -0.01760 0.05458 -0.00060

In16 moved by -0.00113 -0.00077 0.01494; energy -245367.732402
Si1 0.00012 -0.00020 -0.00020
Si2 0.00011 0.00022 0.00084
Si3 -0.00001 -0.00043 0.00078
Si4 -0.00043 0.00049 -0.00060
Si5 -0.00033 -0.00031 -0.00025
Si6 0.00012 0.00044 0.00019
Si7 0.00072 -0.00059 0.00078
Si8 -0.00061 0.00104 0.00099
Si9 -0.00066 -0.00120 0.00455
Si10 0.00102 -0.00023 0.00006
Si11 0.00027 -0.00014 0.00004
Si12 -0.01084 0.01164 0.03120
Si13 0.00051 -0.00023 -0.00005
Si14 -0.00044 0.00024 -0.00008
Si15 0.00029 -0.00058 0.00102
Si16 -0.00016 0.00036 -0.00050
Si17 -0.00096 0.00049 0.00013
Si18 0.00058 0.00005 0.00024
Si19 0.00043 -0.00018 0.00080
Si20 -0.00068 -0.00013 0.00094
Si21 0.00070 0.00132 0.00409
Si22 0.00029 -0.00066 0.00009
Si23 -0.00095 0.00039 -0.00028
Si24 -0.00036 -0.00112 -0.00052
Ni1 0.00011 -0.00015 -0.00022
Ni2 0.00047 -0.00021 0.00109
Ni3 -0.00044 0.00007 -0.00103
Ni4 0.00060 0.00016 0.00119
Ni5 0.00011 -0.00004 -0.00072
Ni6 -0.00070 0.00040 0.00058
Ni7 -0.00108 0.00072 0.00150
Ni8 0.00045 -0.00302 0.00110
Ni9 0.00024 0.00004 -0.00063
Ni10 -0.00053 -0.00053 -0.00108
Ni11 0.00054 -0.00037 0.00177
Ni12 -0.00068 0.00041 -0.00046
Ni13 -0.00020 -0.00004 0.00044
Ni14 0.00066 0.00021 0.00023
Ni15 0.00020 0.00079 -0.00108
Ni16 0.00017 0.00053 0.00104
Ni17 0.00031 0.00020 -0.00076
Ni18 -0.00052 -0.00017 0.00093
Ni19 -0.00080 0.00041 -0.00148
Ni20 0.00044 -0.00044 0.00117
Ni21 -0.00025 0.00029 -0.00106
Ni22 -0.00059 -0.00050 -0.00100
Ni23 0.00361 -0.00212 0.00392
Ni24 -0.00027 0.00037 -0.00090
In1 0.00058 -0.00064 0.00011
In2 0.00010 0.00020 -0.00032
In3 -0.00379 0.01071 0.02517
In4 -0.00152 -0.01961 0.01439
In5 0.00302 -0.00569 0.00182
In6 0.00036 0.00018 -0.00054
In7 -0.00004 0.00066 -0.00140
In8 0.00009 -0.00018 -0.00084
In9 0.00015 0.00014 -0.00011
In10 0.00020 -0.00054 -0.00036
In11 0.00045 0.00080 0.00076
In12 0.00217 0.00081 0.00289
In13 -0.00098 0.00015 0.00069
In14 0.00060 0.00052 -0.00152
In15 -0.00063 -0.00048 -0.00147
In16 0.00863 0.00527 -0.08804

In16 moved by 0.00113 0.00077 -0.01494; energy -245367.732251
Si1 0.00060 -0.00060 0.00021
Si2 -0.00003 0.00015 0.00070
Si3 0.00008 -0.00023 0.00054
Si4 -0.00053 0.00048 -0.00089
Si5 -0.00053 -0.00008 -0.00025
Si6 0.00011 0.00045 0.00010
Si7 0.00094 -0.00087 0.00010
Si8 0.00008 0.00070 -0.00120
Si9 0.00119 0.00090 -0.00301
Si10 0.00115 0.00016 0.00017
Si11 -0.00006 -0.00052 0.00168
Si12 0.01159 -0.01299 -0.03365
Si13 0.00074 -0.00040 0.00025
Si14 -0.00032 0.00037 -0.00023
Si15 0.00025 -0.00063 0.00094
Si16 -0.00030 0.00050 -0.00076
Si17 -0.00094 0.00048 0.00005
Si18 0.00030 0.00016 0.00011
Si19 0.00027 0.00009 0.00047
Si20 -0.00094 0.00024 -0.00016
Si21 -0.00084 -0.00109 -0.00202
Si22 0.00020 -0.00133 0.00021
Si23 -0.00080 0.00035 -0.00067
Si24 -0.00018 0.00003 -0.00101
Ni1 0.00038 -0.00008 0.00017
Ni2 0.00041 -0.00019 0.00096
Ni3 -0.00024 0.00048 -0.00133
Ni4 0.00042 0.00046 0.00027
Ni5 0.00022 -0.00010 -0.00085
Ni6 -0.00060 0.00030 0.00059
Ni7 -0.00106 0.00052 0.00062
Ni8 0.00065 -0.00074 -0.00285
Ni9 0.00003 -0.00005 -0.00043
Ni10 -0.00031 -0.00063 -0.00093
Ni11 0.00025 -0.00050 0.00028
Ni12 -0.00069 0.00024 -0.00089
Ni13 -0.00014 -0.00031 0.00085
Ni14 0.00070 0.00017 0.00034
Ni15 -0.00028 0.00056 -0.00189
Ni16 0.00011 0.00071 0.00015
Ni17 0.00030 0.00019 -0.00082
Ni18 -0.00046 -0.00015 0.00088
Ni19 -0.00053 0.00021 -0.00046
Ni20 -0.00081 -0.00103 -0.00367
Ni21 -0.00024 0.00048 -0.00025
Ni22 -0.00067 -0.00060 -0.00082
Ni23 -0.00326 0.00213 -0.00443
Ni24 -0.00017 0.00045 -0.00175
In1 0.00057 -0.00062 0.00014
In2 0.00010 0.00016 -0.00041
In3 0.00403 -0.01082 -0.02241
In4 0.00065 0.01934 -0.01217
In5 -0.00345 0.00725 0.00249
In6 0.00087 0.00063 -0.00191
In7 0.00002 0.00098 -0.00167
In8 0.00031 -0.00017 0.00130
In9 0.00015 0.00012 -0.00021
In10 0.00026 -0.00054 -0.00043
In11 0.00099 0.00036 -0.00033
In12 -0.00313 -0.00060 -0.00046
In13 0.00020 0.00050 0.00324
In14 0.00073 -0.00151 -0.00001
In15 0.00003 -0.00025 -0.00217
In16 -0.00837 -0.00367 0.08958
```

The force constants are Φ(iα, jβ) = −ΔF(jβ)/Δu(iα), with the forces at rest taken off. In the first cell the force on Si1 changes by -0.14613 eV/Å along its shift, so its spring that way is 0.14613/0.015 = 9.742 eV/Å² from this one sense. The two senses are averaged, and symmetry supplies the other atoms.

An exact Φ is symmetric, and each row sums to zero over the atoms, since moving the whole crystal costs nothing. The raw one is asymmetric by 0.00017 eV/Å² in root mean square and 0.0034 at most, and its sums miss zero by up to 0.0006. Both faults were taken out. That repair, weighted by the masses and applied to a mode's eigenvector, measures the mode's noise, which is taken as no less than the root-mean-square asymmetry divided by the mode's mean mass, weighted by the squared displacements. For the lowest mode its size is 6.74e-06 eV/Å²/amu, which is worth 521.47 × √6.74e-06 = 1.4 cm⁻¹. A mode whose frequency is under its own noise can't be told from zero.

Each site's own block of Φ gives the springs that hold it when all other atoms stand still, and the frequencies at which it would rattle alone:

| Site | Atoms | Principal springs (eV/Å²) | Lone frequencies (cm⁻¹) |
| --- | --- | --- | --- |
| Si1 | 1 | 3.92 7.85 15.92 | 195 276 393 |
| Si2 | 1 | 3.85 7.78 14.84 | 193 274 379 |
| Si3 | 1 | 8.46 9.76 12.10 | 286 307 342 |
| Si4 | 1 | 8.38 9.82 11.93 | 285 308 340 |
| Si5 | 1 | 6.83 10.87 12.50 | 257 324 348 |
| Si6 | 1 | 6.85 10.68 12.74 | 258 322 351 |
| Si7 | 1 | 4.09 7.50 14.82 | 199 269 379 |
| Si8 | 1 | 5.53 7.56 15.37 | 231 270 386 |
| Si9 | 1 | 5.58 9.15 12.08 | 232 298 342 |
| Si10 | 1 | 8.38 8.81 12.56 | 285 292 349 |
| Si11 | 1 | 4.78 9.10 14.30 | 215 297 372 |
| Si12 | 1 | 7.66 9.66 11.90 | 272 306 339 |
| Si13 | 1 | 4.24 7.79 13.87 | 203 275 366 |
| Si14 | 1 | 3.82 7.81 14.96 | 192 275 381 |
| Si15 | 1 | 8.60 9.85 12.33 | 289 309 346 |
| Si16 | 1 | 8.40 9.86 11.97 | 285 309 340 |
| Si17 | 1 | 6.73 10.21 12.94 | 255 314 354 |
| Si18 | 1 | 6.86 10.72 12.73 | 258 322 351 |
| Si19 | 1 | 4.08 7.46 14.75 | 199 269 378 |
| Si20 | 1 | 4.17 7.89 15.09 | 201 276 382 |
| Si21 | 1 | 5.46 9.03 12.28 | 230 296 345 |
| Si22 | 1 | 6.22 10.62 15.96 | 245 321 393 |
| Si23 | 1 | 4.75 9.39 13.85 | 214 302 366 |
| Si24 | 1 | 5.23 8.02 9.39 | 225 279 302 |
| Ni1 | 1 | 8.55 9.93 11.66 | 199 215 232 |
| Ni2 | 1 | 8.99 9.94 11.38 | 204 215 230 |
| Ni3 | 1 | 8.22 9.38 19.14 | 195 208 298 |
| Ni4 | 1 | 5.96 9.10 19.50 | 166 205 301 |
| Ni5 | 1 | 4.36 9.50 10.01 | 142 210 215 |
| Ni6 | 1 | 4.38 9.37 9.90 | 143 208 214 |
| Ni7 | 1 | 8.74 9.04 9.72 | 201 205 212 |
| Ni8 | 1 | 6.34 10.25 10.84 | 171 218 224 |
| Ni9 | 1 | 8.32 9.05 18.63 | 196 205 294 |
| Ni10 | 1 | 5.44 9.97 18.82 | 159 215 295 |
| Ni11 | 1 | 7.35 8.97 10.34 | 185 204 219 |
| Ni12 | 1 | 4.12 9.51 11.05 | 138 210 226 |
| Ni13 | 1 | 8.55 10.00 11.54 | 199 215 231 |
| Ni14 | 1 | 9.09 9.91 11.15 | 205 214 227 |
| Ni15 | 1 | 8.39 9.37 19.18 | 197 208 298 |
| Ni16 | 1 | 5.95 9.13 19.53 | 166 206 301 |
| Ni17 | 1 | 4.38 9.49 10.05 | 143 210 216 |
| Ni18 | 1 | 4.30 9.48 9.99 | 141 210 215 |
| Ni19 | 1 | 8.40 10.12 10.82 | 197 217 224 |
| Ni20 | 1 | 6.40 10.64 11.02 | 172 222 226 |
| Ni21 | 1 | 8.33 9.73 18.63 | 196 212 294 |
| Ni22 | 1 | 5.34 9.12 19.47 | 157 206 300 |
| Ni23 | 1 | 4.22 9.10 9.92 | 140 205 214 |
| Ni24 | 1 | 4.19 9.33 11.02 | 139 208 226 |
| In1 | 1 | 4.98 5.34 10.13 | 109 112 155 |
| In2 | 1 | 5.03 5.38 10.19 | 109 113 155 |
| In3 | 1 | 2.20 2.47 4.40 | 72 76 102 |
| In4 | 1 | 2.13 2.72 3.82 | 71 80 95 |
| In5 | 1 | 2.78 4.01 6.35 | 81 97 123 |
| In6 | 1 | 2.30 3.30 6.19 | 74 88 121 |
| In7 | 1 | 2.67 3.81 7.64 | 80 95 134 |
| In8 | 1 | 2.73 4.25 5.86 | 80 100 118 |
| In9 | 1 | 5.00 5.33 10.23 | 109 112 156 |
| In10 | 1 | 5.05 5.37 10.17 | 109 113 155 |
| In11 | 1 | 1.83 2.56 4.56 | 66 78 104 |
| In12 | 1 | 2.24 2.48 4.20 | 73 77 100 |
| In13 | 1 | 2.86 3.97 6.15 | 82 97 121 |
| In14 | 1 | 2.30 3.94 5.33 | 74 97 112 |
| In15 | 1 | 3.32 4.15 6.29 | 89 99 122 |
| In16 | 1 | 1.98 3.88 5.96 | 68 96 119 |

### The modes

Dividing Φ by the square roots of the two masses gives the dynamical matrix, whose eigenvalues are the squared frequencies. Three are the crystal's rigid translations, which leaves 189 optical modes. The matrix was first split by the point group's representations, so that each mode has a label however close two frequencies lie. By symmetry the optical modes are 189A, allowed in both Raman and infrared spectra.

For the highest mode the eigenvalue is 0.6963 eV/Å²/amu, and 521.47 × √0.6963 = 435.1 cm⁻¹. The number of atoms that take part is the inverse of the sum of the squares of their shares of the kinetic energy.

| Mode | cm⁻¹ | THz | Symmetry | Allowed in | Atoms taking part | Kinetic energy and motion |
| --- | --- | --- | --- | --- | --- | --- |
| 1 | 12.2 | 0.36 | A | Raman and infrared | 3.6 | In 93% |
| 2 | 20.6 | 0.62 | A | Raman and infrared | 10.2 | In 83% |
| 3 | 22.6 | 0.68 | A | Raman and infrared | 11.2 | In 78%, Ni 15% |
| 4 | 26.6 | 0.80 | A | Raman and infrared | 22.9 | In 61%, Ni 27% |
| 5 | 27.6 | 0.83 | A | Raman and infrared | 23.1 | In 64%, Ni 24% |
| 6 | 28.8 | 0.86 | A | Raman and infrared | 8.5 | In 95% |
| 7 | 35.0 | 1.05 | A | Raman and infrared | 9.2 | In 98% |
| 8 | 38.3 | 1.15 | A | Raman and infrared | 17.7 | In 82% |
| 9 | 41.2 | 1.24 | A | Raman and infrared | 9.9 | In 84% |
| 10 | 44.1 | 1.32 | A | Raman and infrared | 10.4 | In 96% |
| 11 | 46.0 | 1.38 | A | Raman and infrared | 16.1 | In 75%, Ni 18% |
| 12 | 49.8 | 1.49 | A | Raman and infrared | 19.2 | In 61%, Ni 26% |
| 13 | 50.3 | 1.51 | A | Raman and infrared | 15.3 | In 72%, Ni 19% |
| 14 | 51.2 | 1.53 | A | Raman and infrared | 16.8 | In 76%, Ni 16% |
| 15 | 55.5 | 1.66 | A | Raman and infrared | 17.3 | In 68%, Ni 22% |
| 16 | 56.9 | 1.71 | A | Raman and infrared | 27.3 | In 58%, Ni 29% |
| 17 | 59.0 | 1.77 | A | Raman and infrared | 17.8 | In 71%, Ni 20% |
| 18 | 61.7 | 1.85 | A | Raman and infrared | 8.4 | In 82% |
| 19 | 62.3 | 1.87 | A | Raman and infrared | 18.1 | Ni 55%, Si 24%, In 20% |
| 20 | 66.3 | 1.99 | A | Raman and infrared | 4.7 | In 95% |
| 21 | 66.7 | 2.00 | A | Raman and infrared | 4.5 | In 95% |
| 22 | 67.4 | 2.02 | A | Raman and infrared | 25.0 | In 62%, Ni 27% |
| 23 | 69.5 | 2.08 | A | Raman and infrared | 14.6 | In 80% |
| 24 | 69.7 | 2.09 | A | Raman and infrared | 16.3 | In 65%, Ni 25% |
| 25 | 71.6 | 2.15 | A | Raman and infrared | 12.2 | Ni 65%, Si 27% |
| 26 | 75.2 | 2.25 | A | Raman and infrared | 23.3 | In 59%, Ni 29% |
| 27 | 80.0 | 2.40 | A | Raman and infrared | 8.8 | In 68%, Ni 25% |
| 28 | 82.9 | 2.48 | A | Raman and infrared | 23.4 | In 55%, Ni 34% |
| 29 | 84.3 | 2.53 | A | Raman and infrared | 21.9 | In 57%, Ni 34% |
| 30 | 85.2 | 2.55 | A | Raman and infrared | 21.7 | Ni 46%, In 44% |
| 31 | 86.8 | 2.60 | A | Raman and infrared | 20.2 | In 71%, Ni 23% |
| 32 | 91.6 | 2.75 | A | Raman and infrared | 25.9 | In 54%, Ni 38% |
| 33 | 92.0 | 2.76 | A | Raman and infrared | 12.1 | In 65%, Ni 29% |
| 34 | 95.0 | 2.85 | A | Raman and infrared | 8.1 | In 65%, Ni 28% |
| 35 | 97.8 | 2.93 | A | Raman and infrared | 17.4 | In 52%, Ni 39% |
| 36 | 99.6 | 2.99 | A | Raman and infrared | 17.9 | In 57%, Ni 35% |
| 37 | 100.9 | 3.03 | A | Raman and infrared | 25.2 | In 55%, Ni 37% |
| 38 | 102.0 | 3.06 | A | Raman and infrared | 30.2 | Ni 54%, In 37% |
| 39 | 103.3 | 3.10 | A | Raman and infrared | 24.7 | Ni 59%, In 25%, Si 15% |
| 40 | 103.7 | 3.11 | A | Raman and infrared | 13.7 | Ni 56%, In 36% |
| 41 | 104.7 | 3.14 | A | Raman and infrared | 26.6 | In 51%, Ni 36% |
| 42 | 106.0 | 3.18 | A | Raman and infrared | 24.0 | In 56%, Ni 35% |
| 43 | 107.5 | 3.22 | A | Raman and infrared | 20.7 | In 56%, Ni 36% |
| 44 | 109.7 | 3.29 | A | Raman and infrared | 15.0 | In 70%, Ni 24% |
| 45 | 110.4 | 3.31 | A | Raman and infrared | 24.5 | In 63%, Ni 28% |
| 46 | 111.5 | 3.34 | A | Raman and infrared | 16.1 | In 69%, Ni 24% |
| 47 | 115.4 | 3.46 | A | Raman and infrared | 22.4 | In 41%, Ni 41%, Si 17% |
| 48 | 116.1 | 3.48 | A | Raman and infrared | 15.0 | Ni 56%, In 33% |
| 49 | 117.3 | 3.52 | A | Raman and infrared | 8.1 | Ni 74%, In 18% |
| 50 | 118.0 | 3.54 | A | Raman and infrared | 8.3 | In 65%, Ni 25% |
| 51 | 119.0 | 3.57 | A | Raman and infrared | 17.7 | In 71%, Ni 22% |
| 52 | 119.4 | 3.58 | A | Raman and infrared | 16.8 | In 76%, Ni 15% |
| 53 | 120.4 | 3.61 | A | Raman and infrared | 15.7 | In 54%, Ni 38% |
| 54 | 123.4 | 3.70 | A | Raman and infrared | 19.2 | In 66%, Ni 30% |
| 55 | 124.0 | 3.72 | A | Raman and infrared | 13.9 | In 63%, Ni 33% |
| 56 | 124.9 | 3.74 | A | Raman and infrared | 10.8 | In 70%, Ni 24% |
| 57 | 126.0 | 3.78 | A | Raman and infrared | 10.8 | Ni 73%, In 18% |
| 58 | 126.2 | 3.78 | A | Raman and infrared | 25.0 | Ni 53%, In 39% |
| 59 | 127.0 | 3.81 | A | Raman and infrared | 26.3 | Ni 59%, In 27% |
| 60 | 127.7 | 3.83 | A | Raman and infrared | 17.1 | Ni 61%, In 32% |
| 61 | 130.4 | 3.91 | A | Raman and infrared | 25.5 | Ni 65%, In 23% |
| 62 | 130.4 | 3.91 | A | Raman and infrared | 21.9 | Ni 61%, In 26% |
| 63 | 130.9 | 3.93 | A | Raman and infrared | 27.8 | Ni 54%, In 38% |
| 64 | 131.6 | 3.94 | A | Raman and infrared | 28.6 | Ni 47%, In 46% |
| 65 | 133.3 | 4.00 | A | Raman and infrared | 24.8 | In 54%, Ni 40% |
| 66 | 135.9 | 4.07 | A | Raman and infrared | 25.6 | In 49%, Ni 44% |
| 67 | 136.8 | 4.10 | A | Raman and infrared | 30.3 | Ni 58%, In 31% |
| 68 | 137.8 | 4.13 | A | Raman and infrared | 29.6 | Ni 71%, In 17% |
| 69 | 140.1 | 4.20 | A | Raman and infrared | 19.0 | Ni 76% |
| 70 | 141.3 | 4.24 | A | Raman and infrared | 20.9 | Ni 52%, In 39% |
| 71 | 143.2 | 4.29 | A | Raman and infrared | 26.4 | Ni 65%, In 29% |
| 72 | 144.5 | 4.33 | A | Raman and infrared | 24.6 | In 49%, Ni 43% |
| 73 | 146.0 | 4.38 | A | Raman and infrared | 27.0 | Ni 52%, In 36% |
| 74 | 146.4 | 4.39 | A | Raman and infrared | 21.8 | In 55%, Ni 37% |
| 75 | 146.9 | 4.40 | A | Raman and infrared | 15.0 | In 73%, Ni 23% |
| 76 | 148.9 | 4.46 | A | Raman and infrared | 13.7 | Ni 78% |
| 77 | 150.8 | 4.52 | A | Raman and infrared | 27.4 | In 42%, Ni 42%, Si 16% |
| 78 | 152.6 | 4.58 | A | Raman and infrared | 29.0 | Ni 65%, Si 19%, In 16% |
| 79 | 154.2 | 4.62 | A | Raman and infrared | 13.6 | Ni 59%, In 26% |
| 80 | 154.8 | 4.64 | A | Raman and infrared | 19.2 | Ni 69%, In 22% |
| 81 | 155.7 | 4.67 | A | Raman and infrared | 26.0 | Ni 77%, Si 19% |
| 82 | 157.5 | 4.72 | A | Raman and infrared | 19.9 | Ni 52%, In 26%, Si 22% |
| 83 | 161.6 | 4.84 | A | Raman and infrared | 22.0 | Ni 58%, In 26%, Si 16% |
| 84 | 164.4 | 4.93 | A | Raman and infrared | 19.3 | Ni 60%, In 23%, Si 18% |
| 85 | 168.4 | 5.05 | A | Raman and infrared | 17.7 | Ni 67%, Si 22% |
| 86 | 170.5 | 5.11 | A | Raman and infrared | 14.5 | Ni 62%, In 24% |
| 87 | 177.6 | 5.32 | A | Raman and infrared | 4.6 | Ni 64%, Si 27% |
| 88 | 181.0 | 5.43 | A | Raman and infrared | 24.2 | Ni 50%, Si 31%, In 19% |
| 89 | 187.7 | 5.63 | A | Raman and infrared | 11.9 | Ni 74%, Si 18% |
| 90 | 191.9 | 5.75 | A | Raman and infrared | 16.2 | Ni 45%, Si 45% |
| 91 | 192.1 | 5.76 | A | Raman and infrared | 22.4 | Si 56%, Ni 40% |
| 92 | 193.6 | 5.80 | A | Raman and infrared | 14.3 | Ni 68%, Si 29% |
| 93 | 194.8 | 5.84 | A | Raman and infrared | 8.4 | Ni 56%, Si 30% |
| 94 | 196.2 | 5.88 | A | Raman and infrared | 25.3 | Ni 56%, Si 42% |
| 95 | 196.9 | 5.90 | A | Raman and infrared | 17.0 | Ni 64%, Si 28% |
| 96 | 197.8 | 5.93 | A | Raman and infrared | 22.2 | Ni 67%, Si 29% |
| 97 | 198.6 | 5.95 | A | Raman and infrared | 12.7 | Si 56%, Ni 38% |
| 98 | 200.9 | 6.02 | A | Raman and infrared | 13.7 | Ni 76%, Si 23% |
| 99 | 202.9 | 6.08 | A | Raman and infrared | 13.4 | Ni 48%, Si 46% |
| 100 | 203.3 | 6.09 | A | Raman and infrared | 11.5 | Ni 77%, Si 22% |
| 101 | 204.6 | 6.13 | A | Raman and infrared | 11.3 | Ni 76%, Si 18% |
| 102 | 207.6 | 6.22 | A | Raman and infrared | 5.6 | Si 56%, Ni 42% |
| 103 | 213.6 | 6.40 | A | Raman and infrared | 7.1 | Si 50%, Ni 45% |
| 104 | 214.2 | 6.42 | A | Raman and infrared | 10.9 | Ni 57%, Si 40% |
| 105 | 217.1 | 6.51 | A | Raman and infrared | 12.3 | Ni 51%, Si 48%; stretches Ni–Si |
| 106 | 220.4 | 6.61 | A | Raman and infrared | 16.8 | Ni 62%, Si 36% |
| 107 | 220.9 | 6.62 | A | Raman and infrared | 9.3 | Ni 58%, Si 41% |
| 108 | 226.2 | 6.78 | A | Raman and infrared | 11.6 | Si 59%, Ni 39% |
| 109 | 228.4 | 6.85 | A | Raman and infrared | 14.7 | Si 59%, Ni 37%; stretches Ni–Si |
| 110 | 228.9 | 6.86 | A | Raman and infrared | 11.0 | Si 76%, Ni 16% |
| 111 | 231.2 | 6.93 | A | Raman and infrared | 11.9 | Si 58%, Ni 35% |
| 112 | 232.1 | 6.96 | A | Raman and infrared | 21.2 | Ni 60%, Si 39% |
| 113 | 235.9 | 7.07 | A | Raman and infrared | 12.1 | Ni 54%, Si 44%; stretches Ni–Si |
| 114 | 237.3 | 7.11 | A | Raman and infrared | 25.0 | Si 50%, Ni 48% |
| 115 | 238.6 | 7.15 | A | Raman and infrared | 15.1 | Si 57%, Ni 41%; stretches Ni–Si |
| 116 | 241.5 | 7.24 | A | Raman and infrared | 13.0 | Si 53%, Ni 46%; stretches Ni–Si |
| 117 | 247.0 | 7.40 | A | Raman and infrared | 7.5 | Ni 79%, Si 20% |
| 118 | 248.9 | 7.46 | A | Raman and infrared | 14.3 | Ni 50%, Si 50%; stretches Ni–Si |
| 119 | 250.0 | 7.49 | A | Raman and infrared | 22.9 | Si 59%, Ni 39% |
| 120 | 252.1 | 7.56 | A | Raman and infrared | 25.9 | Ni 50%, Si 48% |
| 121 | 253.0 | 7.58 | A | Raman and infrared | 16.5 | Ni 70%, Si 28% |
| 122 | 255.3 | 7.65 | A | Raman and infrared | 20.7 | Si 65%, Ni 33% |
| 123 | 256.4 | 7.69 | A | Raman and infrared | 29.6 | Si 54%, Ni 41% |
| 124 | 257.6 | 7.72 | A | Raman and infrared | 16.0 | Ni 55%, Si 44%; stretches Ni–Si |
| 125 | 259.1 | 7.77 | A | Raman and infrared | 4.9 | Ni 74%, Si 25% |
| 126 | 260.6 | 7.81 | A | Raman and infrared | 12.4 | Ni 53%, Si 47%; stretches Ni–Si |
| 127 | 261.7 | 7.84 | A | Raman and infrared | 11.0 | Ni 83% |
| 128 | 262.4 | 7.87 | A | Raman and infrared | 15.1 | Si 62%, Ni 37%; stretches Ni–Si |
| 129 | 263.7 | 7.91 | A | Raman and infrared | 20.2 | Si 55%, Ni 44%; stretches Ni–Si |
| 130 | 264.3 | 7.92 | A | Raman and infrared | 17.9 | Si 57%, Ni 41% |
| 131 | 265.2 | 7.95 | A | Raman and infrared | 13.0 | Ni 82%, Si 17% |
| 132 | 266.1 | 7.98 | A | Raman and infrared | 4.6 | Ni 76%, Si 24% |
| 133 | 267.2 | 8.01 | A | Raman and infrared | 8.8 | Si 66%, Ni 34%; stretches Ni–Si |
| 134 | 269.8 | 8.09 | A | Raman and infrared | 13.9 | Si 76%, Ni 23%; stretches Ni–Si |
| 135 | 269.8 | 8.09 | A | Raman and infrared | 12.0 | Si 73%, Ni 26%; stretches Ni–Si |
| 136 | 280.2 | 8.40 | A | Raman and infrared | 7.2 | Si 67%, Ni 33%; stretches Ni–Si |
| 137 | 284.5 | 8.53 | A | Raman and infrared | 9.8 | Si 60%, Ni 39%; stretches Ni–Si |
| 138 | 286.3 | 8.58 | A | Raman and infrared | 10.4 | Si 61%, Ni 38%; stretches Ni–Si |
| 139 | 288.0 | 8.63 | A | Raman and infrared | 13.5 | Si 54%, Ni 46%; stretches Ni–Si |
| 140 | 288.7 | 8.65 | A | Raman and infrared | 11.9 | Ni 58%, Si 42% |
| 141 | 289.6 | 8.68 | A | Raman and infrared | 8.3 | Ni 68%, Si 31% |
| 142 | 291.7 | 8.74 | A | Raman and infrared | 6.8 | Si 73%, Ni 25%; stretches Ni–Si |
| 143 | 292.3 | 8.76 | A | Raman and infrared | 8.2 | Si 78%, Ni 22%; stretches Ni–Si |
| 144 | 294.1 | 8.82 | A | Raman and infrared | 8.7 | Si 91%; stretches Ni–Si |
| 145 | 297.0 | 8.90 | A | Raman and infrared | 7.7 | Si 79%, Ni 21%; stretches Ni–Si |
| 146 | 299.8 | 8.99 | A | Raman and infrared | 14.3 | Si 61%, Ni 38%; stretches Ni–Si |
| 147 | 304.1 | 9.12 | A | Raman and infrared | 11.4 | Si 80%, Ni 19%; stretches Ni–Si |
| 148 | 309.0 | 9.26 | A | Raman and infrared | 10.9 | Si 68%, Ni 31%; stretches Ni–Si |
| 149 | 311.8 | 9.35 | A | Raman and infrared | 13.6 | Si 74%, Ni 26%; stretches Ni–Si |
| 150 | 312.2 | 9.36 | A | Raman and infrared | 8.0 | Si 74%, Ni 26%; stretches Ni–Si |
| 151 | 317.0 | 9.50 | A | Raman and infrared | 10.5 | Si 79%, Ni 20%; stretches Ni–Si |
| 152 | 327.1 | 9.81 | A | Raman and infrared | 3.4 | Si 88%; stretches Ni–Si |
| 153 | 327.7 | 9.82 | A | Raman and infrared | 11.0 | Si 87%; stretches Ni–Si |
| 154 | 328.2 | 9.84 | A | Raman and infrared | 7.6 | Si 81%, Ni 18%; stretches Ni–Si |
| 155 | 333.2 | 9.99 | A | Raman and infrared | 3.5 | Si 87%; stretches Ni–Si |
| 156 | 335.4 | 10.06 | A | Raman and infrared | 6.5 | Si 82%, Ni 18%; stretches Ni–Si |
| 157 | 335.5 | 10.06 | A | Raman and infrared | 10.7 | Si 82%, Ni 17%; stretches Ni–Si |
| 158 | 335.9 | 10.07 | A | Raman and infrared | 11.3 | Si 82%, Ni 18%; stretches Ni–Si |
| 159 | 340.2 | 10.20 | A | Raman and infrared | 9.3 | Si 83%, Ni 16%; stretches Ni–Si |
| 160 | 346.5 | 10.39 | A | Raman and infrared | 4.8 | Si 85%; stretches Ni–Si |
| 161 | 348.9 | 10.46 | A | Raman and infrared | 4.7 | Si 83%, Ni 17%; stretches Ni–Si |
| 162 | 351.1 | 10.53 | A | Raman and infrared | 3.7 | Si 88%; stretches Ni–Si |
| 163 | 351.3 | 10.53 | A | Raman and infrared | 6.9 | Si 82%, Ni 18%; stretches Ni–Si |
| 164 | 355.0 | 10.64 | A | Raman and infrared | 6.7 | Si 83%, Ni 16%; stretches Ni–Si |
| 165 | 364.1 | 10.92 | A | Raman and infrared | 4.7 | Si 89%; stretches Ni–Si |
| 166 | 366.6 | 10.99 | A | Raman and infrared | 3.6 | Si 86%; stretches Ni–Si |
| 167 | 367.4 | 11.02 | A | Raman and infrared | 5.7 | Si 79%, Ni 21%; stretches Ni–Si |
| 168 | 370.8 | 11.12 | A | Raman and infrared | 7.8 | Si 80%, Ni 20%; stretches Ni–Si |
| 169 | 374.6 | 11.23 | A | Raman and infrared | 4.8 | Si 83%, Ni 17%; stretches Ni–Si |
| 170 | 376.0 | 11.27 | A | Raman and infrared | 9.3 | Si 80%, Ni 20%; stretches Ni–Si |
| 171 | 378.1 | 11.33 | A | Raman and infrared | 4.2 | Si 87%; stretches Ni–Si |
| 172 | 379.2 | 11.37 | A | Raman and infrared | 11.1 | Si 69%, Ni 30%; stretches Ni–Si |
| 173 | 383.9 | 11.51 | A | Raman and infrared | 5.3 | Si 95%; stretches Ni–Si |
| 174 | 386.2 | 11.58 | A | Raman and infrared | 8.2 | Si 88%; stretches Ni–Si |
| 175 | 388.2 | 11.64 | A | Raman and infrared | 16.5 | Si 82%, Ni 17%; stretches Ni–Si |
| 176 | 388.9 | 11.66 | A | Raman and infrared | 14.1 | Si 79%, Ni 20%; stretches Ni–Si |
| 177 | 389.4 | 11.67 | A | Raman and infrared | 11.2 | Si 84%, Ni 16%; stretches Ni–Si |
| 178 | 390.9 | 11.72 | A | Raman and infrared | 12.2 | Si 86%; stretches Ni–Si |
| 179 | 391.4 | 11.73 | A | Raman and infrared | 6.7 | Si 79%, Ni 21%; stretches Ni–Si |
| 180 | 394.7 | 11.83 | A | Raman and infrared | 9.2 | Ni 58%, Si 42%; stretches Ni–Si |
| 181 | 394.8 | 11.84 | A | Raman and infrared | 9.2 | Si 62%, Ni 38%; stretches Ni–Si |
| 182 | 395.7 | 11.86 | A | Raman and infrared | 9.0 | Si 71%, Ni 29%; stretches Ni–Si |
| 183 | 397.2 | 11.91 | A | Raman and infrared | 5.0 | Si 81%, Ni 19%; stretches Ni–Si |
| 184 | 398.3 | 11.94 | A | Raman and infrared | 4.6 | Si 71%, Ni 29%; stretches Ni–Si |
| 185 | 413.5 | 12.40 | A | Raman and infrared | 6.5 | Si 86%; stretches Ni–Si |
| 186 | 421.5 | 12.64 | A | Raman and infrared | 6.2 | Si 86%; stretches Ni–Si |
| 187 | 422.8 | 12.67 | A | Raman and infrared | 4.1 | Si 89%; stretches Ni–Si |
| 188 | 425.6 | 12.76 | A | Raman and infrared | 2.5 | Si 86%; stretches Ni–Si |
| 189 | 435.1 | 13.05 | A | Raman and infrared | 3.2 | Si 85%; stretches Ni–Si |

The eigenvectors of the lowest and highest modes follow, weighted by mass and of unit length, with one partner of any degenerate set:

| Atom | 12 cm⁻¹ (A) | 21 cm⁻¹ (A) | 23 cm⁻¹ (A) | 426 cm⁻¹ (A) | 435 cm⁻¹ (A) |
| --- | --- | --- | --- | --- | --- |
| Si1 | 0.015 0.018 0.000 | 0.020 0.011 -0.001 | 0.025 0.025 0.005 | 0.491 0.613 0.006 | 0.000 0.001 0.001 |
| Si2 | 0.034 0.012 0.003 | -0.026 -0.052 -0.003 | -0.054 0.041 0.004 | 0.003 0.001 -0.002 | -0.094 -0.123 -0.022 |
| Si3 | 0.033 0.012 0.003 | -0.018 -0.045 -0.002 | -0.042 0.045 0.003 | -0.004 -0.004 0.000 | 0.055 -0.043 0.022 |
| Si4 | 0.020 0.017 0.002 | 0.011 -0.004 0.000 | 0.010 0.030 0.002 | -0.148 0.101 -0.024 | 0.001 0.000 0.000 |
| Si5 | 0.021 0.017 0.002 | 0.009 -0.007 -0.001 | 0.005 0.034 0.003 | -0.081 -0.089 -0.002 | 0.001 -0.001 0.002 |
| Si6 | 0.032 0.013 0.003 | -0.015 -0.043 -0.002 | -0.041 0.045 0.004 | -0.003 0.002 -0.012 | 0.034 0.040 0.003 |
| Si7 | 0.035 0.012 0.002 | -0.029 -0.057 -0.003 | -0.057 0.038 0.005 | -0.002 -0.002 0.000 | -0.088 -0.118 -0.013 |
| Si8 | 0.013 0.017 0.002 | 0.023 0.018 0.002 | 0.030 0.022 -0.003 | -0.058 -0.073 -0.001 | 0.000 -0.001 -0.001 |
| Si9 | 0.011 0.019 0.002 | 0.033 0.030 0.001 | 0.041 0.016 -0.001 | -0.019 0.007 0.038 | 0.001 0.002 0.000 |
| Si10 | 0.035 0.011 0.003 | -0.033 -0.059 -0.001 | -0.062 0.029 0.004 | -0.001 0.001 0.000 | -0.101 0.082 -0.020 |
| Si11 | 0.037 0.011 0.003 | -0.037 -0.060 -0.006 | -0.065 0.028 0.009 | -0.001 0.000 0.000 | -0.297 -0.125 0.066 |
| Si12 | 0.009 0.018 0.001 | 0.027 0.034 0.007 | 0.041 0.007 -0.006 | 0.001 0.001 0.000 | 0.001 -0.003 -0.001 |
| Si13 | 0.015 0.018 0.000 | 0.019 0.011 -0.001 | 0.028 0.022 0.008 | -0.203 -0.248 -0.002 | 0.000 0.000 -0.001 |
| Si14 | 0.035 0.012 0.004 | -0.023 -0.055 -0.001 | -0.055 0.042 0.001 | -0.002 0.000 0.002 | 0.102 0.120 -0.020 |
| Si15 | 0.033 0.013 0.003 | -0.017 -0.044 -0.002 | -0.043 0.044 0.003 | 0.004 0.004 0.000 | -0.054 0.042 -0.028 |
| Si16 | 0.020 0.017 0.002 | 0.010 -0.004 -0.001 | 0.011 0.031 0.002 | 0.140 -0.114 0.025 | 0.000 -0.001 0.000 |
| Si17 | 0.022 0.016 0.002 | 0.009 -0.007 -0.001 | 0.004 0.035 0.003 | 0.091 0.099 0.000 | 0.001 -0.001 -0.005 |
| Si18 | 0.032 0.013 0.003 | -0.016 -0.043 -0.002 | -0.040 0.044 0.005 | 0.003 -0.002 0.012 | -0.034 -0.040 0.002 |
| Si19 | 0.036 0.010 0.003 | -0.026 -0.059 0.000 | -0.058 0.038 0.003 | 0.003 0.003 0.000 | 0.091 0.106 -0.006 |
| Si20 | 0.014 0.017 0.001 | 0.024 0.017 -0.001 | 0.029 0.023 -0.002 | 0.102 0.124 -0.002 | 0.000 0.001 -0.001 |
| Si21 | 0.011 0.016 0.000 | 0.031 0.029 -0.002 | 0.036 0.014 0.000 | 0.011 -0.017 -0.039 | 0.000 -0.001 0.000 |
| Si22 | 0.035 0.010 0.002 | -0.034 -0.063 -0.002 | -0.060 0.031 0.005 | 0.001 0.000 -0.002 | 0.157 -0.119 0.706 |
| Si23 | 0.038 0.010 0.000 | -0.035 -0.061 -0.001 | -0.062 0.024 0.005 | 0.001 0.000 0.000 | 0.056 0.275 0.044 |
| Si24 | 0.009 0.016 0.004 | 0.036 0.030 0.002 | 0.050 0.014 0.001 | 0.002 0.003 0.001 | 0.000 0.001 0.000 |
| Ni1 | 0.030 0.025 0.001 | 0.014 -0.007 0.000 | 0.011 0.045 0.009 | -0.055 -0.010 -0.085 | 0.000 0.000 0.000 |
| Ni2 | 0.047 0.018 0.006 | -0.025 -0.065 -0.003 | -0.062 0.066 0.004 | -0.001 -0.001 0.000 | 0.012 -0.009 0.013 |
| Ni3 | 0.022 0.026 0.004 | 0.032 0.021 0.002 | 0.038 0.033 -0.001 | -0.193 0.037 0.104 | 0.001 0.000 0.000 |
| Ni4 | 0.021 0.024 0.002 | 0.034 0.022 -0.002 | 0.037 0.033 0.005 | -0.094 0.010 -0.051 | -0.001 0.000 0.000 |
| Ni5 | 0.047 0.019 0.006 | -0.022 -0.063 0.000 | -0.059 0.066 0.000 | 0.001 0.000 -0.003 | 0.000 0.000 0.002 |
| Ni6 | 0.030 0.024 0.004 | 0.013 -0.010 -0.002 | 0.010 0.048 0.005 | 0.004 0.004 -0.001 | -0.001 0.000 0.002 |
| Ni7 | 0.053 0.016 0.006 | -0.048 -0.087 -0.004 | -0.090 0.044 0.005 | 0.000 0.000 -0.001 | -0.040 0.033 -0.017 |
| Ni8 | 0.011 0.024 0.006 | 0.043 0.041 0.001 | 0.059 0.018 -0.003 | -0.005 -0.008 -0.022 | 0.000 0.000 0.000 |
| Ni9 | 0.050 0.018 0.005 | -0.038 -0.080 -0.004 | -0.080 0.057 0.007 | -0.002 0.000 0.001 | -0.045 0.038 -0.001 |
| Ni10 | 0.050 0.017 0.006 | -0.042 -0.085 -0.004 | -0.079 0.057 0.004 | 0.000 0.000 0.000 | 0.104 -0.080 -0.029 |
| Ni11 | 0.059 0.014 -0.001 | -0.057 -0.082 0.000 | -0.087 0.018 0.008 | 0.000 0.000 0.000 | 0.011 0.009 -0.259 |
| Ni12 | 0.053 0.014 0.009 | -0.050 -0.088 0.001 | -0.090 0.045 0.003 | 0.000 0.000 0.000 | 0.084 -0.011 -0.016 |
| Ni13 | 0.030 0.024 0.002 | 0.014 -0.008 -0.003 | 0.014 0.048 0.008 | 0.006 -0.052 0.084 | -0.001 0.000 0.001 |
| Ni14 | 0.048 0.018 0.005 | -0.023 -0.062 -0.004 | -0.062 0.065 0.005 | 0.000 0.000 0.000 | -0.012 0.009 -0.016 |
| Ni15 | 0.021 0.025 0.002 | 0.031 0.019 -0.001 | 0.039 0.035 0.002 | 0.084 -0.177 -0.106 | 0.001 -0.001 0.000 |
| Ni16 | 0.021 0.025 0.002 | 0.033 0.022 -0.001 | 0.041 0.036 0.006 | 0.031 -0.086 0.050 | -0.001 0.000 0.001 |
| Ni17 | 0.047 0.019 0.005 | -0.023 -0.061 -0.004 | -0.059 0.065 0.002 | -0.001 0.000 0.003 | 0.000 0.000 0.002 |
| Ni18 | 0.031 0.024 0.005 | 0.013 -0.010 -0.001 | 0.007 0.050 -0.003 | 0.001 0.004 0.001 | 0.000 0.000 -0.001 |
| Ni19 | 0.051 0.014 0.010 | -0.049 -0.089 -0.004 | -0.091 0.046 0.008 | 0.000 0.000 0.001 | 0.056 -0.031 -0.012 |
| Ni20 | 0.014 0.025 -0.001 | 0.041 0.038 -0.001 | 0.057 0.028 0.006 | -0.008 -0.006 0.024 | 0.000 0.000 0.001 |
| Ni21 | 0.050 0.017 0.004 | -0.039 -0.080 -0.003 | -0.079 0.056 0.007 | 0.002 -0.001 -0.001 | -0.107 0.086 -0.126 |
| Ni22 | 0.051 0.018 0.008 | -0.038 -0.079 -0.003 | -0.081 0.054 0.004 | -0.001 0.000 0.000 | 0.022 -0.018 -0.033 |
| Ni23 | 0.014 0.025 0.000 | 0.043 0.046 -0.008 | 0.062 0.015 -0.002 | 0.003 0.004 0.000 | 0.000 0.000 0.001 |
| Ni24 | 0.052 0.014 0.007 | -0.051 -0.088 -0.009 | -0.090 0.039 0.008 | 0.000 0.000 0.000 | 0.028 -0.083 -0.017 |
| In1 | 0.057 0.032 0.008 | -0.018 -0.069 -0.003 | -0.047 0.083 0.000 | 0.000 0.000 0.000 | 0.001 -0.001 0.005 |
| In2 | 0.054 0.030 0.004 | 0.005 -0.040 -0.003 | -0.030 0.094 0.012 | -0.005 0.002 -0.007 | 0.000 0.000 0.000 |
| In3 | -0.575 -0.121 0.045 | -0.239 0.277 0.176 | 0.011 -0.356 -0.082 | 0.000 0.000 0.000 | 0.000 0.000 0.000 |
| In4 | -0.164 0.004 -0.025 | 0.275 0.360 0.010 | 0.344 -0.276 0.027 | 0.000 0.000 0.000 | 0.000 -0.001 -0.001 |
| In5 | 0.016 0.053 0.015 | 0.129 0.153 0.001 | 0.278 -0.073 -0.047 | 0.000 0.000 0.000 | 0.000 0.000 0.000 |
| In6 | 0.074 -0.033 -0.042 | -0.128 -0.165 -0.030 | -0.061 -0.074 0.034 | 0.000 0.000 0.000 | 0.001 -0.003 0.000 |
| In7 | 0.067 0.012 0.008 | -0.119 -0.093 0.017 | -0.079 -0.010 -0.025 | 0.000 0.000 0.000 | -0.006 0.005 -0.006 |
| In8 | 0.010 -0.012 0.005 | 0.179 0.169 0.001 | 0.255 0.001 0.022 | 0.000 -0.001 0.000 | 0.000 -0.001 -0.001 |
| In9 | 0.057 0.032 0.008 | -0.018 -0.069 -0.003 | -0.046 0.082 0.000 | 0.000 0.000 0.001 | -0.002 0.001 -0.003 |
| In10 | 0.054 0.030 0.004 | 0.004 -0.040 -0.004 | -0.032 0.091 0.012 | 0.003 -0.003 0.007 | 0.000 0.000 0.000 |
| In11 | -0.181 -0.284 -0.006 | 0.307 0.126 -0.017 | 0.259 -0.220 -0.102 | 0.000 0.000 0.000 | -0.001 0.001 0.000 |
| In12 | -0.535 -0.295 -0.087 | -0.202 0.088 -0.086 | -0.030 -0.200 -0.015 | 0.000 0.000 0.000 | 0.001 0.000 0.000 |
| In13 | 0.003 -0.024 -0.037 | 0.075 0.100 -0.012 | 0.050 -0.003 -0.004 | 0.000 0.000 0.000 | 0.000 0.000 -0.001 |
| In14 | 0.099 0.020 0.002 | -0.073 -0.064 -0.023 | -0.129 -0.070 0.083 | 0.000 0.000 0.000 | 0.001 -0.001 -0.004 |
| In15 | 0.088 -0.003 0.002 | -0.080 -0.130 0.007 | -0.125 -0.011 -0.002 | 0.000 0.000 0.000 | 0.010 -0.008 0.009 |
| In16 | -0.064 0.041 -0.004 | 0.069 0.232 0.021 | -0.002 -0.177 -0.015 | 0.000 0.000 0.000 | 0.000 0.000 0.001 |

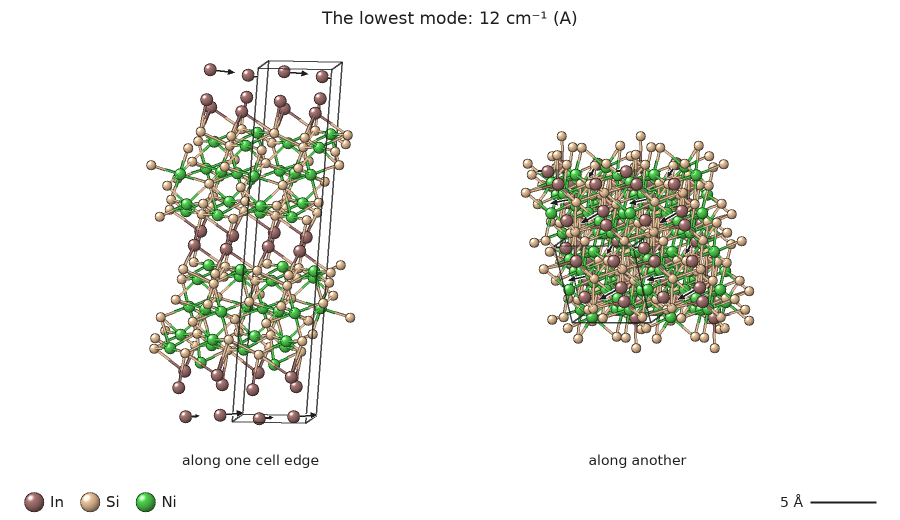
The lowest mode of polymorph S10 of In2Ni3Si3, at 12 cm⁻¹ (A). Its kinetic energy and motion: In 93%. The arrows give the atoms' displacements, much enlarged and seen along two edges of the cell. Those under 15% of the largest are left out.

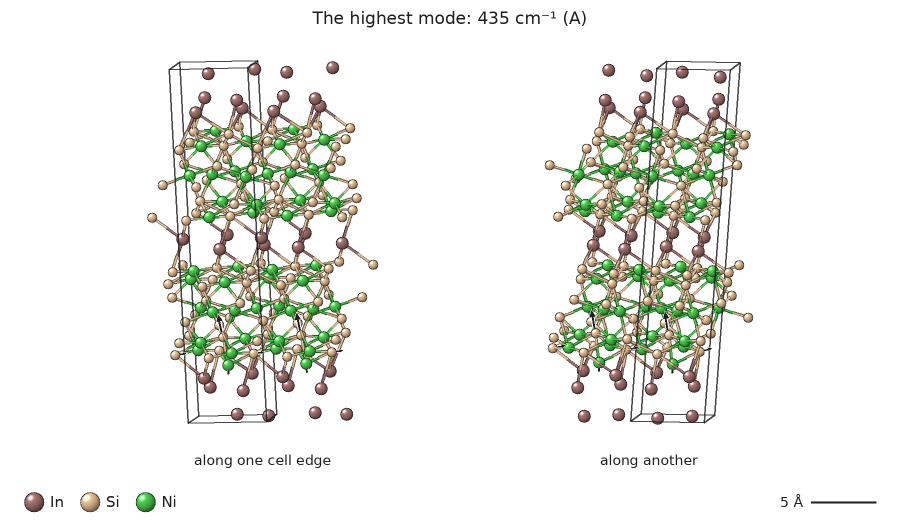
The highest mode of polymorph S10 of In2Ni3Si3, at 435 cm⁻¹ (A). Its kinetic energy and motion: Si 85%; stretches Ni–Si. The arrows give the atoms' displacements, much enlarged and seen along two edges of the cell. Those under 15% of the largest are left out.

### Convergence and error bars

To test the settings, a mode was frozen in, by 0.03 Å for the atom that moves most, in both senses. The table has its normal coordinate Q in Å √amu, and the returned forces projected on it, in eV/(Å √amu). The frequency is 521.47 times the root of (F₋ − F₊)/2Q.

| Mode | k-mesh | Cutoff (eV) | Q | F₊ | F₋ | cm⁻¹ |
| --- | --- | --- | --- | --- | --- | --- |
| 12 cm⁻¹ (A) | 6×6×2 | 500 | 0.52079 | -0.000260 | 0.000308 | 12.18 |
| 12 cm⁻¹ (A) | 9×9×2 | 500 | 0.52079 | -0.000464 | 0.000163 | 12.80 |
| 12 cm⁻¹ (A) | 6×6×2 | 650 | 0.52079 | -0.000256 | 0.000311 | 12.17 |
| 435 cm⁻¹ (A) | 6×6×2 | 500 | 0.21702 | -0.152491 | 0.150198 | 435.48 |
| 435 cm⁻¹ (A) | 9×9×2 | 500 | 0.21702 | -0.154654 | 0.147736 | 435.26 |
| 435 cm⁻¹ (A) | 6×6×2 | 650 | 0.21702 | -0.152477 | 0.150188 | 435.46 |

So the mode at 12 cm⁻¹ (A) moves by 0.61 for the finer mesh, 0.01 for the higher cutoff, 0.01 for freezing the mode in place of single atoms and 0.08 for the noise in the force constants, which add in quadrature to ±0.7 cm⁻¹.

So the mode at 435 cm⁻¹ (A) moves by 0.21 for the finer mesh, 0.02 for the higher cutoff, 0.33 for freezing the mode in place of single atoms and 0.02 for the noise in the force constants, which add in quadrature to ±0.4 cm⁻¹.

The error bars are numerical, and rounded up. They leave out the functional's own error, which is usually the larger, and all effects of temperature.

### Against the learned potential

The search for structures calculated the same modes in its learned interatomic potential, which is neither PET-MAD nor PET-OMat, and returned the frequencies in the last column.

| Place | DFT (cm⁻¹) | Potential (cm⁻¹) |
| --- | --- | --- |
| 1 | 12 | 11 |
| 2 | 21 | 21 |
| 3 | 23 | 22 |
| 4 | 27 | 25 |
| 5 | 28 | 28 |
| 6 | 29 | 30 |
| 7 | 35 | 35 |
| 8 | 38 | 38 |
| 9 | 41 | 42 |
| 10 | 44 | 44 |
| 11 | 46 | 47 |
| 12 | 50 | 48 |
| 13 | 50 | 50 |
| 14 | 51 | 52 |
| 15 | 56 | 55 |
| 16 | 57 | 55 |
| 17 | 59 | 58 |
| 18 | 62 | 58 |
| 19 | 62 | 60 |
| 20 | 66 | 65 |
| 21 | 67 | 66 |
| 22 | 67 | 67 |
| 23 | 69 | 67 |
| 24 | 70 | 69 |
| 25 | 72 | 70 |
| 26 | 75 | 73 |
| 27 | 80 | 79 |
| 28 | 83 | 81 |
| 29 | 84 | 84 |
| 30 | 85 | 85 |
| 31 | 87 | 87 |
| 32 | 92 | 89 |
| 33 | 92 | 92 |
| 34 | 95 | 95 |
| 35 | 98 | 96 |
| 36 | 100 | 97 |
| 37 | 101 | 99 |
| 38 | 102 | 100 |
| 39 | 103 | 102 |
| 40 | 104 | 103 |
| 41 | 105 | 104 |
| 42 | 106 | 105 |
| 43 | 107 | 106 |
| 44 | 110 | 108 |
| 45 | 110 | 109 |
| 46 | 112 | 111 |
| 47 | 115 | 114 |
| 48 | 116 | 114 |
| 49 | 117 | 115 |
| 50 | 118 | 117 |
| 51 | 119 | 118 |
| 52 | 119 | 119 |
| 53 | 120 | 121 |
| 54 | 123 | 121 |
| 55 | 124 | 121 |
| 56 | 125 | 123 |
| 57 | 126 | 124 |
| 58 | 126 | 125 |
| 59 | 127 | 128 |
| 60 | 128 | 128 |
| 61 | 130 | 129 |
| 62 | 130 | 130 |
| 63 | 131 | 131 |
| 64 | 132 | 132 |
| 65 | 133 | 132 |
| 66 | 136 | 133 |
| 67 | 137 | 135 |
| 68 | 138 | 137 |
| 69 | 140 | 138 |
| 70 | 141 | 140 |
| 71 | 143 | 140 |
| 72 | 144 | 141 |
| 73 | 146 | 143 |
| 74 | 146 | 144 |
| 75 | 147 | 145 |
| 76 | 149 | 147 |
| 77 | 151 | 149 |
| 78 | 153 | 151 |
| 79 | 154 | 152 |
| 80 | 155 | 153 |
| 81 | 156 | 153 |
| 82 | 158 | 156 |
| 83 | 162 | 159 |
| 84 | 164 | 162 |
| 85 | 168 | 166 |
| 86 | 170 | 168 |
| 87 | 178 | 173 |
| 88 | 181 | 177 |
| 89 | 188 | 184 |
| 90 | 192 | 186 |
| 91 | 192 | 187 |
| 92 | 194 | 189 |
| 93 | 195 | 190 |
| 94 | 196 | 192 |
| 95 | 197 | 193 |
| 96 | 198 | 194 |
| 97 | 199 | 194 |
| 98 | 201 | 196 |
| 99 | 203 | 197 |
| 100 | 203 | 198 |
| 101 | 205 | 201 |
| 102 | 208 | 204 |
| 103 | 214 | 209 |
| 104 | 214 | 210 |
| 105 | 217 | 214 |
| 106 | 220 | 216 |
| 107 | 221 | 217 |
| 108 | 226 | 222 |
| 109 | 228 | 224 |
| 110 | 229 | 225 |
| 111 | 231 | 230 |
| 112 | 232 | 232 |
| 113 | 236 | 232 |
| 114 | 237 | 235 |
| 115 | 239 | 241 |
| 116 | 242 | 242 |
| 117 | 247 | 243 |
| 118 | 249 | 248 |
| 119 | 250 | 248 |
| 120 | 252 | 249 |
| 121 | 253 | 251 |
| 122 | 255 | 252 |
| 123 | 256 | 254 |
| 124 | 258 | 256 |
| 125 | 259 | 256 |
| 126 | 261 | 259 |
| 127 | 262 | 260 |
| 128 | 262 | 261 |
| 129 | 264 | 261 |
| 130 | 264 | 262 |
| 131 | 265 | 263 |
| 132 | 266 | 264 |
| 133 | 267 | 265 |
| 134 | 270 | 267 |
| 135 | 270 | 271 |
| 136 | 280 | 274 |
| 137 | 285 | 280 |
| 138 | 286 | 280 |
| 139 | 288 | 283 |
| 140 | 289 | 285 |
| 141 | 290 | 288 |
| 142 | 292 | 289 |
| 143 | 292 | 290 |
| 144 | 294 | 292 |
| 145 | 297 | 293 |
| 146 | 300 | 297 |
| 147 | 304 | 299 |
| 148 | 309 | 302 |
| 149 | 312 | 304 |
| 150 | 312 | 307 |
| 151 | 317 | 311 |
| 152 | 327 | 321 |
| 153 | 328 | 324 |
| 154 | 328 | 325 |
| 155 | 333 | 329 |
| 156 | 335 | 330 |
| 157 | 336 | 330 |
| 158 | 336 | 331 |
| 159 | 340 | 334 |
| 160 | 347 | 338 |
| 161 | 349 | 342 |
| 162 | 351 | 344 |
| 163 | 351 | 344 |
| 164 | 355 | 347 |
| 165 | 364 | 359 |
| 166 | 367 | 362 |
| 167 | 367 | 364 |
| 168 | 371 | 367 |
| 169 | 375 | 373 |
| 170 | 376 | 374 |
| 171 | 378 | 376 |
| 172 | 379 | 377 |
| 173 | 384 | 380 |
| 174 | 386 | 381 |
| 175 | 388 | 383 |
| 176 | 389 | 385 |
| 177 | 389 | 387 |
| 178 | 391 | 391 |
| 179 | 391 | 391 |
| 180 | 395 | 392 |
| 181 | 395 | 394 |
| 182 | 396 | 397 |
| 183 | 397 | 402 |
| 184 | 398 | 403 |
| 185 | 413 | 414 |
| 186 | 422 | 421 |
| 187 | 423 | 424 |
| 188 | 426 | 426 |
| 189 | 435 | 427 |

Paired in order of frequency, the learned potential's 189 optical modes differ from DFT's by 3 cm⁻¹ in root mean square, and by 9 at most. Above 100 cm⁻¹ the potential is 1.2% lower at the median. Its lowest is 11 cm⁻¹ and its highest 427. Each method is on its own relaxed cell.

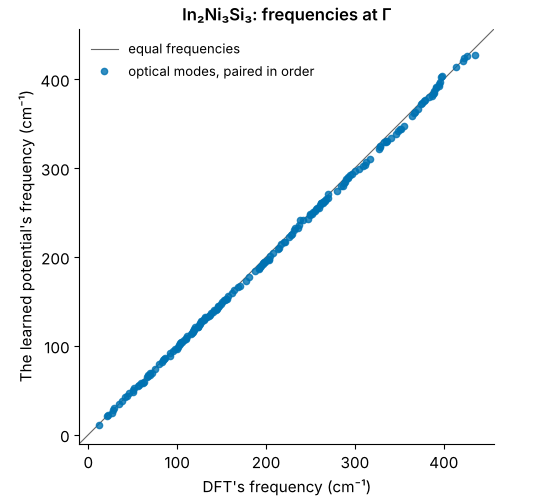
The optical frequencies at Γ of polymorph S10 of In2Ni3Si3, in the learned potential against DFT, paired in order of frequency and not by symmetry. An imaginary frequency is drawn as negative.


```
Our DFT code, r²SCAN+rVV10, a relaxation of the cell and the atoms: 64 atoms (P1 at rest), 6×6×2 k-points, 500 eV, 31 s on one NVIDIA H100 GPU
Our DFT code, r²SCAN+rVV10, the forces and stress at rest: 64 atoms (P1 at rest), 6×6×2 k-points, 500 eV, 9 s on one NVIDIA H100 GPU
Our DFT code, r²SCAN+rVV10, the forces of a displaced cell: 64 atoms (P1 at rest), 6×6×2 k-points, 500 eV, 9 s (median of 384 runs) on one NVIDIA H100 GPU
Our DFT code, r²SCAN+rVV10, the forces of a frozen mode: 64 atoms (P1 at rest), 6×6×2 k-points, 500 eV, 10 s (median of 4 runs) on one NVIDIA H100 GPU
Our DFT code, r²SCAN+rVV10, the forces of a frozen mode: 64 atoms (P1 at rest), 9×9×2 k-points, 500 eV, 19 s (median of 4 runs) on one NVIDIA H100 GPU
Our DFT code, r²SCAN+rVV10, the forces of a frozen mode: 64 atoms (P1 at rest), 6×6×2 k-points, 650 eV, 12 s (median of 4 runs) on one NVIDIA H100 GPU
```

### Limits

Only Γ was calculated, so these modes say nothing of distortions that enlarge the cell. They are harmonic, at 0 K.

## Isotope shifts of the vibrations: polymorph S10 of In2Ni3Si3

The modes are from r²SCAN+rVV10, in our DFT code. The log of the vibrations tells of the occupations.

Changing an isotope changes the masses and leaves the force constants alone, so the shifts show which atoms each line belongs to. The dynamical matrix was built again from the force constants that were calculated for the vibrations at Γ, with each of the elements below in turn given another mass, and modes were paired by the overlap of their eigenvectors. A star marks a pair whose squared overlap is under 0.7, where the new mass mixes neighbouring modes and the shift means little. The masses are physical constants.

| Element | Usual mass (amu) | Substituted mass (amu) |
| --- | --- | --- |
| Si | 28.085 | 29.974 |
| Ni | 58.693 | 61.928 |

| cm⁻¹ | Symmetry | Si's share (%), and shift with ³⁰Si (cm⁻¹) | Ni's share (%), and shift with ⁶²Ni (cm⁻¹) |
| --- | --- | --- | --- |
| 12.2 | A | 2, -0.01 | 5, -0.02 |
| 20.6 | A | 5, -0.04 | 12, -0.07 |
| 22.6 | A | 7, -0.05 | 15, -0.09 |
| 26.6 | A | 13, -0.11 | 27, -0.19 |
| 27.6 | A | 12, -0.11 | 24, -0.18 |
| 28.8 | A | 2, -0.02 | 3, -0.03 |
| 35.0 | A | 1, -0.01 | 2, -0.02 |
| 38.3 | A | 6, -0.07 | 12, -0.13 |
| 41.2 | A | 5, -0.07 | 11, -0.12 |
| 44.1 | A | 1, -0.02 | 3, -0.03 |
| 46.0 | A | 7, -0.10 | 18, -0.23 |
| 49.8 | A | 12, -0.22 | 26, -0.38 |
| 50.3 | A | 9, -0.14 | 19, -0.25 |
| 51.2 | A | 7, -0.12 | 16, -0.22 |
| 55.5 | A | 10, -0.18 | 22, -0.33 |
| 56.9 | A | 13, -0.24 | 29, -0.46 |
| 59.0 | A | 9, -0.18 | 20, -0.31 |
| 61.7 | A | 6, -0.21 | 12, 0.04* |
| 62.3 | A | 24, -0.42 | 55, -1.17* |
| 66.3 | A | 1, -0.03 | 4, -0.08 |
| 66.7 | A | 1, -0.03 | 4, -0.08 |
| 67.4 | A | 11, -0.24 | 27, -0.48 |
| 69.5 | A | 7, -0.20 | 13, -0.40* |
| 69.7 | A | 10, -0.19 | 25, -0.35* |
| 71.6 | A | 27, -0.64 | 65, -1.20 |
| 75.2 | A | 12, -0.29 | 29, -0.60 |
| 80.0 | A | 8, -0.22 | 25, -0.60 |
| 82.9 | A | 11, -0.31 | 34, -0.76 |
| 84.3 | A | 8, -0.23 | 34, -0.81 |
| 85.2 | A | 10, -0.28 | 46, -1.03 |
| 86.8 | A | 5, -0.16 | 23, -0.54 |
| 91.6 | A | 7, -0.23 | 38, -1.03 |
| 92.0 | A | 6, -0.20 | 29, -0.70 |
| 95.0 | A | 7, -0.22 | 28, -0.74 |
| 97.8 | A | 9, -0.30 | 39, -1.02 |
| 99.6 | A | 8, -0.28 | 35, -1.01 |
| 100.9 | A | 8, -0.28 | 37, -1.12 |
| 102.0 | A | 9, -0.31 | 54, -1.43 |
| 103.3 | A | 15, -0.54 | 59, -1.63 |
| 103.7 | A | 8, -0.28 | 56, -1.49 |
| 104.7 | A | 12, -0.44 | 36, -1.02 |
| 106.0 | A | 9, -0.30 | 35, -0.99 |
| 107.5 | A | 9, -0.30 | 36, -1.01 |
| 109.7 | A | 6, -0.24 | 24, -0.78 |
| 110.4 | A | 10, -0.33 | 28, -0.73 |
| 111.5 | A | 7, -0.26 | 24, -0.78 |
| 115.4 | A | 17, -0.67 | 41, -1.39 |
| 116.1 | A | 11, -0.45 | 56, -1.77 |
| 117.3 | A | 8, -0.32 | 74, -2.58 |
| 118.0 | A | 10, -0.38 | 25, -0.57 |
| 119.0 | A | 7, -0.37 | 22, -0.66 |
| 119.4 | A | 9, -0.28 | 15, -0.53 |
| 120.4 | A | 8, -0.33 | 38, -1.16 |
| 123.4 | A | 4, -0.17 | 30, -1.41* |
| 124.0 | A | 5, -0.19 | 33, -1.04* |
| 124.9 | A | 6, -0.27 | 24, -0.99* |
| 126.0 | A | 9, -0.40 | 73, -2.57* |
| 126.2 | A | 8, -0.33 | 53, -1.74* |
| 127.0 | A | 14, -0.59 | 59, -1.74* |
| 127.7 | A | 7, -0.31 | 61, -1.86 |
| 130.4 | A | 12, -0.51* | 65, -2.39* |
| 130.4 | A | 14, -0.64* | 61, -1.90* |
| 130.9 | A | 9, -0.40 | 54, -2.11 |
| 131.6 | A | 7, -0.33 | 47, -1.63 |
| 133.3 | A | 6, -0.26 | 40, -1.30 |
| 135.9 | A | 7, -0.32 | 44, -1.68* |
| 136.8 | A | 11, -0.51 | 58, -2.22* |
| 137.8 | A | 13, -0.59 | 71, -2.43 |
| 140.1 | A | 10, -0.48 | 76, -2.81 |
| 141.3 | A | 9, -0.40 | 52, -1.90 |
| 143.2 | A | 6, -0.28 | 65, -2.51 |
| 144.5 | A | 7, -0.36 | 43, -1.62 |
| 146.0 | A | 12, -0.77 | 52, -2.64* |
| 146.4 | A | 8, -0.28 | 37, -1.33* |
| 146.9 | A | 3, -0.17 | 23, -0.85 |
| 148.9 | A | 12, -0.59 | 78, -2.59* |
| 150.8 | A | 16, -0.82 | 42, -1.92 |
| 152.6 | A | 19, -1.04 | 65, -2.39 |
| 154.2 | A | 15, -0.80 | 59, -2.83* |
| 154.8 | A | 9, -0.51 | 69, -2.50* |
| 155.7 | A | 19, -0.88 | 77, -3.15 |
| 157.5 | A | 22, -1.16 | 52, -2.14 |
| 161.6 | A | 16, -0.90 | 58, -2.38 |
| 164.4 | A | 18, -0.91 | 60, -2.48 |
| 168.4 | A | 22, -1.22 | 67, -2.99 |
| 170.5 | A | 14, -0.79 | 62, -2.77 |
| 177.6 | A | 27, -1.74 | 64, -3.10 |
| 181.0 | A | 31, -1.97 | 50, -2.47 |
| 187.7 | A | 18, -1.37 | 74, -3.70 |
| 191.9 | A | 45, -3.24 | 45, -2.71 |
| 192.1 | A | 56, -3.77 | 40, -2.38 |
| 193.6 | A | 29, -2.02 | 68, -3.57 |
| 194.8 | A | 30, -1.94* | 56, -2.71 |
| 196.2 | A | 42, -2.84* | 56, -1.88* |
| 196.9 | A | 28, -1.42* | 64, -4.09* |
| 197.8 | A | 29, -1.33* | 67, -3.92* |
| 198.6 | A | 56, -4.05* | 38, -1.96* |
| 200.9 | A | 23, -1.54 | 76, -3.99* |
| 202.9 | A | 46, -2.85 | 48, -1.77* |
| 203.3 | A | 22, -1.26 | 77, -4.53 |
| 204.6 | A | 18, -1.20 | 76, -4.38 |
| 207.6 | A | 56, -3.64 | 42, -2.28 |
| 213.6 | A | 50, -3.70 | 45, -1.68* |
| 214.2 | A | 40, -2.91 | 57, -4.40* |
| 217.1 | A | 48, -3.07 | 51, -2.84 |
| 220.4 | A | 36, -2.66 | 62, -3.69 |
| 220.9 | A | 41, -2.56 | 58, -3.17 |
| 226.2 | A | 59, -4.41 | 39, -2.40 |
| 228.4 | A | 59, -4.54 | 37, -2.63 |
| 228.9 | A | 76, -5.58 | 16, -1.10 |
| 231.2 | A | 58, -4.26 | 35, -1.89 |
| 232.1 | A | 39, -3.23 | 60, -3.94 |
| 235.9 | A | 44, -3.90* | 54, -3.62 |
| 237.3 | A | 50, -3.28* | 48, -2.76 |
| 238.6 | A | 57, -4.11 | 41, -2.56 |
| 241.5 | A | 53, -3.98 | 46, -2.91 |
| 247.0 | A | 20, -1.35* | 79, -5.14 |
| 248.9 | A | 50, -4.38 | 50, -3.45 |
| 250.0 | A | 59, -5.02 | 39, -2.76 |
| 252.1 | A | 48, -5.05 | 50, -2.26* |
| 253.0 | A | 28, -0.99* | 70, -6.14* |
| 255.3 | A | 65, -5.81 | 33, -2.78* |
| 256.4 | A | 54, -4.72* | 41, -1.45* |
| 257.6 | A | 44, -4.33 | 55, -3.94 |
| 259.1 | A | 25, -2.00 | 74, -6.14* |
| 260.6 | A | 47, -4.00* | 53, -3.18 |
| 261.7 | A | 15, 0.01* | 83, -6.20 |
| 262.4 | A | 62, -4.67* | 37, -2.33* |
| 263.7 | A | 55, -5.08* | 44, -2.08 |
| 264.3 | A | 57, -5.49* | 41, -1.80 |
| 265.2 | A | 17, -0.45* | 82, -6.98* |
| 266.1 | A | 24, -1.46* | 76, -5.68* |
| 267.2 | A | 66, -6.27 | 34, -2.03 |
| 269.8 | A | 76, -6.54 | 23, -1.40* |
| 269.8 | A | 73, -6.14 | 26, -2.02* |
| 280.2 | A | 67, -5.91 | 33, -2.42 |
| 284.5 | A | 60, -6.00* | 39, -2.11* |
| 286.3 | A | 61, -6.77* | 38, -5.82* |
| 288.0 | A | 54, -4.55* | 46, -2.81* |
| 288.7 | A | 42, -2.84* | 58, -2.48* |
| 289.6 | A | 31, -2.54* | 68, -6.22 |
| 291.7 | A | 73, -6.93* | 25, -2.18 |
| 292.3 | A | 78, -9.10* | 22, -1.03 |
| 294.1 | A | 91, -7.80* | 9, -0.59 |
| 297.0 | A | 79, -6.44 | 21, -1.42 |
| 299.8 | A | 61, -5.73 | 38, -2.85 |
| 304.1 | A | 80, -7.49 | 19, -1.41 |
| 309.0 | A | 68, -6.62 | 31, -2.43 |
| 311.8 | A | 74, -7.23 | 26, -2.04 |
| 312.2 | A | 74, -7.20 | 26, -2.01 |
| 317.0 | A | 79, -7.83 | 20, -1.57 |
| 327.1 | A | 88, -9.17 | 12, -1.07 |
| 327.7 | A | 87, -9.15 | 12, -1.28* |
| 328.2 | A | 81, -8.33 | 18, -1.21* |
| 333.2 | A | 87, -9.25 | 13, -1.06 |
| 335.4 | A | 82, -8.71 | 18, -1.53 |
| 335.5 | A | 82, -8.73 | 17, -1.47 |
| 335.9 | A | 82, -8.66 | 18, -1.53 |
| 340.2 | A | 83, -8.96 | 16, -1.43 |
| 346.5 | A | 85, -9.49 | 15, -1.41 |
| 348.9 | A | 83, -9.11 | 17, -1.43 |
| 351.1 | A | 88, -9.82 | 12, -1.09 |
| 351.3 | A | 82, -9.16 | 18, -1.63 |
| 355.0 | A | 83, -9.42 | 16, -1.51 |
| 364.1 | A | 89, -10.36 | 11, -1.01 |
| 366.6 | A | 86, -9.96 | 14, -1.37 |
| 367.4 | A | 79, -9.28 | 21, -1.98 |
| 370.8 | A | 80, -9.43 | 20, -1.92 |
| 374.6 | A | 83, -10.02 | 17, -2.00 |
| 376.0 | A | 80, -9.79 | 20, -2.56* |
| 378.1 | A | 87, -10.57 | 12, -1.12 |
| 379.2 | A | 69, -8.95 | 30, -3.42* |
| 383.9 | A | 95, -11.72 | 5, -0.80* |
| 386.2 | A | 88, -11.07 | 12, -1.06* |
| 388.2 | A | 82, -11.25 | 17, -0.20* |
| 388.9 | A | 79, -6.46* | 20, -2.92* |
| 389.4 | A | 84, -11.71* | 16, -0.58* |
| 390.9 | A | 86, -11.96* | 13, -0.64 |
| 391.4 | A | 79, -11.11* | 21, -1.84 |
| 394.7 | A | 42, -1.06* | 58, -10.98* |
| 394.8 | A | 62, -11.15* | 38, -1.22* |
| 395.7 | A | 71, -9.04 | 29, -2.68 |
| 397.2 | A | 81, -10.30 | 19, -1.88 |
| 398.3 | A | 71, -6.97* | 29, -2.44 |
| 413.5 | A | 86, -11.10 | 14, -1.43 |
| 421.5 | A | 86, -11.52 | 14, -1.46 |
| 422.8 | A | 89, -12.00 | 11, -1.12 |
| 425.6 | A | 86, -11.55 | 14, -1.53 |
| 435.1 | A | 85, -11.66 | 15, -1.62 |

For a small change of mass, or a mode that the element dominates, and unless the mode mixes with a near one of its own symmetry, a shift is close to ω[√(1 − s(1 − m/m′)) − 1], where m and m′ are the two masses and s is the element's share of the kinetic energy. That is exact for a diatomic molecule, and for any mode to first order in the change of mass. For the mode at 423 cm⁻¹ (A) with ³⁰Si that is 422.8 × [√(1 − 0.894 × 0.0630) − 1] = -12.08 cm⁻¹, against -12.00 from the whole matrix. The shifts are harmonic, and leave out the change of volume and the disorder of a mixture of isotopes.

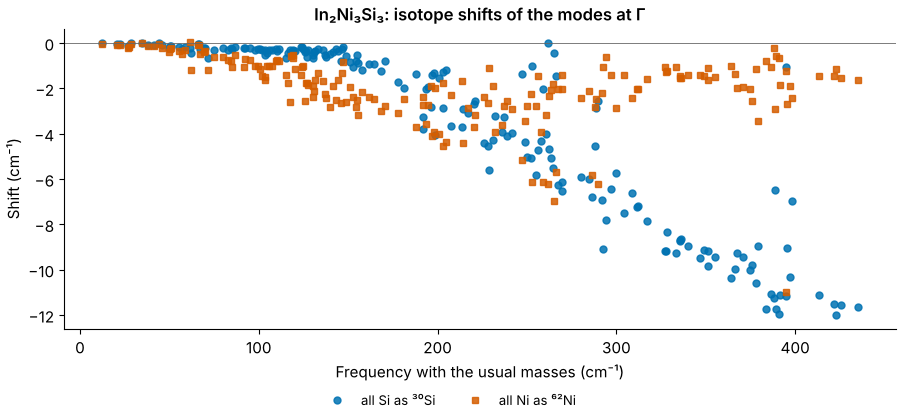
How far each real mode at Γ of polymorph S10 of In2Ni3Si3 moves when all atoms of one element are given another isotope's mass.
